# Simulated properties of Zr2Si3Se9O, polymorph S1 (part 2 of 2)

The nominal charges in Zr2Si3Se9O are Zr +4, Si +4, Se -2 and O -2. A structure search gave the polymorphs and their orderings their names. “The learned potential” is the interatomic potential of that search. PET-MAD and PET-OMat are open learned potentials, and are named wherever they're used. These logs supplement a report on the compound, whose other calculations supply the inputs that aren't derived here.

S1, an ordered state, as relaxed in r²SCAN+rVV10 with no U, in fractional coordinates:
Cm; a 30.055, b 3.583, c 21.730, α 90.0, β 91.4, γ 90.0
Zr 2a 0.564 0.000 0.923
Zr 2a 0.524 0.500 0.086
Zr 2a 0.873 0.000 0.512
Zr 2a 0.835 0.500 0.677
Zr 2a 0.765 0.000 0.198
Zr 2a 0.694 0.500 0.338
Si 2a 0.739 0.500 0.028
Si 2a 0.608 0.500 0.761
Si 2a 0.543 0.000 0.217
Si 2a 0.504 0.500 0.772
Si 2a 0.990 0.500 0.453
Si 2a 0.770 0.000 0.772
Si 2a 0.915 0.500 0.350
Si 2a 0.841 0.500 0.060
Si 2a 0.685 0.000 0.473
Se 2a 0.713 0.500 0.126
Se 2a 0.641 0.000 0.714
Se 2a 0.620 0.500 0.865
Se 2a 0.739 0.500 0.822
Se 2a 0.588 0.000 0.136
Se 2a 0.978 0.500 0.161
Se 2a 0.594 0.500 0.005
Se 2a 0.993 0.500 0.006
Se 2a 0.710 0.000 0.974
Se 2a 0.500 0.500 0.876
Se 2a 0.537 0.500 0.460
Se 2a 0.944 0.500 0.534
Se 2a 0.678 0.500 0.539
Se 2a 0.846 0.000 0.777
Se 2a 0.763 0.000 0.668
Se 2a 0.892 0.000 0.637
Se 2a 0.814 0.500 0.550
Se 2a 0.966 0.500 0.731
Se 2a 0.858 0.500 0.417
Se 2a 0.883 0.000 0.031
Se 2a 0.831 0.500 0.164
Se 2a 0.552 0.500 0.284
Se 2a 0.745 0.000 0.413
Se 2a 0.634 0.000 0.393
Se 2a 0.778 0.500 0.287
Se 2a 0.680 0.000 0.250
Se 2a 0.909 0.000 0.284
O 2a 0.793 0.500 0.025
O 2a 0.555 0.500 0.746
O 2a 0.963 0.500 0.386
Zr has 7 Se at 2.64–2.85 Å; Si has 4 Se/O at 1.62–2.31 Å.
By those neighbours, the Zr polyhedra share edges and faces with one another and form chains; the Si polyhedra share corners with one another and form chains. All the bonds between cations and anions together form chains.

A calculation below may use another cell or other axes, or relax the structure again.

## Surface energies, cleavage and equilibrium shape of Zr₂Si₃Se₉O, polymorph S1

### Set-up

The slabs are cut from polymorph S1, as DFT relaxed it. Miller indices refer to the conventional Cm cell with a = 30.055, b = 3.583 and c = 21.730 Å, α = 90.0°, β = 91.4° and γ = 90.0°.

A face's energy γ is what it costs to make a unit of its area, found from a slab with two faces: γ = (E_slab − N e_crystal)/2A, where the slab has N atoms and A is the area of one side. It sets which faces a crystal shows, where it cleaves, and how much small particles or thin films pay for their surface.

The many faces and cuts are ranked first in PET-MAD, an open machine-learned potential trained on r²SCAN, with the D3 dispersion correction added. The faces tried are the lattice's densest planes and those whose planes of atoms lie furthest apart. Each is cut between every two planes of atoms, through a plane whose atoms can be shared between the two sides, and along the path that breaks the weakest bonds, which needn't be flat. Every slab has the crystal's own composition. The lowest cuts are relaxed with their middle held, first in their own symmetry and then after a random shake of 0.1 Å.

### The ranking in PET-MAD

| Face | Spacing of lattice planes (Å) | Widest empty space between planes of atoms (Å) | Faces of its kind, with their opposites |
| --- | --- | --- | --- |
| (001) | 21.72 | 1.89 | 2 |
| (100) | 15.02 | 1.11 | 2 |
| (2 0 −1) | 12.50 | 1.00 | 2 |
| (201) | 12.21 | 0.89 | 2 |
| (1 0 −1) | 8.91 | 0.88 | 2 |
| (101) | 8.70 | 0.63 | 2 |
| (4 0 −1) | 7.15 | 0.78 | 2 |
| (401) | 7.04 | 0.77 | 2 |
| (2 0 −3) | 6.59 | 0.58 | 2 |
| (203) | 6.46 | 0.50 | 2 |
| (010) | 1.79 | 1.79 | 2 |

(010) gave no usable slab, being too large or rejected as below.

For the cuts that were relaxed the program returned the following, with energies in J/m². Each relaxation has at most 90 steps, and a shake is kept only if it gains over 0.02 J/m² and 4%. A result is rejected if an atom moves over 3 Å, atoms come too close, the slab swells by 2.4 Å or its surface energy falls below −0.03 J/m², which may also drop a real reconstruction. Broken bonds are counted for one surface cell, whose area is given. A bond's cutoff is put in the widest gap among that pair's distances in the crystal, between 1.15 and 1.4 times the shortest, which gives 2.07 Å for Si–O, 2.88 Å for Si–Se and 3.36 Å for Zr–Se.

| Face | Atoms | Area (Å²) | Like sides | Broken bonds | Largest move (Å) | As cut | Relaxed | Shaken |
| --- | --- | --- | --- | --- | --- | --- | --- | --- |
| (100) | 45 | 77.9 | no | none | 0.15 | 0.125 | 0.122 | 0.122 |
| (2 0 −1) | 45 | 93.6 | no | none | 0.21 | 0.124 | 0.123 | 0.123 |
| (201) | 45 | 95.8 | no | none | 0.08 | 0.126 | 0.124 | 0.124 |
| (401) | 90 | 166.0 | no | none | 0.24 | 0.130 | 0.128 | 0.128 |
| (001) | 45 | 53.8 | no | none | 0.39 | 0.135 | 0.128 | 0.128 |
| (201) | 45 | 95.8 | no | none | 0.11 | 0.132 | 0.131 | 0.131 |
| (100) | 45 | 77.9 | no | none | 0.06 | 0.140 | 0.138 | 0.138 |
| (101) | 90 | 134.4 | no | none | 0.36 | 0.147 | 0.144 | 0.144 |
| (201) | 45 | 95.8 | no | none | 0.25 | 0.173 | 0.171 | 0.171 |
| (001) | 45 | 53.8 | no | 2 Zr–Se | 1.29 | 0.334 | 0.215 | 0.215 |
| (100) | 45 | 77.9 | no | 1 Si–Se, 2 Zr–Se | 1.89 | 0.666 | 0.248 | 0.248 |
| (201) | 90 | 191.5 | no | 4 Zr–Se, 2 Si–Se | 2.62 | 0.593 | 0.254 | 0.254 |
| (201) | 45 | 95.8 | no | 2 Zr–Se, 1 Si–Se | 2.62 | 0.593 | 0.254 | 0.254 |
| (401) | 90 | 166.0 | no | 2 Si–Se | 1.30 | 0.369 | 0.321 | 0.299 |
| (2 0 −1) | 90 | 187.1 | no | 4 Si–Se | 1.22 | 0.468 | 0.314 | 0.314 |
| (401) | 90 | 166.0 | no | 2 Si–Se | 2.43 | 0.380 | 0.356 | 0.315 |
| (2 0 −1) | 45 | 93.6 | no | 2 Si–Se | 1.02 | 0.474 | 0.319 | 0.319 |
| (101) | 90 | 134.4 | no | 2 Si–Se, 4 Zr–Se | 1.91 | 0.626 | 0.356 | 0.356 |
| (001) | 90 | 107.7 | no | 5 Zr–Se | 2.07 | 0.655 | 0.364 | 0.364 |
| (401) | 180 | 332.0 | no | 6 Si–Se | 2.40 | 0.494 | 0.430 | 0.386 |
| (2 0 −1) | 90 | 187.1 | no | 4 Si–Se | 1.40 | 0.500 | 0.391 | 0.391 |
| (101) | 180 | 268.9 | no | 5 Si–Se, 6 Zr–Se | 1.91 | 0.614 | 0.392 | 0.389 |
| (101) | 180 | 268.9 | no | 5 Si–Se, 6 Zr–Se | 2.41 | 0.646 | 0.392 | 0.392 |
| (100) | 90 | 155.7 | no | 2 Si–O, 2 Si–Se | 1.77 | 0.737 | 0.439 | 0.439 |
| (001) | 90 | 107.7 | no | 5 Zr–Se | 1.09 | 0.665 | 0.446 | 0.446 |
| (4 0 −1) | 180 | 327.0 | no | 11 Zr–Se, 4 Si–Se | 2.42 | 0.772 | 0.475 (cut to 40 steps, as more were rejected) | rejected |
| (203) | 180 | 362.1 | no | 2 Si–O, 16 Zr–Se, 2 Si–Se | 2.86 | 1.002 | 0.489 (cut to 40 steps, as more were rejected) | rejected |
| (203) | 90 | 181.0 | no | 1 Si–O, 8 Zr–Se, 1 Si–Se | 2.69 | 0.999 | 0.515 | rejected |
| (100) | 45 | 77.9 | no | 2 Si–Se | 2.64 | 0.666 | 0.549 | rejected |
| (203) | 180 | 362.1 | no | 2 Si–O, 16 Zr–Se, 2 Si–Se | 2.63 | 1.025 | 0.557 | rejected |
| (203) | 90 | 181.0 | no | 8 Zr–Se, 1 Si–Se, 1 Si–O | 2.63 | 1.051 | 0.600 | rejected |
| (4 0 −1) | 90 | 163.5 | no | 5 Zr–Se, 2 Si–Se | 1.60 | 0.784 | 0.653 | 0.616 |
| (1 0 −1) | 180 | 262.6 | no | 8 Zr–Se, 8 Si–Se | 1.63 | 0.984 | 0.704 | 0.648 |
| (1 0 −1) | 90 | 131.3 | no | 4 Zr–Se, 4 Si–Se | 1.63 | 0.984 | 0.704 | 0.704 |
| (2 0 −3) | 180 | 355.1 | no | 17 Zr–Se, 8 Si–Se | 2.92 | 1.099 | 0.708 | 0.685 |
| (2 0 −3) | 180 | 355.1 | no | 17 Zr–Se, 8 Si–Se | 1.87 | 1.107 | 0.804 | 0.784 |

A face's best cut is its lowest, though a tie within 5% goes to one with like sides, and then to the one with fewest atoms. The whole ranking took 20 minutes on a machine with 16 CPU cores.

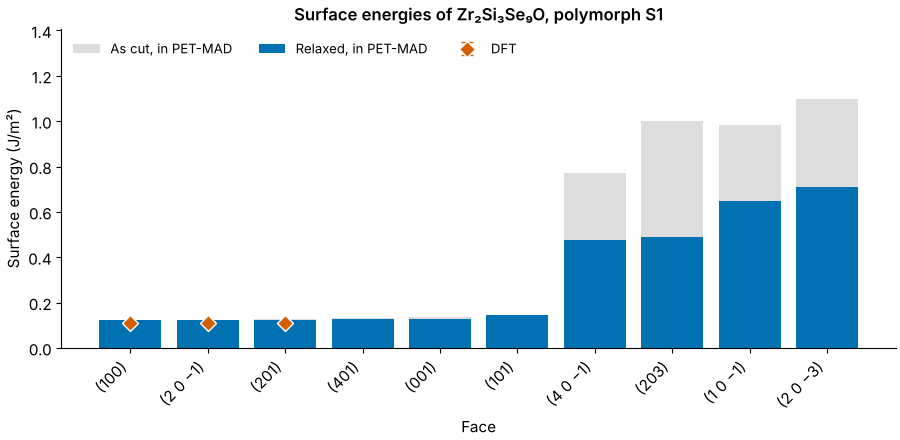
The energy of each face's best cut, before and after relaxing in PET-MAD, and in DFT for the faces that were run there, with their numerical errors where those are larger than the markers.

### Slabs in DFT

The faces (2 0 −1), (100) and (201) are calculated in r²SCAN+rVV10, in VASP with a 600 eV cutoff. Each run starts from PET-MAD's slab. After each DFT point, the next geometry is the least of PET-MAD's energy with its slope corrected to DFT's forces, within 0.2 Å.

#### The (2 0 −1) face

The slab has 45 atoms in 1 repeat of the crystal, and as cut is 13.5 Å thick between its outermost atoms, with 15.0 Å of vacuum. Its surface cell is 3.583 by 26.171 Å at 86.1°, with an area of 93.55 Å², and its k-mesh is 7×1×1. The cut breaks no bond of the crystal's first shells. Its two sides differ, so a dipole correction is applied, and the energy is the mean of the two. The 19 atoms nearest the middle are held.

The crystal itself is calculated first, in a cell with the same surface vectors and a 7×1×2 mesh, so that errors of the mesh cancel. VASP printed:

```
  FREE ENERGIE OF THE ION-ELECTRON SYSTEM (eV)
  ---------------------------------------------------
  free  energy   TOTEN  =      -674.80188944 eV

  energy  without entropy=     -674.80188944  energy(sigma->0) =     -674.80188944

 POSITION                                       TOTAL-FORCE (eV/Angst)
 -----------------------------------------------------------------------------------
      0.00000     12.45535     10.81305         0.000000      0.010442     -0.009647
      1.79146     -4.74167      8.34739         0.000000      0.000780     -0.005765
      0.00000      3.18234     10.55157        -0.000000     -0.009468     -0.003579
      0.00000     13.29250      9.41359         0.000000     -0.005103      0.028458
      1.79147     -5.88487      9.49935        -0.000000     -0.014860     -0.017463
      1.79147     13.18671      2.16376        -0.000000      0.020237     -0.000024
      1.79147     -4.35107      6.76637         0.000000      0.001101      0.022237
     -0.00000      1.55844     10.37935        -0.000000      0.020424      0.013989
      1.79147     -0.44936      0.90420         0.000000     -0.018695      0.019712
     -0.00000      4.63322      9.81290         0.000000     -0.004168     -0.010543
      0.00000     11.01824     11.57305         0.000000     -0.009707     -0.015172
      1.79146      6.28645      2.50863         0.000000      0.029913     -0.001722
      3.58293     11.97852      7.56140         0.000000     -0.006231      0.000875
      0.00000     -5.61271     10.90833        -0.000000      0.013614      0.020516
      3.58293     18.17703      8.49618        -0.000000      0.014050      0.030776
      0.00000     16.95363     12.00143         0.000000     -0.001743     -0.017875
      1.79147     13.88256      4.31373         0.000000     -0.000709     -0.007908
      1.79146     15.27495      1.23630         0.000000     -0.006543     -0.022478
      3.58293     16.12333      6.09449        -0.000000     -0.030709      0.012870
      1.79146     17.78453      3.56713         0.000000      0.037144     -0.004482
      1.79147     14.72742      9.36732         0.000000      0.017980     -0.001016
      3.58293     19.98135      5.36207         0.000000      0.002443      0.003520
      1.79147      0.63059     11.47798         0.000000     -0.018609      0.008166
     -0.00000      0.87892      8.22432         0.000000      0.002715      0.004646
      3.58293      5.21572      1.51606         0.000000     -0.017424     -0.012960
      1.79146     -1.79505      2.73753        -0.000000     -0.020985     -0.019278
      1.79146      1.52800      2.02296         0.000000      0.000604     -0.003369
      1.79147     -0.09512      5.63855        -0.000000     -0.010509      0.026604
      0.00000      2.75416      4.76891         0.000000      0.013800     -0.026855
      0.00000     -2.98831      6.32361         0.000000      0.012203     -0.003641
      0.00000      4.39830      7.54860        -0.000000      0.011159      0.014186
      3.58293     19.17186      0.50106        -0.000000      0.005577      0.014677
     -0.00000      9.33646     10.04077         0.000000      0.004392      0.028661
      3.58293     11.86447      1.53895         0.000000     -0.014142     -0.013306
      1.79146      6.33945      4.77261         0.000000     -0.002672     -0.001359
      1.79147      8.55571      2.25118        -0.000000     -0.009221     -0.021146
      0.00000      8.04916      7.15772        -0.000000     -0.039119      0.005535
      1.79146     10.31783      5.18598         0.000000      0.032271      0.001121
      1.79147      5.89914     10.48904         0.000000      0.010822      0.006153
      1.79147     18.07022      6.35883        -0.000000      0.007810     -0.055378
      3.58293     15.84757      3.32944         0.000000     -0.024157      0.038949
      1.79146      2.44408      6.72481         0.000000     -0.043521     -0.006582
      0.00000      0.14347      3.71973        -0.000000      0.040932     -0.006849
      1.79146      9.84369      7.95633         0.000000      0.028975     -0.042857
      3.58293      8.52268      4.41867        -0.000000     -0.031092      0.029607
 -----------------------------------------------------------------------------------
    total drift:                                0.000557      0.002374      0.007974
```

Its 45 atoms have −674.8019 eV, or −14.99560 eV each, and its largest force is 0.056 eV/Å. Those leftover forces are taken off the slab's, and the work that they do is added back to its energy, so that only the face moves the atoms.

The slab's point 1:

```
       N       E                     dE             d eps       ncg     rms          rms(c)
DAV:   1    -0.673908837416E+03   -0.67391E+03   -0.11979E+01  1740   0.989E+00    0.563E+00
DAV:   2    -0.673667483722E+03    0.24135E+00   -0.56069E-01  2264   0.257E+00    0.496E+00
DAV:   3    -0.673580456251E+03    0.87027E-01   -0.92296E-01  1904   0.245E+00    0.179E+00
DAV:   4    -0.673534447610E+03    0.46009E-01   -0.24847E-01  2016   0.162E+00    0.157E+00
DAV:   5    -0.673535565047E+03   -0.11174E-02   -0.44135E-02  2016   0.558E-01    0.312E-01
DAV:   6    -0.673533674786E+03    0.18903E-02   -0.62924E-03  2208   0.273E-01    0.189E-01
DAV:   7    -0.673533271807E+03    0.40298E-03   -0.41358E-03  2112   0.157E-01    0.928E-02
DAV:   8    -0.673533280869E+03   -0.90626E-05   -0.69054E-04  2192   0.780E-02    0.547E-02
DAV:   9    -0.673533827290E+03   -0.54642E-03   -0.50646E-04  1816   0.646E-02    0.314E-02
DAV:  10    -0.673534024777E+03   -0.19749E-03   -0.81962E-05  1944   0.277E-02    0.168E-02
DAV:  11    -0.673534693682E+03   -0.66891E-03   -0.11881E-04  1584   0.357E-02    0.111E-02
DAV:  12    -0.673535471058E+03   -0.77738E-03   -0.21844E-04  1864   0.393E-02    0.114E-02
DAV:  13    -0.673536170129E+03   -0.69907E-03   -0.22156E-04  1984   0.426E-02    0.986E-03
DAV:  14    -0.673536474796E+03   -0.30467E-03   -0.85271E-05  1824   0.238E-02    0.725E-03
DAV:  15    -0.673536751540E+03   -0.27674E-03   -0.73438E-05  1688   0.230E-02    0.388E-03
DAV:  16    -0.673536826393E+03   -0.74853E-04   -0.13295E-05  1456   0.142E-02    0.308E-03
DAV:  17    -0.673536891920E+03   -0.65527E-04   -0.13691E-05  1352   0.153E-02    0.206E-03
DAV:  18    -0.673536938647E+03   -0.46727E-04   -0.11473E-05  1424   0.115E-02    0.148E-03
DAV:  19    -0.673536950754E+03   -0.12107E-04   -0.29505E-06  1144   0.928E-03
   1 F= -.67353695E+03 E0= -.67353695E+03  d E =-.103218E-16

  FREE ENERGIE OF THE ION-ELECTRON SYSTEM (eV)
  ---------------------------------------------------
  free  energy   TOTEN  =      -673.53695075 eV

  energy  without entropy=     -673.53695075  energy(sigma->0) =     -673.53695075

 dipolmoment           0.000000      0.000000     -0.009333 electrons x Angstroem

 POSITION                                       TOTAL-FORCE (eV/Angst)
 -----------------------------------------------------------------------------------
      3.58293     21.36839     16.34845         0.000000     -0.004135      0.041640
      3.58293      3.20507     18.53953        -0.000000     -0.001424     -0.029295
      3.58293     12.43827     18.81973        -0.000000      0.028718     -0.044899
      3.58293     25.77849      8.85657        -0.000000     -0.011507     -0.016917
      1.79147     13.15191     10.17772        -0.000000      0.026201      0.005612
      1.79147      6.27848     10.51245        -0.000000      0.020737      0.013921
      3.58293     21.75898     14.76742        -0.000000      0.003053      0.007197
      3.58293     13.28357     17.42323        -0.000000      0.000173      0.031003
      3.58293     20.21689     17.49192        -0.000000      0.009297      0.092750
      3.58293      4.65694     17.80893        -0.000000     -0.007084      0.006848
      3.58293      1.58061     18.38286         0.000000     -0.003701      0.088325
      3.58293     10.99997     19.57271         0.000000     -0.035359      0.059857
      1.79147     25.48985      7.42580         0.000000      0.019046      0.041185
      1.79147     15.22749      9.23011        -0.000000     -0.035743     -0.016397
      3.58293      5.18456      9.54971         0.000000      0.012916     -0.011307
      3.58293     11.81418      9.57914        -0.000000      0.032740     -0.011444
      1.79147      1.60412     10.03505         0.000000     -0.012336     -0.003621
      1.79147      8.54268     10.23885         0.000000     -0.017561     -0.018094
      3.58293     24.38321     10.65777        -0.000000     -0.007930     -0.025206
      1.79147     17.77419     11.54997        -0.000000      0.000398     -0.013072
      1.79147     13.88256     12.31478         0.000000     -0.062333      0.077246
      3.58293      2.75416     12.76996         0.000000      0.100252      0.048050
      1.79147      6.33945     12.77366         0.000000      0.033787      0.055287
      1.79147     10.31783     13.18703         0.000000      0.011951     -0.008238
      3.58293     19.98135     13.36313        -0.000000     -0.023239      0.014613
      3.58293     26.01493     13.63961         0.000000     -0.043502     -0.163456
      3.58293     16.12333     14.09555        -0.000000     -0.030278     -0.036236
      1.79147     23.12174     14.32467        -0.000000      0.008179     -0.014362
      3.58293      8.04916     15.15877        -0.000000     -0.040274     -0.031447
      3.58293      4.39830     15.54965        -0.000000      0.042984     -0.056036
      3.58293     11.97852     15.56245        -0.000000      0.000991      0.028525
      3.58293      0.87892     16.22537        -0.000000      0.024398      0.135948
      3.58293     18.17703     16.49724         0.000000     -0.093419      0.014351
      1.79147     14.71870     17.39319         0.000000      0.013573      0.005328
      3.58293      9.33121     18.03062        -0.000000     -0.004264      0.037940
      1.79147      5.92689     18.47965         0.000000     -0.022118     -0.001238
      1.79147     20.44574     18.91074        -0.000000      0.019527     -0.050634
      1.79147      0.68974     19.51656        -0.000000      0.022439     -0.075099
      1.79147     10.79550     20.99742         0.000000      0.044789     -0.059620
      3.58293     15.83585     11.32348         0.000000      0.004710      0.072387
      3.58293      0.17777     11.70907        -0.000000      0.039142      0.011018
      3.58293      8.52268     12.41973         0.000000     -0.054531     -0.034812
      1.79147     18.07022     14.35989         0.000000     -0.024301     -0.098664
      1.79147      2.44408     14.72586         0.000000     -0.026932      0.015120
      1.79147      9.84369     15.95738         0.000000      0.041971     -0.084060
 -----------------------------------------------------------------------------------
    total drift:                               -0.002342      0.012987     -0.004765
```

The slab's point 2, which is its lowest:

```
       N       E                     dE             d eps       ncg     rms          rms(c)
DAV:   1    -0.673495641214E+03   -0.67350E+03   -0.62450E+00  1684   0.584E+00    0.555E-01
DAV:   2    -0.673538278443E+03   -0.42637E-01   -0.31398E-01  2064   0.145E+00    0.262E-01
DAV:   3    -0.673539368471E+03   -0.10900E-02   -0.87987E-03  2456   0.353E-01    0.214E-01
DAV:   4    -0.673539745371E+03   -0.37690E-03   -0.21800E-03  2088   0.152E-01    0.590E-02
DAV:   5    -0.673539956464E+03   -0.21109E-03   -0.96983E-04  2080   0.642E-02    0.488E-02
DAV:   6    -0.673539952103E+03    0.43607E-05   -0.47645E-05  1688   0.302E-02
   1 F= -.67353995E+03 E0= -.67353995E+03  d E =-.742854E-16

  FREE ENERGIE OF THE ION-ELECTRON SYSTEM (eV)
  ---------------------------------------------------
  free  energy   TOTEN  =      -673.53995210 eV

  energy  without entropy=     -673.53995210  energy(sigma->0) =     -673.53995210

 dipolmoment           0.000000      0.000000     -0.015662 electrons x Angstroem

 POSITION                                       TOTAL-FORCE (eV/Angst)
 -----------------------------------------------------------------------------------
      3.58293     21.36839     16.34845        -0.000000     -0.009798      0.043760
      3.58293      3.20049     18.53685        -0.000000     -0.011668     -0.006601
      3.58293     12.44880     18.80786         0.000000      0.024208     -0.021432
      3.58293     25.79887      8.85730        -0.000000     -0.011418      0.020158
      1.79147     13.16260     10.17536        -0.000000      0.021983      0.005067
      1.79147      6.28493     10.51332        -0.000000      0.029573     -0.002580
      3.58293     21.75898     14.76742        -0.000000      0.000460      0.016038
      3.58293     13.29413     17.41361        -0.000000     -0.003505      0.018508
      3.58293     20.21941     17.49528        -0.000000     -0.012391     -0.018105
      3.58293      4.65283     17.80898        -0.000000     -0.006888     -0.008079
      3.58293      1.57690     18.38241        -0.000000      0.023813      0.011156
      3.58293     11.01402     19.56827        -0.000000     -0.003856     -0.018926
      1.79147     25.51995      7.42985        -0.000000     -0.002196     -0.022500
      1.79147     15.23700      9.23312        -0.000000     -0.007312     -0.020812
      3.58293      5.19975      9.54301        -0.000000     -0.014673     -0.011313
      3.58293     11.83235      9.56776         0.000000     -0.013300     -0.011235
      1.79147      1.61613     10.04484        -0.000000      0.004068      0.001580
      1.79147      8.54909     10.24176         0.000000     -0.012542     -0.022585
      3.58293     24.39342     10.64999        -0.000000     -0.019312     -0.016221
      1.79147     17.77450     11.55203        -0.000000      0.039000     -0.005437
      1.79147     13.88256     12.31478         0.000000     -0.059787      0.085152
      3.58293      2.75416     12.76996         0.000000      0.119182      0.066727
      1.79147      6.33945     12.77366         0.000000      0.032559      0.058245
      1.79147     10.31783     13.18703         0.000000      0.014197      0.000991
      3.58293     19.98135     13.36313         0.000000     -0.022498      0.016737
      3.58293     26.01493     13.63961        -0.000000     -0.047681     -0.148245
      3.58293     16.12333     14.09555        -0.000000     -0.029155     -0.013838
      1.79147     23.12174     14.32467         0.000000      0.007857     -0.014949
      3.58293      8.04916     15.15877        -0.000000     -0.034108     -0.014641
      3.58293      4.39830     15.54965        -0.000000      0.042388     -0.056576
      3.58293     11.97852     15.56245        -0.000000      0.003082     -0.008782
      3.58293      0.87892     16.22537         0.000000      0.018908      0.107519
      3.58293     18.17703     16.49724         0.000000     -0.060815      0.038109
      1.79147     14.72846     17.38374         0.000000      0.020525      0.001882
      3.58293      9.33551     18.03554        -0.000000      0.004708      0.027358
      1.79147      5.91801     18.48368        -0.000000      0.011857      0.006715
      1.79147     20.45574     18.90688        -0.000000      0.015050      0.024634
      1.79147      0.68375     19.50484         0.000000     -0.023312      0.012621
      1.79147     10.83068     20.98939        -0.000000      0.005004      0.017990
      3.58293     15.83989     11.32903         0.000000     -0.027963      0.037651
      3.58293      0.18137     11.71134         0.000000      0.040286     -0.009807
      3.58293      8.52268     12.41973        -0.000000     -0.040041     -0.024508
      1.79147     18.07022     14.35989        -0.000000     -0.016125     -0.091508
      1.79147      2.44408     14.72586         0.000000     -0.034187      0.017730
      1.79147      9.84369     15.95738        -0.000000      0.045821     -0.067652
 -----------------------------------------------------------------------------------
    total drift:                               -0.003114      0.024408     -0.044226
```

The whole job in r²SCAN+rVV10, with the crystal's run, took 74 minutes on a machine with 16 CPU cores. For each point the relaxation's driver returned the following. Its force is the largest on a free atom, after the crystal's are taken off.

| Point | Energy (eV) | Work added back (eV) | Largest force (eV/Å) | Surface energy (J/m²) | Expected further fall (J/m²) | Electronic cycles |
| --- | --- | --- | --- | --- | --- | --- |
| 1 | −673.5370 | −0.0019 | 0.113 | 0.1082 | 0.0003 | 19 |
| 2 | −673.5400 | −0.0022 | 0.018 | 0.1079 | 0.0000 | 6 |

At the lowest point, γ = (E_slab + W − N e_crystal)/2A = (−673.5400 + (−0.0022) − 45 × (−14.99560))/(2 × 93.55) = 0.00673 eV/Å², or 0.108 J/m². PET-MAD gave 0.123. The largest force on a held atom is 0.16 eV/Å. The relaxation ends here, since the forces on free atoms are under 0.04 eV/Å.

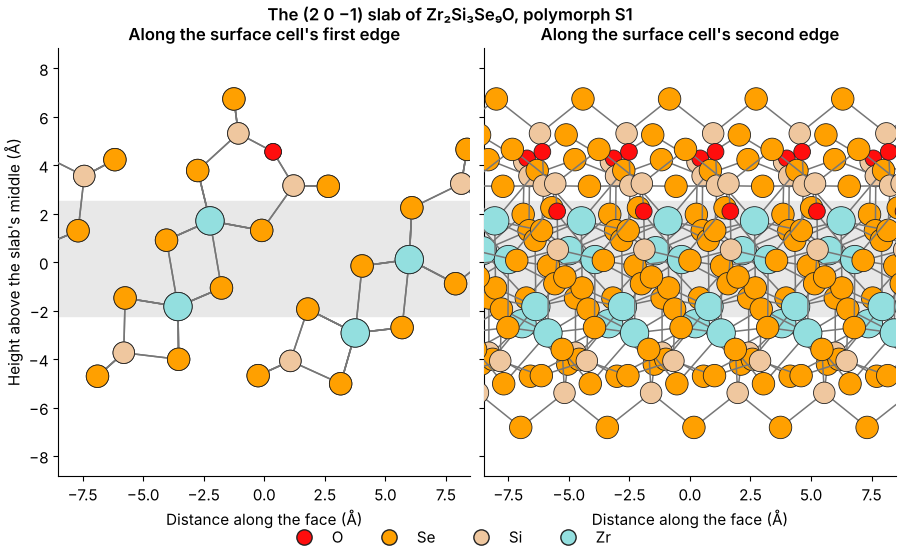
The (2 0 −1) slab at its lowest point in DFT, seen edge on from two directions, with vacuum above and below. The grey band spans the atoms that were held where the crystal has them.

To test the thickness, the same cut is relaxed in PET-MAD with more repeats and a deeper skin of free atoms, in the cut's own symmetry. It returned:

| Atoms | Thickness (Å) | Energy (eV) | Crystal's energy per atom (eV) | γ (J/m²) |
| --- | --- | --- | --- | --- |
| 45 | 13.50 | −275.7501 | −6.159611 | 0.1227 |
| 90 | 26.01 | −552.9612 | −6.159611 | 0.1202 |
| 135 | 38.51 | −830.1623 | −6.159611 | 0.1186 |

Once relaxed it has Se outermost. The atom that moved most is Se 13, by 0.24 Å. The atoms are numbered in the order of VASP's output. In the table x and y lie in the face and z is the height above the slab's middle, all in Å. The move is from the atom's place in the crystal, and a positive outward move is away from the middle. Neighbours are counted out to the bonds' cutoffs.

| Atom | x | y | z | Move | Outward | Neighbours in the crystal, as cut and relaxed |
| --- | --- | --- | --- | --- | --- | --- |
| O 1 | 3.583 | 21.368 | 2.096 | held |  | 2, 2, 2 |
| O 2 | 3.583 | 3.200 | 4.285 | 0.024 | −0.016 | 2, 2, 2 |
| O 3 | 3.583 | 12.449 | 4.556 | 0.009 | −0.006 | 2, 2, 2 |
| Si 4 | 3.583 | 25.799 | −5.395 | 0.146 | +0.048 | 4, 4, 4 |
| Si 5 | 1.791 | 13.163 | −4.077 | 0.026 | −0.011 | 4, 4, 4 |
| Si 6 | 1.791 | 6.285 | −3.739 | 0.004 | −0.004 | 4, 4, 4 |
| Si 7 | 3.583 | 21.759 | 0.515 | held |  | 4, 4, 4 |
| Si 8 | 3.583 | 13.294 | 3.161 | 0.002 | −0.001 | 4, 4, 4 |
| Si 9 | 3.583 | 20.219 | 3.243 | 0.008 | −0.005 | 4, 4, 4 |
| Si 10 | 3.583 | 4.653 | 3.557 | 0.020 | −0.005 | 4, 4, 4 |
| Si 11 | 3.583 | 1.577 | 4.130 | 0.019 | +0.002 | 4, 4, 4 |
| Si 12 | 3.583 | 11.014 | 5.316 | 0.007 | −0.006 | 4, 4, 4 |
| Se 13 | 1.791 | 25.520 | −6.822 | 0.239 | +0.070 | 2, 2, 2 |
| Se 14 | 1.791 | 15.237 | −5.019 | 0.038 | +0.004 | 3, 3, 3 |
| Se 15 | 3.583 | 5.200 | −4.709 | 0.030 | −0.026 | 2, 2, 2 |
| Se 16 | 3.583 | 11.832 | −4.685 | 0.042 | −0.028 | 2, 2, 2 |
| Se 17 | 1.791 | 1.616 | −4.207 | 0.091 | −0.021 | 3, 3, 3 |
| Se 18 | 1.791 | 8.549 | −4.011 | 0.012 | +0.010 | 3, 3, 3 |
| Se 19 | 3.583 | 24.393 | −3.602 | 0.118 | +0.089 | 3, 3, 3 |
| Se 20 | 1.791 | 17.774 | −2.700 | 0.019 | +0.016 | 3, 3, 3 |
| Se 21 | 1.791 | 13.883 | −1.938 | held |  | 3, 3, 3 |
| Se 22 | 3.583 | 2.754 | −1.482 | held |  | 3, 3, 3 |
| Se 23 | 1.791 | 6.339 | −1.479 | held |  | 3, 3, 3 |
| Se 24 | 1.791 | 10.318 | −1.065 | held |  | 3, 3, 3 |
| Se 25 | 3.583 | 19.981 | −0.889 | held |  | 3, 3, 3 |
| Se 26 | 3.583 | 26.015 | −0.613 | held |  | 3, 3, 3 |
| Se 27 | 3.583 | 16.123 | −0.157 | held |  | 3, 3, 3 |
| Se 28 | 1.791 | 23.122 | 0.072 | held |  | 2, 2, 2 |
| Se 29 | 3.583 | 8.049 | 0.906 | held |  | 3, 3, 3 |
| Se 30 | 3.583 | 4.398 | 1.297 | held |  | 3, 3, 3 |
| Se 31 | 3.583 | 11.979 | 1.310 | held |  | 3, 3, 3 |
| Se 32 | 3.583 | 0.879 | 1.973 | held |  | 3, 3, 3 |
| Se 33 | 3.583 | 18.177 | 2.245 | held |  | 3, 3, 3 |
| Se 34 | 1.791 | 14.728 | 3.131 | 0.015 | +0.015 | 2, 2, 2 |
| Se 35 | 3.583 | 9.336 | 3.783 | 0.006 | −0.006 | 3, 3, 3 |
| Se 36 | 1.791 | 5.918 | 4.231 | 0.020 | −0.006 | 2, 2, 2 |
| Se 37 | 1.791 | 20.456 | 4.655 | 0.042 | −0.003 | 2, 2, 2 |
| Se 38 | 1.791 | 0.684 | 5.253 | 0.059 | +0.026 | 2, 2, 2 |
| Se 39 | 1.791 | 10.831 | 6.737 | 0.016 | −0.015 | 2, 2, 2 |
| Zr 40 | 3.583 | 15.840 | −2.923 | 0.008 | +0.001 | 7, 7, 7 |
| Zr 41 | 3.583 | 0.181 | −2.541 | 0.039 | +0.009 | 7, 7, 7 |
| Zr 42 | 3.583 | 8.523 | −1.833 | held |  | 7, 7, 7 |
| Zr 43 | 1.791 | 18.070 | 0.108 | held |  | 7, 7, 7 |
| Zr 44 | 1.791 | 2.444 | 0.474 | held |  | 7, 7, 7 |
| Zr 45 | 1.791 | 9.844 | 1.705 | held |  | 7, 7, 7 |

These are the cut slab's bonds that have an atom within 2 Å of the outermost ones, with the same pairs of atoms after relaxing.

| Bond | Count | Mean and range as cut (Å) | Relaxed (Å) |
| --- | --- | --- | --- |
| Si–O | 1 | 1.626 (1.63) | 1.624 (1.62) |
| Si–Se | 10 | 2.291 (2.27 to 2.31) | 2.289 (2.26 to 2.31) |
| Zr–Se | 2 | 2.814 (2.81) | 2.822 (2.82) |

The surface stress f is the face's pull on the crystal along it. VASP printed these stresses for the slab's lowest point and then for the crystal, where a negative one is tension. x and y are those of the coordinates above, in which the surface cell's edges are (3.583, 0.000) and (1.791, 26.110) Å.

```
  Direction    XX          YY          ZZ          XY          YZ          ZX
  in kB      -3.14340     0.62631    -0.16486     0.00000     0.08140     0.00000

  Direction    XX          YY          ZZ          XY          YZ          ZX
  in kB      -6.37004    -0.25388    -0.14534     0.00000     0.30596     0.00000
```

With the slab's cell of 2666.6 Å³, and the 1169.6 Å³ that its atoms fill in the crystal, f = −0.01 (σ_slab V_slab − σ_crystal V_crystal)/2A in N/m. So f_xx = −0.01 × (−3.143 × 2666.6 − (−6.370) × 1169.6)/(2 × 93.55) = 0.05 N/m, and likewise f_yy = −0.11 and f_xy = 0.00. Its principal values are −0.11 and 0.05 N/m. A positive value means that the face would shrink, and each is the mean of the slab's two sides.

At point 1, one step from the lowest, the slab's stress was:

```
  Direction    XX          YY          ZZ          XY          YZ          ZX
  in kB      -3.39091     0.36845    -0.64839     0.00000     0.06075     0.00000
```

That step changes a principal value by at most 0.04 N/m.

The error bar of this face's principal stresses, in N/m, is 0.037 for the last step and 0.002 for the mesh, as tested on (100), which combine as √(0.037² + 0.002²) = 0.037. It leaves out the thickness and the held atoms.

By Tersoff and Hamann's rule, an STM's current follows the density of the states between the Fermi level and the bias, at the tip. The tip is set to follow the density that those states have on average 2.5 Å above the outermost atom, or 8 times their largest near 5 Å if that is more. From VASP's partial densities the program returned:

| States | Window on the slab's zero (eV) | Levels in it | Density followed (e/Å³) | Lowest and highest tip (Å) | Corrugation (Å) |
| --- | --- | --- | --- | --- | --- |
| empty | −1.12 to −0.61 | 6 | 1.36e−06 | −1.74 and 3.40 | 5.14 |

The tip is kept between −2.0 and 5 Å. An image that rests on few levels depends on the k-mesh. A crystal with a gap would have to be doped, or be a thin film on a conductor, to be imaged.

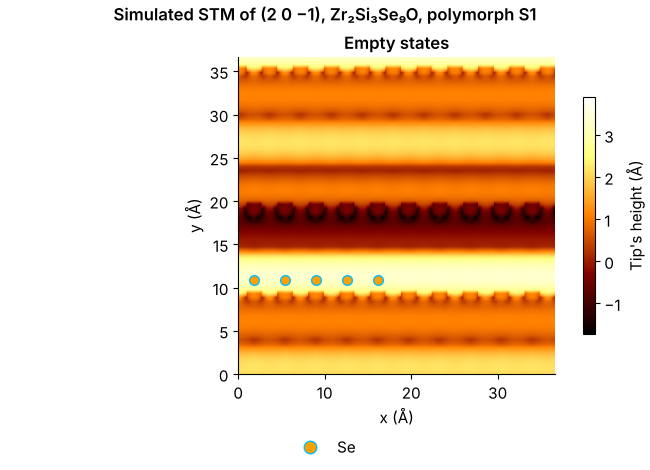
The (2 0 −1) slab's upper side in a simulated constant-current STM, from its empty states within 0.5 eV of the gap. Heights are from the outermost atom, and the atoms within 1.2 Å of that are marked in the left half.

#### The (100) face

The slab has 45 atoms in 1 repeat of the crystal, and as cut is 17.2 Å thick between its outermost atoms, with 15.0 Å of vacuum. Its surface cell is 3.583 by 21.730 Å at 90.0°, with an area of 77.86 Å², and its k-mesh is 7×1×1. The cut breaks no bond of the crystal's first shells. Its two sides differ, so a dipole correction is applied, and the energy is the mean of the two. The 21 atoms nearest the middle are held.

The crystal itself is calculated first, in a cell with the same surface vectors and a 7×1×2 mesh, so that errors of the mesh cancel. VASP printed:

```
  FREE ENERGIE OF THE ION-ELECTRON SYSTEM (eV)
  ---------------------------------------------------
  free  energy   TOTEN  =      -674.80185646 eV

  energy  without entropy=     -674.80185646  energy(sigma->0) =     -674.80185646

 POSITION                                       TOTAL-FORCE (eV/Angst)
 -----------------------------------------------------------------------------------
      3.58293     21.41508      3.99385        -0.000000     -0.000605     -0.015223
      1.79146      5.93102     11.87172        -0.000000     -0.008421     -0.006112
      3.58293     13.68025      9.11533        -0.000000     -0.010342     -0.001365
      3.58293     21.29458      2.36758        -0.000000      0.013748      0.029591
      1.79146      5.65878     13.47166         0.000000     -0.020353     -0.007268
      3.58293     17.41116     11.52157         0.000000      0.016608     -0.011546
      1.79146      5.34082     10.35387         0.000000      0.016723      0.020179
      3.58293     12.25298      9.90881        -0.000000      0.026639     -0.000591
      1.79147      5.15915      3.31431         0.000000     -0.003835      0.026872
      3.58293     14.44192      7.67639        -0.000000     -0.010802     -0.004241
      3.58293     20.67694      5.44232        -0.000000     -0.014033     -0.008001
      1.79146     11.59149      0.75104        -0.000000      0.023370     -0.018470
      3.58293     19.15420      1.60869         0.000000     -0.005178      0.003419
      3.58293      6.69206     14.46748        -0.000000      0.022345      0.008780
      1.79146      3.40642     13.82961        -0.000000      0.029647      0.016106
      3.58293      4.04822      2.37769        -0.000000     -0.011153     -0.013099
      3.58293     19.21730     12.87966         0.000000     -0.004057     -0.005828
      3.58293     18.58550      9.56151        -0.000000     -0.017894     -0.014060
      1.79146      0.34486     13.04689        -0.000000     -0.016720      0.027047
      3.58293     21.97915     10.02397        -0.000000      0.028218     -0.023445
      1.79147      0.71184      1.50413        -0.000000      0.014717     -0.011534
      1.79147      3.07892     10.22808         0.000000      0.003040      0.001592
      1.79147     12.12620     11.34123         0.000000     -0.010572      0.017480
      3.58293     10.45728      8.53718        -0.000000      0.004813      0.001843
      3.58293     10.14465      0.55528        -0.000000     -0.021117     -0.000531
      1.79147      5.11334      5.58805         0.000000     -0.027449     -0.003891
      1.79146      7.42013      3.09165        -0.000000     -0.001134     -0.001656
      1.79147      8.17285      6.98272         0.000000      0.006221      0.027704
      3.58293     10.00292      4.63206        -0.000000     -0.004994     -0.030959
      3.58293      6.20068      9.20766        -0.000000      0.008739     -0.009178
      3.58293     12.94698      5.95959        -0.000000      0.016338      0.006655
      1.79146     21.34974      6.71802        -0.000000      0.013806      0.009147
      3.58293     18.41980      5.15670         0.000000      0.019810      0.020642
      1.79147     15.97020     11.77131        -0.000000     -0.018795     -0.002534
      1.79146     12.93745      2.57225        -0.000000     -0.002199      0.000586
      3.58293     13.67377     14.25758        -0.000000     -0.018823     -0.011569
      3.58293     15.70812      3.53932         0.000000     -0.027740      0.025969
      1.79146     16.42919      0.62133         0.000000      0.027235     -0.017429
      1.79146     15.86635      7.50105        -0.000000      0.013291     -0.001050
      3.58293      2.08931     12.14293         0.000000     -0.029090     -0.047061
      1.79147     20.25816     10.94402         0.000000     -0.004454      0.045749
      1.79146     10.87465      6.41020         0.000000     -0.029641      0.020174
      3.58293      7.26398      5.27604         0.000000      0.027151     -0.032000
      1.79146     17.63535      3.16000         0.000000      0.000166     -0.050539
      3.58293     14.51947      1.02662        -0.000000     -0.013226      0.039644
 -----------------------------------------------------------------------------------
    total drift:                                0.000485     -0.006804     -0.000713
```

Its 45 atoms have −674.8019 eV, or −14.99560 eV each, and its largest force is 0.055 eV/Å. Those leftover forces are taken off the slab's, and the work that they do is added back to its energy, so that only the face moves the atoms.

The slab's point 1:

```
       N       E                     dE             d eps       ncg     rms          rms(c)
DAV:   1    -0.674098158013E+03   -0.67410E+03   -0.11972E+01  1732   0.976E+00    0.562E+00
DAV:   2    -0.673862879136E+03    0.23528E+00   -0.55850E-01  2328   0.263E+00    0.496E+00
DAV:   3    -0.673784617569E+03    0.78262E-01   -0.96743E-01  2008   0.252E+00    0.177E+00
DAV:   4    -0.673730442299E+03    0.54175E-01   -0.26108E-01  2008   0.159E+00    0.158E+00
DAV:   5    -0.673732227860E+03   -0.17856E-02   -0.49149E-02  2040   0.591E-01    0.294E-01
DAV:   6    -0.673729974052E+03    0.22538E-02   -0.60455E-03  2208   0.273E-01    0.187E-01
DAV:   7    -0.673729639213E+03    0.33484E-03   -0.39259E-03  2056   0.144E-01    0.886E-02
DAV:   8    -0.673729650659E+03   -0.11446E-04   -0.58939E-04  2216   0.780E-02    0.487E-02
DAV:   9    -0.673729976053E+03   -0.32539E-03   -0.39657E-04  1768   0.538E-02    0.299E-02
DAV:  10    -0.673730167514E+03   -0.19146E-03   -0.86236E-05  1888   0.281E-02    0.147E-02
DAV:  11    -0.673730632744E+03   -0.46523E-03   -0.86895E-05  1448   0.312E-02    0.942E-03
DAV:  12    -0.673731160018E+03   -0.52727E-03   -0.16796E-04  1856   0.366E-02    0.802E-03
DAV:  13    -0.673731638865E+03   -0.47885E-03   -0.19059E-04  1864   0.356E-02    0.693E-03
DAV:  14    -0.673731831760E+03   -0.19289E-03   -0.94825E-05  1848   0.239E-02    0.443E-03
DAV:  15    -0.673731919092E+03   -0.87333E-04   -0.19697E-05  1424   0.148E-02    0.388E-03
DAV:  16    -0.673731971253E+03   -0.52161E-04   -0.10833E-05  1400   0.133E-02    0.250E-03
DAV:  17    -0.673732008782E+03   -0.37529E-04   -0.12177E-05  1440   0.125E-02    0.175E-03
DAV:  18    -0.673732037127E+03   -0.28344E-04   -0.77560E-06  1352   0.117E-02    0.126E-03
DAV:  19    -0.673732051092E+03   -0.13966E-04   -0.52409E-06  1256   0.987E-03    0.107E-03
DAV:  20    -0.673732061851E+03   -0.10758E-04   -0.38051E-06  1184   0.901E-03
   1 F= -.67373206E+03 E0= -.67373206E+03  d E =-.739995E-22

  FREE ENERGIE OF THE ION-ELECTRON SYSTEM (eV)
  ---------------------------------------------------
  free  energy   TOTEN  =      -673.73206185 eV

  energy  without entropy=     -673.73206185  energy(sigma->0) =     -673.73206185

 dipolmoment           0.000000      0.000000      0.038394 electrons x Angstroem

 POSITION                                       TOTAL-FORCE (eV/Angst)
 -----------------------------------------------------------------------------------
      0.00000      5.61975     10.12182        -0.000000      0.017927      0.046869
      0.00000     21.41508     17.30894        -0.000000     -0.015142     -0.062926
      0.00000     13.74259     22.39304         0.000000     -0.025857     -0.023194
      0.00000      5.04732      8.59573        -0.000000      0.055510     -0.106652
      1.79147     17.07082      9.90312        -0.000000      0.014162     -0.011738
      0.00000      5.32552     11.72169         0.000000     -0.040622     -0.020288
      1.79147     11.59149     14.06613        -0.000000      0.015745     -0.016693
      0.00000     21.29458     15.68267         0.000000      0.005615      0.049743
      1.79147      5.15915     16.62940        -0.000000     -0.018566      0.018311
      0.00000     20.67694     18.75741        -0.000000      0.047827      0.043227
      0.00000     14.48321     20.94702        -0.000000      0.011043      0.033907
      0.00000     12.33315     23.21460        -0.000000      0.068623      0.091908
      1.79147      5.89349      7.42373        -0.000000     -0.071539      0.130191
      1.79147     18.19646      7.91838        -0.000000     -0.019617      0.013636
      1.79147     21.62162      8.29621         0.000000      0.000805     -0.027160
      0.00000      2.77802      8.48950        -0.000000      0.015786     -0.055960
      0.00000     15.63264     10.18543         0.000000      0.015714     -0.023212
      1.79147     18.91049     11.21325         0.000000     -0.008434      0.017572
      0.00000      0.03225     11.32096        -0.000000     -0.020604      0.023007
      0.00000      3.07404     12.07877         0.000000      0.054608      0.021057
      1.79147     13.29043     12.54554         0.000000     -0.029803     -0.018079
      1.79147      6.31768     12.75981        -0.000000      0.076635     -0.068622
      0.00000     10.14465     13.87037        -0.000000     -0.024501      0.029049
      1.79147     16.42919     13.93642        -0.000000      0.035083      0.005508
      1.79147      0.71184     14.81922        -0.000000      0.014765     -0.026303
      0.00000     19.15420     14.92378         0.000000     -0.001165      0.009104
      0.00000      4.04822     15.69278         0.000000     -0.006561     -0.023596
      1.79147     12.93745     15.88734         0.000000      0.007385     -0.006702
      1.79147      7.42013     16.40674         0.000000     -0.010568     -0.006519
      0.00000     15.70812     16.85441         0.000000     -0.028845      0.008410
      0.00000     10.00292     17.94715        -0.000000     -0.027133      0.074893
      0.00000     18.41980     18.47179        -0.000000      0.056492     -0.012825
      1.79147      5.11334     18.90314        -0.000000     -0.000062     -0.066138
      0.00000     12.94698     19.27469        -0.000000     -0.081622     -0.106663
      1.79147     21.36148     20.02443        -0.000000     -0.038023     -0.065094
      1.79147      8.13742     20.34145         0.000000     -0.004989     -0.037958
      1.79147     15.90492     20.74801         0.000000     -0.007515      0.004299
      0.00000     10.50085     21.88032        -0.000000     -0.017952     -0.002388
      1.79147     12.27650     24.65404        -0.000000     -0.028904     -0.070200
      0.00000     19.91700      9.25417        -0.000000      0.007394      0.064767
      1.79147      1.76744     10.39390         0.000000     -0.069767     -0.041683
      0.00000     14.51947     14.34171         0.000000     -0.029756     -0.005554
      1.79147     17.63535     16.47509        -0.000000     -0.000818     -0.045406
      0.00000      7.26398     18.59113         0.000000      0.178450      0.223592
      1.79147     10.86333     19.73824         0.000000     -0.071204      0.042505
 -----------------------------------------------------------------------------------
    total drift:                               -0.002399      0.005126      0.004358
```

The slab's point 2, which is its lowest:

```
       N       E                     dE             d eps       ncg     rms          rms(c)
DAV:   1    -0.673632316970E+03   -0.67363E+03   -0.10277E+01  1688   0.843E+00    0.630E-01
DAV:   2    -0.673732179770E+03   -0.99863E-01   -0.66952E-01  1824   0.202E+00    0.348E-01
DAV:   3    -0.673735136366E+03   -0.29566E-02   -0.27163E-02  2464   0.541E-01    0.304E-01
DAV:   4    -0.673735419955E+03   -0.28359E-03   -0.30108E-03  2128   0.199E-01    0.128E-01
DAV:   5    -0.673736018541E+03   -0.59859E-03   -0.23231E-03  2144   0.106E-01    0.607E-02
DAV:   6    -0.673735971634E+03    0.46908E-04   -0.29313E-04  2152   0.562E-02    0.411E-02
DAV:   7    -0.673735972333E+03   -0.69937E-06   -0.13455E-04  2208   0.292E-02
   1 F= -.67373597E+03 E0= -.67373597E+03  d E =-.163717E-20

  FREE ENERGIE OF THE ION-ELECTRON SYSTEM (eV)
  ---------------------------------------------------
  free  energy   TOTEN  =      -673.73597233 eV

  energy  without entropy=     -673.73597233  energy(sigma->0) =     -673.73597233

 dipolmoment           0.000000      0.000000      0.033815 electrons x Angstroem

 POSITION                                       TOTAL-FORCE (eV/Angst)
 -----------------------------------------------------------------------------------
      0.00000      5.61230     10.12852        -0.000000     -0.026412     -0.011695
      0.00000     21.41508     17.30894         0.000000     -0.011254     -0.060044
      0.00000     13.72633     22.39805         0.000000     -0.030466      0.002894
      0.00000      5.03724      8.60180         0.000000      0.016401      0.040107
      1.79147     17.07027      9.92484         0.000000      0.017832     -0.009635
      0.00000      5.31957     11.72717         0.000000     -0.020573     -0.004339
      1.79147     11.59149     14.06613        -0.000000      0.009511     -0.015283
      0.00000     21.29458     15.68267         0.000000      0.006499      0.049101
      1.79147      5.15915     16.62940         0.000000     -0.013775      0.015740
      0.00000     20.67694     18.75741         0.000000     -0.001724     -0.031486
      0.00000     14.47500     20.95664         0.000000     -0.008970     -0.004251
      0.00000     12.31779     23.21909         0.000000      0.025402     -0.004456
      1.79147      5.88559      7.44732         0.000000      0.014651     -0.015674
      1.79147     18.19367      7.94202         0.000000     -0.015627     -0.005530
      1.79147     21.60774      8.30413         0.000000      0.027770     -0.021593
      0.00000      2.76906      8.48203         0.000000     -0.001230      0.005598
      0.00000     15.63311     10.19610        -0.000000     -0.022352      0.001773
      1.79147     18.90674     11.23861         0.000000     -0.005945      0.004528
      0.00000      0.02847     11.33181        -0.000000     -0.009351      0.035341
      0.00000      3.06886     12.07906        -0.000000      0.028369      0.015376
      1.79147     13.28840     12.54470        -0.000000     -0.017539     -0.012037
      1.79147      6.31768     12.75981        -0.000000      0.063739     -0.055412
      0.00000     10.14465     13.87037         0.000000     -0.025218      0.030963
      1.79147     16.42919     13.93642         0.000000      0.030099      0.011179
      1.79147      0.71184     14.81922         0.000000      0.015984     -0.024660
      0.00000     19.15420     14.92378         0.000000      0.001211      0.011534
      0.00000      4.04822     15.69278        -0.000000     -0.006536     -0.023616
      1.79147     12.93745     15.88734         0.000000      0.010106     -0.008158
      1.79147      7.42013     16.40674        -0.000000     -0.014338     -0.012471
      0.00000     15.70812     16.85441         0.000000     -0.028582      0.007503
      0.00000     10.00292     17.94715         0.000000     -0.029214      0.071750
      0.00000     18.41980     18.47179        -0.000000      0.047565     -0.018393
      1.79147      5.11334     18.90314        -0.000000     -0.008727     -0.070449
      0.00000     12.94698     19.27469         0.000000     -0.099870     -0.066823
      1.79147     21.35376     20.02050         0.000000      0.015249      0.010435
      1.79147      8.13456     20.33344        -0.000000      0.007710      0.031033
      1.79147     15.89659     20.76577         0.000000      0.012074      0.000996
      0.00000     10.48796     21.87920         0.000000     -0.001347     -0.000842
      1.79147     12.24836     24.65087         0.000000     -0.013754      0.022476
      0.00000     19.91215      9.27622         0.000000     -0.006237      0.035814
      1.79147      1.75720     10.39314        -0.000000     -0.021750     -0.048144
      0.00000     14.51947     14.34171         0.000000     -0.036410     -0.013404
      1.79147     17.63535     16.47509         0.000000     -0.000252     -0.041532
      0.00000      7.26398     18.59113        -0.000000      0.148237      0.159995
      1.79147     10.85822     19.74040        -0.000000     -0.020956      0.015791
 -----------------------------------------------------------------------------------
    total drift:                               -0.002382     -0.033377      0.021259
```

The whole job in r²SCAN+rVV10, with the crystal's run, took 72 minutes on a machine with 16 CPU cores. For each point the relaxation's driver returned the following. Its force is the largest on a free atom, after the crystal's are taken off.

| Point | Energy (eV) | Work added back (eV) | Largest force (eV/Å) | Surface energy (J/m²) | Expected further fall (J/m²) | Electronic cycles |
| --- | --- | --- | --- | --- | --- | --- |
| 1 | −673.7321 | 0.0019 | 0.160 | 0.1103 | 0.0004 | 20 |
| 2 | −673.7360 | 0.0016 | 0.021 | 0.1098 | 0.0000 | 7 |

At the lowest point, γ = (E_slab + W − N e_crystal)/2A = (−673.7360 + (0.0016) − 45 × (−14.99560))/(2 × 77.86) = 0.00686 eV/Å², or 0.110 J/m². PET-MAD gave 0.122. The largest force on a held atom is 0.22 eV/Å. The relaxation ends here, since the forces on free atoms are under 0.04 eV/Å.

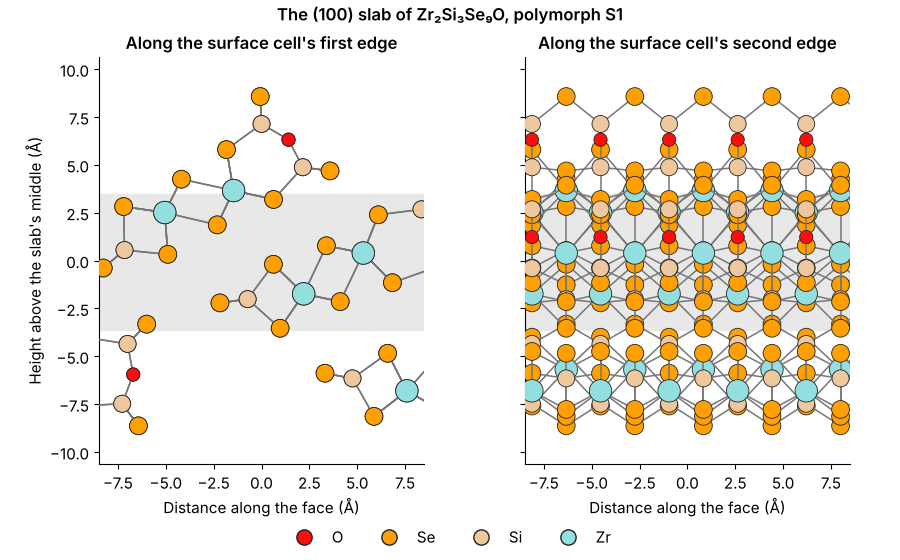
The (100) slab at its lowest point in DFT, seen edge on from two directions, with vacuum above and below. The grey band spans the atoms that were held where the crystal has them.

To test the thickness, the same cut is relaxed in PET-MAD with more repeats and a deeper skin of free atoms, in the cut's own symmetry. It returned:

| Atoms | Thickness (Å) | Energy (eV) | Crystal's energy per atom (eV) | γ (J/m²) |
| --- | --- | --- | --- | --- |
| 45 | 17.16 | −276.0064 | −6.159732 | 0.1216 |
| 90 | 32.18 | −553.2348 | −6.159732 | 0.1174 |
| 135 | 47.20 | −830.4280 | −6.159732 | 0.1169 |

To test the mesh, the first point is run again on 9×2×1, with the crystal on 9×2×2. The crystal's energy and then the slab's:

```
  FREE ENERGIE OF THE ION-ELECTRON SYSTEM (eV)
  ---------------------------------------------------
  free  energy   TOTEN  =      -674.82622859 eV

  energy  without entropy=     -674.82622859  energy(sigma->0) =     -674.82622859

  FREE ENERGIE OF THE ION-ELECTRON SYSTEM (eV)
  ---------------------------------------------------
  free  energy   TOTEN  =      -673.75750018 eV

  energy  without entropy=     -673.75750018  energy(sigma->0) =     -673.75750018
```

With 0.0023 eV of work added back, they give 0.1102 J/m² against 0.1103, a change of −0.0001.

Once relaxed it has Se outermost. The atom that moved most is Se 17, by 0.14 Å. The atoms are numbered in the order of VASP's output. In the table x and y lie in the face and z is the height above the slab's middle, all in Å. The move is from the atom's place in the crystal, and a positive outward move is away from the middle. Neighbours are counted out to the bonds' cutoffs.

| Atom | x | y | z | Move | Outward | Neighbours in the crystal, as cut and relaxed |
| --- | --- | --- | --- | --- | --- | --- |
| O 1 | 0.000 | 5.612 | −5.950 | 0.066 | +0.036 | 2, 2, 2 |
| O 2 | 0.000 | 21.415 | 1.231 | held |  | 2, 2, 2 |
| O 3 | 0.000 | 13.726 | 6.320 | 0.056 | −0.032 | 2, 2, 2 |
| Si 4 | 0.000 | 5.037 | −7.476 | 0.084 | +0.044 | 4, 4, 4 |
| Si 5 | 1.791 | 17.070 | −6.153 | 0.116 | −0.111 | 4, 4, 4 |
| Si 6 | 0.000 | 5.320 | −4.351 | 0.051 | +0.037 | 4, 4, 4 |
| Si 7 | 1.791 | 11.591 | −2.012 | held |  | 4, 4, 4 |
| Si 8 | 0.000 | 21.295 | −0.395 | held |  | 4, 4, 4 |
| Si 9 | 1.791 | 5.159 | 0.551 | held |  | 4, 4, 4 |
| Si 10 | 0.000 | 20.677 | 2.679 | held |  | 4, 4, 4 |
| Si 11 | 0.000 | 14.475 | 4.878 | 0.048 | −0.035 | 4, 4, 4 |
| Si 12 | 0.000 | 12.318 | 7.141 | 0.065 | −0.005 | 4, 4, 4 |
| Se 13 | 1.791 | 5.886 | −8.631 | 0.079 | +0.053 | 2, 2, 2 |
| Se 14 | 1.791 | 18.194 | −8.136 | 0.090 | −0.088 | 3, 3, 3 |
| Se 15 | 1.791 | 21.608 | −7.774 | 0.013 | +0.012 | 3, 3, 3 |
| Se 16 | 0.000 | 2.769 | −7.596 | 0.075 | +0.038 | 3, 3, 3 |
| Se 17 | 0.000 | 15.633 | −5.882 | 0.138 | −0.132 | 2, 2, 2 |
| Se 18 | 1.791 | 18.907 | −4.840 | 0.092 | −0.067 | 3, 3, 3 |
| Se 19 | 0.000 | 21.758 | −4.746 | 0.058 | +0.007 | 3, 3, 3 |
| Se 20 | 0.000 | 3.069 | −3.999 | 0.057 | +0.043 | 3, 3, 3 |
| Se 21 | 1.791 | 13.288 | −3.533 | 0.012 | +0.005 | 3, 3, 3 |
| Se 22 | 1.791 | 6.318 | −3.318 | held |  | 2, 2, 2 |
| Se 23 | 0.000 | 10.145 | −2.208 | held |  | 2, 2, 2 |
| Se 24 | 1.791 | 16.429 | −2.142 | held |  | 3, 3, 3 |
| Se 25 | 1.791 | 0.712 | −1.259 | held |  | 2, 2, 2 |
| Se 26 | 0.000 | 19.154 | −1.154 | held |  | 3, 3, 3 |
| Se 27 | 0.000 | 4.048 | −0.385 | held |  | 2, 2, 2 |
| Se 28 | 1.791 | 12.937 | −0.191 | held |  | 3, 3, 3 |
| Se 29 | 1.791 | 7.420 | 0.329 | held |  | 3, 3, 3 |
| Se 30 | 0.000 | 15.708 | 0.776 | held |  | 3, 3, 3 |
| Se 31 | 0.000 | 10.003 | 1.869 | held |  | 3, 3, 3 |
| Se 32 | 0.000 | 18.420 | 2.394 | held |  | 3, 3, 3 |
| Se 33 | 1.791 | 5.113 | 2.825 | held |  | 3, 3, 3 |
| Se 34 | 0.000 | 12.947 | 3.197 | held |  | 3, 3, 3 |
| Se 35 | 1.791 | 21.354 | 3.942 | 0.013 | −0.013 | 2, 2, 2 |
| Se 36 | 1.791 | 8.135 | 4.255 | 0.052 | +0.036 | 3, 3, 3 |
| Se 37 | 1.791 | 15.897 | 4.688 | 0.059 | −0.050 | 2, 2, 2 |
| Se 38 | 0.000 | 10.488 | 5.801 | 0.041 | +0.027 | 3, 3, 3 |
| Se 39 | 1.791 | 12.248 | 8.573 | 0.122 | −0.005 | 2, 2, 2 |
| Zr 40 | 0.000 | 19.912 | −6.802 | 0.049 | −0.040 | 7, 7, 7 |
| Zr 41 | 1.791 | 1.757 | −5.685 | 0.060 | +0.042 | 7, 7, 7 |
| Zr 42 | 0.000 | 14.519 | −1.736 | held |  | 7, 7, 7 |
| Zr 43 | 1.791 | 17.635 | 0.397 | held |  | 7, 7, 7 |
| Zr 44 | 0.000 | 7.264 | 2.513 | held |  | 7, 7, 7 |
| Zr 45 | 1.791 | 10.858 | 3.662 | 0.022 | +0.015 | 7, 7, 7 |

These are the cut slab's bonds that have an atom within 2 Å of the outermost ones, with the same pairs of atoms after relaxing.

| Bond | Count | Mean and range as cut (Å) | Relaxed (Å) |
| --- | --- | --- | --- |
| Si–O | 2 | 1.631 (1.63) | 1.631 (1.63) |
| Si–Se | 7 | 2.285 (2.26 to 2.30) | 2.285 (2.27 to 2.29) |
| Zr–Se | 10 | 2.779 (2.65 to 2.84) | 2.781 (2.65 to 2.84) |

The surface stress f is the face's pull on the crystal along it. VASP printed these stresses for the slab's lowest point and then for the crystal, where a negative one is tension. x and y are those of the coordinates above, in which the surface cell's edges are (3.583, 0.000) and (0.000, 21.730) Å.

```
  Direction    XX          YY          ZZ          XY          YZ          ZX
  in kB      -3.72817    -1.11843    -0.27722     0.00000    -0.01716     0.00000

  Direction    XX          YY          ZZ          XY          YZ          ZX
  in kB      -6.33020     0.15918    -0.44284     0.00000     0.17064     0.00000
```

With the slab's cell of 2503.6 Å³, and the 1169.6 Å³ that its atoms fill in the crystal, f = −0.01 (σ_slab V_slab − σ_crystal V_crystal)/2A in N/m. So f_xx = −0.01 × (−3.728 × 2503.6 − (−6.330) × 1169.6)/(2 × 77.86) = 0.12 N/m, and likewise f_yy = 0.19 and f_xy = 0.00. Its principal values are 0.12 and 0.19 N/m. A positive value means that the face would shrink, and each is the mean of the slab's two sides.

At point 1, one step from the lowest, the slab's stress was:

```
  Direction    XX          YY          ZZ          XY          YZ          ZX
  in kB      -4.01906    -1.44723    -0.64897     0.00000     0.05938     0.00000
```

That step changes a principal value by at most 0.05 N/m.

At the starting geometry the slab's stress and the crystal's on the finer mesh were:

```
  Direction    XX          YY          ZZ          XY          YZ          ZX
  in kB      -4.26900    -1.38838    -0.61859     0.00000     0.06245     0.00000

  Direction    XX          YY          ZZ          XY          YZ          ZX
  in kB      -6.84086     0.29423    -0.37301     0.00000     0.17411     0.00000
```

There f_xx, f_yy and f_xy are 0.17, 0.24 and 0.00 N/m on the usual mesh, and 0.17, 0.25 and 0.00 on the finer. The largest change of a principal value is 0.00 N/m.

The error bar of this face's principal stresses, in N/m, is 0.053 for the last step and 0.002 for the mesh, which combine as √(0.053² + 0.002²) = 0.053. It leaves out the thickness and the held atoms.

By Tersoff and Hamann's rule, an STM's current follows the density of the states between the Fermi level and the bias, at the tip. The tip is set to follow the density that those states have on average 2.5 Å above the outermost atom, or 8 times their largest near 5 Å if that is more. From VASP's partial densities the program returned:

| States | Window on the slab's zero (eV) | Levels in it | Density followed (e/Å³) | Lowest and highest tip (Å) | Corrugation (Å) |
| --- | --- | --- | --- | --- | --- |
| empty | −0.93 to −0.42 | 6 | 1.72e−06 | −1.85 and 3.44 | at least 5.29 |

The tip is kept between −2.0 and 5 Å. An image that rests on few levels depends on the k-mesh. A crystal with a gap would have to be doped, or be a thin film on a conductor, to be imaged.

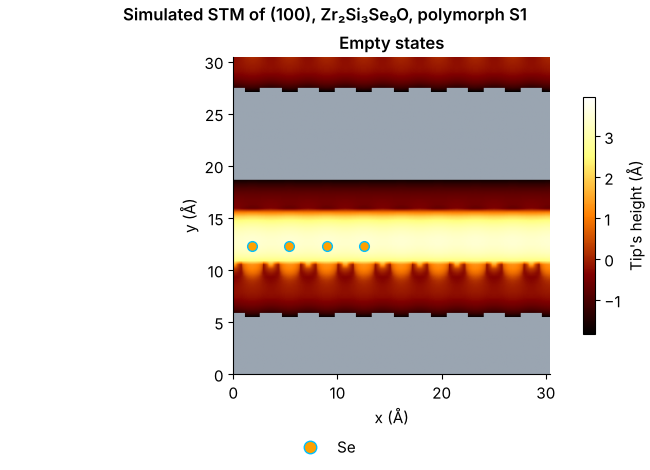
The (100) slab's upper side in a simulated constant-current STM, from its empty states within 0.5 eV of the gap. Heights are from the outermost atom, and the atoms within 1.2 Å of that are marked in the left half. In the grey areas the tip came within 1.5 Å of an atom, or within 0.15 Å of its lowest allowed height, before it reached that current, and gaps of under about 1 Å between such areas are grey too.

#### The (201) face

The slab has 45 atoms in 1 repeat of the crystal, and as cut is 13.9 Å thick between its outermost atoms, with 15.0 Å of vacuum. Its surface cell is 3.583 by 26.786 Å at 93.8°, with an area of 95.76 Å², and its k-mesh is 7×1×1. The cut breaks no bond of the crystal's first shells. Its two sides differ, so a dipole correction is applied, and the energy is the mean of the two. The 20 atoms nearest the middle are held.

The crystal itself is calculated first, in a cell with the same surface vectors and a 7×1×2 mesh, so that errors of the mesh cancel. VASP printed:

```
  FREE ENERGIE OF THE ION-ELECTRON SYSTEM (eV)
  ---------------------------------------------------
  free  energy   TOTEN  =      -674.80255723 eV

  energy  without entropy=     -674.80255723  energy(sigma->0) =     -674.80255723

 POSITION                                       TOTAL-FORCE (eV/Angst)
 -----------------------------------------------------------------------------------
      1.79147     13.43713      8.17907         0.000000     -0.010965     -0.011881
     -0.00000     23.03091     11.18386        -0.000000     -0.009882      0.000079
     -1.79147     27.89067      4.54827         0.000000     -0.010249      0.005740
      1.79147     12.42334      6.90176        -0.000000      0.027377      0.016798
      1.79147     14.95111      0.44576         0.000000     -0.021392      0.005062
      0.00000      5.60300      4.44123         0.000000      0.007711     -0.019079
     -0.00000     21.68959     10.26025         0.000000      0.023996      0.008030
     -1.79146     27.15623      6.00680        -0.000000      0.022473     -0.014692
      0.00000     17.58238      4.54018         0.000000      0.012265      0.024996
     -1.79147     27.71179      2.93003         0.000000     -0.010577      0.002623
     -1.79146     13.64083      9.79195         0.000000     -0.016272      0.001664
     -1.79147     30.21551     11.01892        -0.000000      0.008787     -0.028206
      1.79146     10.22652      7.47723         0.000000     -0.002092      0.006388
      0.00000     16.36544      0.68856         0.000000      0.023682     -0.005648
      1.79146     13.28945      2.00787        -0.000000      0.033677     -0.002471
      1.79146     16.13708      4.38999         0.000000     -0.016713     -0.004696
      0.00000      7.86019      4.54922         0.000000     -0.007031     -0.002477
     -0.00000      5.47250      2.16003         0.000000     -0.022666     -0.001580
      1.79146     10.31737      3.08143        -0.000000      0.001799      0.032713
     -0.00000      8.53923      0.63493        -0.000000      0.009671     -0.035666
      0.00000     12.88664      5.54290         0.000000      0.005719     -0.017933
      0.00000     19.74815     11.42764         0.000000      0.004236     -0.000419
      0.00000     27.85655      7.26277         0.000000      0.000518      0.020681
     -1.79147     24.90007      5.88175         0.000000      0.004553     -0.001447
      0.00000     28.90883     11.67029         0.000000     -0.017887      0.011510
     -0.00000     18.82256      6.44647         0.000000     -0.025052      0.012318
     -0.00000     19.32719      3.08512         0.000000     -0.002395     -0.001412
      0.00000     22.13693      5.88019         0.000000      0.021028      0.019052
      1.79146     22.32920      2.90735         0.000000     -0.020119     -0.022226
     -1.79147     21.75646      8.82893        -0.000000      0.001577     -0.012369
     -1.79146     25.51035      2.35044         0.000000      0.016847     -0.005405
     -0.00000     14.91436     10.46886         0.000000      0.016485      0.000009
     -1.79147     11.61348     10.82448        -0.000000      0.027570      0.005913
      1.79147      4.55161      5.45775        -0.000000     -0.016697      0.008579
     -1.79147     32.35241     11.76862         0.000000     -0.001406      0.002069
     -1.79146     30.77578      8.80489         0.000000     -0.022160      0.001391
      1.79147      8.46161     11.01104        -0.000000     -0.008191      0.038390
     -0.00000      7.41777      8.19235        -0.000000      0.012533     -0.029804
      1.79146      2.06539      1.98434         0.000000      0.010036     -0.008402
      0.00000     11.25202      1.35323        -0.000000     -0.046807     -0.025322
      1.79146      7.63302      2.36325         0.000000      0.023204      0.033541
     -0.00000     24.04969      3.88798        -0.000000     -0.018700      0.036560
     -1.79146     20.42591      4.97953        -0.000000      0.007640     -0.039110
     -0.00000      9.84234      9.61401        -0.000000     -0.028846     -0.041618
      0.00000     32.79204      9.60101         0.000000      0.012716      0.037757
 -----------------------------------------------------------------------------------
    total drift:                                0.000515     -0.005367     -0.002082
```

Its 45 atoms have −674.8026 eV, or −14.99561 eV each, and its largest force is 0.053 eV/Å. Those leftover forces are taken off the slab's, and the work that they do is added back to its energy, so that only the face moves the atoms.

The slab's point 1:

```
       N       E                     dE             d eps       ncg     rms          rms(c)
DAV:   1    -0.673892826050E+03   -0.67389E+03   -0.12045E+01  1728   0.982E+00    0.567E+00
DAV:   2    -0.673616736413E+03    0.27609E+00   -0.59185E-01  2240   0.271E+00    0.496E+00
DAV:   3    -0.673525111316E+03    0.91625E-01   -0.97498E-01  1952   0.254E+00    0.187E+00
DAV:   4    -0.673477261485E+03    0.47850E-01   -0.27329E-01  2016   0.167E+00    0.165E+00
DAV:   5    -0.673476143524E+03    0.11180E-02   -0.47887E-02  1992   0.621E-01    0.292E-01
DAV:   6    -0.673474089131E+03    0.20544E-02   -0.72675E-03  2264   0.281E-01    0.193E-01
DAV:   7    -0.673473668278E+03    0.42085E-03   -0.37806E-03  2088   0.148E-01    0.102E-01
DAV:   8    -0.673473686648E+03   -0.18370E-04   -0.64990E-04  2248   0.769E-02    0.562E-02
DAV:   9    -0.673474159588E+03   -0.47294E-03   -0.49415E-04  1880   0.581E-02    0.303E-02
DAV:  10    -0.673474391340E+03   -0.23175E-03   -0.82742E-05  2000   0.273E-02    0.164E-02
DAV:  11    -0.673474898919E+03   -0.50758E-03   -0.81205E-05  1528   0.284E-02    0.109E-02
DAV:  12    -0.673475485614E+03   -0.58669E-03   -0.16576E-04  1808   0.328E-02    0.989E-03
DAV:  13    -0.673476035908E+03   -0.55029E-03   -0.18210E-04  1928   0.335E-02    0.860E-03
DAV:  14    -0.673476250636E+03   -0.21473E-03   -0.87216E-05  1744   0.229E-02    0.595E-03
DAV:  15    -0.673476379791E+03   -0.12915E-03   -0.30593E-05  1576   0.172E-02    0.432E-03
DAV:  16    -0.673476446168E+03   -0.66377E-04   -0.16690E-05  1480   0.146E-02    0.328E-03
DAV:  17    -0.673476481290E+03   -0.35122E-04   -0.44649E-06  1192   0.109E-02    0.237E-03
DAV:  18    -0.673476537265E+03   -0.55975E-04   -0.16726E-05  1424   0.117E-02    0.162E-03
DAV:  19    -0.673476546078E+03   -0.88131E-05   -0.23798E-06  1128   0.889E-03
   1 F= -.67347655E+03 E0= -.67347655E+03  d E =-.255504E-22

  FREE ENERGIE OF THE ION-ELECTRON SYSTEM (eV)
  ---------------------------------------------------
  free  energy   TOTEN  =      -673.47654608 eV

  energy  without entropy=     -673.47654608  energy(sigma->0) =     -673.47654608

 dipolmoment           0.000000      0.000000      0.012920 electrons x Angstroem

 POSITION                                       TOTAL-FORCE (eV/Angst)
 -----------------------------------------------------------------------------------
      1.79147     13.44035     10.13373         0.000000      0.008878      0.014328
      0.00000     23.03091     13.14097         0.000000     -0.055709     -0.069654
      1.79147      9.93069     18.71754        -0.000000     -0.021958     -0.011614
      1.79147     12.41862      8.86364         0.000000      0.003808     -0.093848
      1.79147     13.64205     11.74817         0.000000     -0.039610     -0.004098
      0.00000     21.68959     12.21735         0.000000      0.036950     -0.292558
      0.00000      3.48958     12.97602         0.000000      0.007524     -0.097556
      0.00000     23.70509     14.61725        -0.000000     -0.036032      0.036663
      1.79147      9.73984     17.10152         0.000000      0.029026     -0.036917
      1.79147     14.31583     18.61163         0.000000      0.031603     -0.006011
      1.79147     26.34266     18.68209        -0.000000      0.003247      0.034212
      1.79147      9.21051     20.18094        -0.000000      0.067925     -0.011331
      0.00000     12.85012      7.48896        -0.000000      0.008673      0.088435
      1.79147     10.22590      9.45566        -0.000000     -0.007825     -0.007945
      0.00000      7.41921     10.15428        -0.000000     -0.038066     -0.032909
      0.00000      4.04441     10.75692        -0.000000     -0.028344      0.039372
      1.79147     21.72523     10.77052         0.000000      0.017924      0.146257
      0.00000     14.91436     12.42596        -0.000000     -0.000246      0.008719
      1.79147     11.61348     12.78158         0.000000      0.081556      0.038752
      1.79147      8.46161     12.96815        -0.000000     -0.035424      0.097050
      0.00000     19.74815     13.38474         0.000000      0.031694      0.007399
      1.79147      2.18290     13.62739        -0.000000      0.009162      0.028007
      0.00000      5.62648     13.72572        -0.000000     -0.010007      0.031940
      1.79147     17.29321     14.80641        -0.000000     -0.001355     -0.026051
      1.79147     25.11943     14.86004         0.000000      0.020550     -0.017712
      0.00000     10.81937     16.15582        -0.000000     -0.008666     -0.027388
      0.00000     22.04344     16.17935         0.000000      0.024782     -0.008015
      1.79147     14.22649     16.33151        -0.000000     -0.038397     -0.124037
      1.79147      7.53840     16.52192         0.000000     -0.060282      0.097542
      1.79147      4.35726     17.07883        -0.000000      0.033916      0.092413
      0.00000     19.06844     17.25475         0.000000      0.032460      0.031016
      0.00000      1.38371     17.25838         0.000000     -0.013155     -0.019192
      0.00000     24.89631     18.51062        -0.000000      0.046787      0.005785
      1.79147     16.57609     18.73257        -0.000000     -0.003731      0.002782
      0.00000     13.25924     19.61636        -0.000000      0.053177     -0.050524
      0.00000      4.17139     20.12870        -0.000000     -0.005948     -0.017430
      1.79147      6.95428     20.06145        -0.000000     -0.028517      0.015281
      0.00000      0.84506     20.59739        -0.000000     -0.011662     -0.017925
      0.00000      9.93372     21.42635         0.000000     -0.067953      0.011138
      1.79147      6.06239     11.56476        -0.000000      0.050732      0.006921
      0.00000      9.84465     11.57965         0.000000     -0.022367     -0.037873
      1.79147     20.00601     15.52471         0.000000     -0.048710      0.011849
      0.00000     16.38700     16.53473        -0.000000     -0.040359      0.125004
      0.00000      6.07186     18.07852        -0.000000     -0.031592      0.058821
      1.79147      2.48176     19.16508         0.000000      0.055541     -0.019097
 -----------------------------------------------------------------------------------
    total drift:                               -0.002521      0.001855      0.015878
```

The slab's point 2, which is its lowest:

```
       N       E                     dE             d eps       ncg     rms          rms(c)
DAV:   1    -0.673437565802E+03   -0.67344E+03   -0.43096E+00  1668   0.484E+00    0.424E-01
DAV:   2    -0.673479483061E+03   -0.41917E-01   -0.27106E-01  1904   0.125E+00    0.227E-01
DAV:   3    -0.673480598456E+03   -0.11154E-02   -0.99701E-03  2496   0.373E-01    0.189E-01
DAV:   4    -0.673480724304E+03   -0.12585E-03   -0.14001E-03  2072   0.142E-01    0.566E-02
DAV:   5    -0.673480868680E+03   -0.14438E-03   -0.10300E-03  2224   0.699E-02    0.358E-02
DAV:   6    -0.673480865403E+03    0.32773E-05   -0.79307E-05  1936   0.269E-02
   1 F= -.67348087E+03 E0= -.67348087E+03  d E =-.870480E-22

  FREE ENERGIE OF THE ION-ELECTRON SYSTEM (eV)
  ---------------------------------------------------
  free  energy   TOTEN  =      -673.48086540 eV

  energy  without entropy=     -673.48086540  energy(sigma->0) =     -673.48086540

 dipolmoment           0.000000      0.000000      0.017331 electrons x Angstroem

 POSITION                                       TOTAL-FORCE (eV/Angst)
 -----------------------------------------------------------------------------------
      1.79147     13.43426     10.13753        -0.000000     -0.030450     -0.013624
      0.00000     23.03091     13.14097        -0.000000     -0.043801     -0.041698
      1.79147      9.92629     18.71806         0.000000     -0.020509      0.003554
      1.79147     12.41476      8.86383        -0.000000      0.035656      0.026099
      1.79147     13.64040     11.74991        -0.000000     -0.015633      0.003394
      0.00000     21.68959     12.21735         0.000000      0.048610     -0.142145
      0.00000      3.48958     12.97602         0.000000     -0.000156     -0.065982
      0.00000     23.70509     14.61725         0.000000     -0.036787      0.029931
      1.79147      9.73984     17.10152         0.000000      0.011582     -0.044626
      1.79147     14.33529     18.60929         0.000000      0.003595     -0.014906
      1.79147     26.35519     18.67933        -0.000000      0.018454      0.022341
      1.79147      9.20222     20.17907         0.000000      0.019672     -0.011856
      0.00000     12.86358      7.50339        -0.000000      0.011084     -0.021334
      1.79147     10.22103      9.44979        -0.000000     -0.008442      0.010478
      0.00000      7.41135     10.14834        -0.000000      0.016460     -0.034713
      0.00000      4.04238     10.76017        -0.000000     -0.018950      0.000563
      1.79147     21.73499     10.78407         0.000000      0.003000     -0.023668
      0.00000     14.91436     12.42596         0.000000     -0.005704      0.008065
      1.79147     11.61348     12.78158        -0.000000      0.038804      0.040495
      1.79147      8.46161     12.96815        -0.000000     -0.034716      0.076010
      0.00000     19.74815     13.38474        -0.000000      0.033181      0.003426
      1.79147      2.18290     13.62739         0.000000      0.009340      0.031105
      0.00000      5.62648     13.72572        -0.000000     -0.006073      0.024367
      1.79147     17.29321     14.80641         0.000000      0.004251     -0.021367
      1.79147     25.11943     14.86004         0.000000      0.022054     -0.016776
      0.00000     10.81937     16.15582         0.000000     -0.005233     -0.021595
      0.00000     22.04344     16.17935        -0.000000      0.037197     -0.010205
      1.79147     14.22649     16.33151         0.000000     -0.012490     -0.118901
      1.79147      7.53840     16.52192         0.000000     -0.057221      0.099583
      1.79147      4.35726     17.07883         0.000000      0.054645      0.050182
      0.00000     19.07365     17.25403         0.000000      0.003424      0.033837
      0.00000      1.38797     17.24840        -0.000000     -0.001867     -0.001338
      0.00000     24.91244     18.51468         0.000000     -0.012016     -0.007965
      1.79147     16.59202     18.72857         0.000000      0.004164     -0.005721
      0.00000     13.28387     19.61231         0.000000     -0.006470      0.006590
      0.00000      4.17317     20.12310        -0.000000      0.020545      0.018785
      1.79147      6.94466     20.06171         0.000000      0.002755     -0.005172
      0.00000      0.85998     20.59062         0.000000     -0.022663      0.007854
      0.00000      9.90655     21.43183         0.000000     -0.002548      0.016870
      1.79147      6.06400     11.56221        -0.000000      0.006261      0.040394
      0.00000      9.84280     11.57685         0.000000     -0.025624     -0.036011
      1.79147     20.00601     15.52471        -0.000000     -0.024083     -0.003708
      0.00000     16.38700     16.53473         0.000000      0.002038      0.096451
      0.00000      6.07090     18.07876        -0.000000     -0.021557      0.046652
      1.79147      2.49069     19.15752         0.000000      0.006218     -0.033715
 -----------------------------------------------------------------------------------
    total drift:                               -0.002450     -0.030947      0.045752
```

The whole job in r²SCAN+rVV10, with the crystal's run, took 66 minutes on a machine with 16 CPU cores. For each point the relaxation's driver returned the following. Its force is the largest on a free atom, after the crystal's are taken off.

| Point | Energy (eV) | Work added back (eV) | Largest force (eV/Å) | Surface energy (J/m²) | Expected further fall (J/m²) | Electronic cycles |
| --- | --- | --- | --- | --- | --- | --- |
| 1 | −673.4765 | 0.0024 | 0.159 | 0.1111 | 0.0005 | 19 |
| 2 | −673.4809 | 0.0014 | 0.020 | 0.1107 | 0.0000 | 6 |

At the lowest point, γ = (E_slab + W − N e_crystal)/2A = (−673.4809 + (0.0014) − 45 × (−14.99561))/(2 × 95.76) = 0.00691 eV/Å², or 0.111 J/m². PET-MAD gave 0.124. The largest force on a held atom is 0.15 eV/Å. The relaxation ends here, since the forces on free atoms are under 0.04 eV/Å.

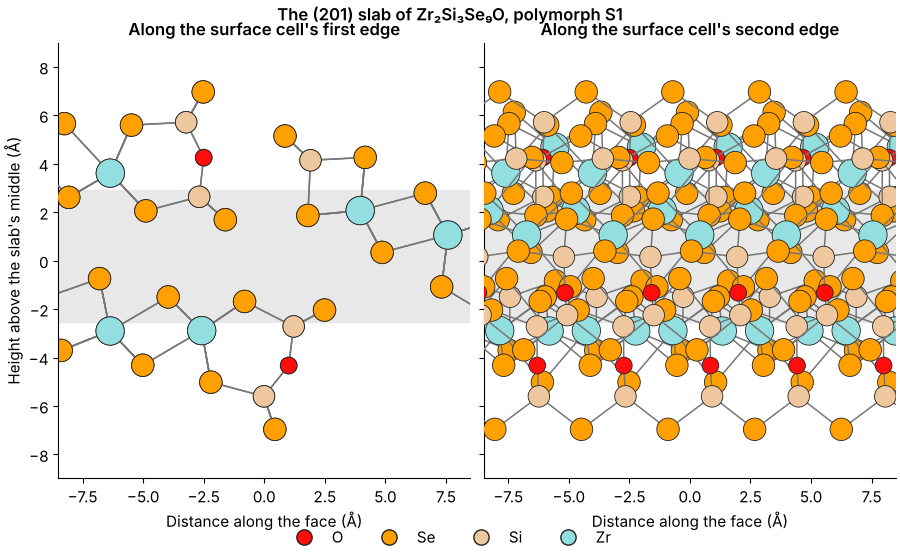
The (201) slab at its lowest point in DFT, seen edge on from two directions, with vacuum above and below. The grey band spans the atoms that were held where the crystal has them.

To test the thickness, the same cut is relaxed in PET-MAD with more repeats and a deeper skin of free atoms, in the cut's own symmetry. It returned:

| Atoms | Thickness (Å) | Energy (eV) | Crystal's energy per atom (eV) | γ (J/m²) |
| --- | --- | --- | --- | --- |
| 45 | 13.93 | −275.6953 | −6.159445 | 0.1238 |
| 90 | 26.15 | −552.8988 | −6.159445 | 0.1214 |
| 135 | 38.36 | −830.0917 | −6.159445 | 0.1199 |

Once relaxed it has Se outermost. The atom that moved most is Se 36, by 0.07 Å. The atoms are numbered in the order of VASP's output. In the table x and y lie in the face and z is the height above the slab's middle, all in Å. The move is from the atom's place in the crystal, and a positive outward move is away from the middle. Neighbours are counted out to the bonds' cutoffs.

| Atom | x | y | z | Move | Outward | Neighbours in the crystal, as cut and relaxed |
| --- | --- | --- | --- | --- | --- | --- |
| O 1 | 1.791 | 13.434 | −4.330 | 0.003 | −0.001 | 2, 2, 2 |
| O 2 | 0.000 | 23.031 | −1.326 | held |  | 2, 2, 2 |
| O 3 | 1.791 | 9.926 | 4.251 | 0.008 | −0.002 | 2, 2, 2 |
| Si 4 | 1.791 | 12.415 | −5.603 | 0.010 | −0.005 | 4, 4, 4 |
| Si 5 | 1.791 | 13.640 | −2.717 | 0.001 | −0.001 | 4, 4, 4 |
| Si 6 | 0.000 | 21.690 | −2.250 | held |  | 4, 4, 4 |
| Si 7 | 0.000 | 3.490 | −1.491 | held |  | 4, 4, 4 |
| Si 8 | 0.000 | 23.705 | 0.150 | held |  | 4, 4, 4 |
| Si 9 | 1.791 | 9.740 | 2.634 | held |  | 4, 4, 4 |
| Si 10 | 1.791 | 14.335 | 4.142 | 0.022 | −0.003 | 4, 4, 4 |
| Si 11 | 1.791 | 26.355 | 4.212 | 0.037 | −0.032 | 4, 4, 4 |
| Si 12 | 1.791 | 9.202 | 5.712 | 0.018 | +0.001 | 4, 4, 4 |
| Se 13 | 0.000 | 12.864 | −6.964 | 0.023 | −0.003 | 2, 2, 2 |
| Se 14 | 1.791 | 10.221 | −5.017 | 0.016 | −0.015 | 3, 3, 3 |
| Se 15 | 0.000 | 7.411 | −4.319 | 0.007 | +0.001 | 3, 3, 3 |
| Se 16 | 0.000 | 4.042 | −3.707 | 0.008 | +0.002 | 3, 3, 3 |
| Se 17 | 1.791 | 21.735 | −3.683 | 0.022 | +0.002 | 2, 2, 2 |
| Se 18 | 0.000 | 14.914 | −2.041 | held |  | 2, 2, 2 |
| Se 19 | 1.791 | 11.613 | −1.686 | held |  | 3, 3, 3 |
| Se 20 | 1.791 | 8.462 | −1.499 | held |  | 3, 3, 3 |
| Se 21 | 0.000 | 19.748 | −1.082 | held |  | 3, 3, 3 |
| Se 22 | 1.791 | 2.183 | −0.840 | held |  | 2, 2, 2 |
| Se 23 | 0.000 | 5.626 | −0.741 | held |  | 3, 3, 3 |
| Se 24 | 1.791 | 17.293 | 0.339 | held |  | 3, 3, 3 |
| Se 25 | 1.791 | 25.119 | 0.393 | held |  | 2, 2, 2 |
| Se 26 | 0.000 | 10.819 | 1.689 | held |  | 2, 2, 2 |
| Se 27 | 0.000 | 22.043 | 1.712 | held |  | 3, 3, 3 |
| Se 28 | 1.791 | 14.226 | 1.864 | held |  | 3, 3, 3 |
| Se 29 | 1.791 | 7.538 | 2.055 | held |  | 3, 3, 3 |
| Se 30 | 1.791 | 4.357 | 2.612 | held |  | 3, 3, 3 |
| Se 31 | 0.000 | 19.074 | 2.787 | 0.003 | +0.001 | 3, 3, 3 |
| Se 32 | 0.000 | 1.388 | 2.781 | 0.034 | −0.008 | 3, 3, 3 |
| Se 33 | 0.000 | 24.912 | 4.048 | 0.051 | −0.047 | 2, 2, 2 |
| Se 34 | 1.791 | 16.592 | 4.261 | 0.024 | +0.008 | 3, 3, 3 |
| Se 35 | 0.000 | 13.284 | 5.145 | 0.028 | −0.017 | 2, 2, 2 |
| Se 36 | 0.000 | 4.173 | 5.656 | 0.072 | +0.071 | 3, 3, 3 |
| Se 37 | 1.791 | 6.945 | 5.595 | 0.019 | +0.008 | 3, 3, 3 |
| Se 38 | 0.000 | 0.860 | 6.123 | 0.029 | −0.027 | 3, 3, 3 |
| Se 39 | 0.000 | 9.907 | 6.965 | 0.022 | −0.002 | 2, 2, 2 |
| Zr 40 | 1.791 | 6.064 | −2.905 | 0.005 | −0.004 | 7, 7, 7 |
| Zr 41 | 0.000 | 9.843 | −2.890 | 0.006 | −0.006 | 7, 7, 7 |
| Zr 42 | 1.791 | 20.006 | 1.058 | held |  | 7, 7, 7 |
| Zr 43 | 0.000 | 16.387 | 2.068 | held |  | 7, 7, 7 |
| Zr 44 | 0.000 | 6.071 | 3.612 | 0.020 | +0.019 | 7, 7, 7 |
| Zr 45 | 1.791 | 2.491 | 4.690 | 0.037 | +0.007 | 7, 7, 7 |

These are the cut slab's bonds that have an atom within 2 Å of the outermost ones, with the same pairs of atoms after relaxing.

| Bond | Count | Mean and range as cut (Å) | Relaxed (Å) |
| --- | --- | --- | --- |
| Si–O | 2 | 1.632 (1.63) | 1.631 (1.63) |
| Si–Se | 9 | 2.291 (2.26 to 2.31) | 2.289 (2.26 to 2.31) |
| Zr–Se | 9 | 2.769 (2.64 to 2.82) | 2.771 (2.64 to 2.81) |

The surface stress f is the face's pull on the crystal along it. VASP printed these stresses for the slab's lowest point and then for the crystal, where a negative one is tension. x and y are those of the coordinates above, in which the surface cell's edges are (3.583, 0.000) and (−1.791, 26.726) Å.

```
  Direction    XX          YY          ZZ          XY          YZ          ZX
  in kB      -3.39579    -0.18877     0.08427     0.00000    -0.07164     0.00000

  Direction    XX          YY          ZZ          XY          YZ          ZX
  in kB      -6.32871     0.13772    -0.39977     0.00000    -0.22039     0.00000
```

With the slab's cell of 2770.7 Å³, and the 1169.6 Å³ that its atoms fill in the crystal, f = −0.01 (σ_slab V_slab − σ_crystal V_crystal)/2A in N/m. So f_xx = −0.01 × (−3.396 × 2770.7 − (−6.329) × 1169.6)/(2 × 95.76) = 0.10 N/m, and likewise f_yy = 0.04 and f_xy = 0.00. Its principal values are 0.04 and 0.10 N/m. A positive value means that the face would shrink, and each is the mean of the slab's two sides.

At point 1, one step from the lowest, the slab's stress was:

```
  Direction    XX          YY          ZZ          XY          YZ          ZX
  in kB      -3.72996    -0.59466    -0.36723     0.00000     0.14458     0.00000
```

That step changes a principal value by at most 0.06 N/m.

The error bar of this face's principal stresses, in N/m, is 0.059 for the last step and 0.002 for the mesh, as tested on (100), which combine as √(0.059² + 0.002²) = 0.059. It leaves out the thickness and the held atoms.

By Tersoff and Hamann's rule, an STM's current follows the density of the states between the Fermi level and the bias, at the tip. The tip is set to follow the density that those states have on average 2.5 Å above the outermost atom, or 8 times their largest near 5 Å if that is more. From VASP's partial densities the program returned:

| States | Window on the slab's zero (eV) | Levels in it | Density followed (e/Å³) | Lowest and highest tip (Å) | Corrugation (Å) |
| --- | --- | --- | --- | --- | --- |
| empty | −1.30 to −0.79 | 6 | 9.08e−07 | −1.02 and 3.33 | 4.35 |

The tip is kept between −2.0 and 5 Å. An image that rests on few levels depends on the k-mesh. A crystal with a gap would have to be doped, or be a thin film on a conductor, to be imaged.

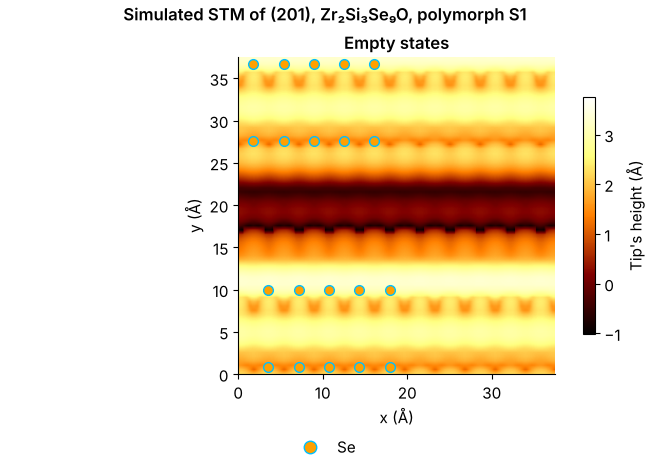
The (201) slab's upper side in a simulated constant-current STM, from its empty states within 0.5 eV of the gap. Heights are from the outermost atom, and the atoms within 1.2 Å of that are marked in the left half.

### What the slabs give

| Face | DFT (J/m²) | PET-MAD (J/m²) | Ratio | 2γ in DFT (meV/Å²) |
| --- | --- | --- | --- | --- |
| (2 0 −1) | 0.108 | 0.123 | 0.88 | 13.5 |
| (100) | 0.110 | 0.122 | 0.90 | 13.7 |
| (201) | 0.111 | 0.124 | 0.89 | 13.8 |

The errors of (2 0 −1) in J/m² are 0.000 for further relaxation, 0.004 for the thickness and 0.000 for the mesh, which combine as √(0.000² + 0.004² + 0.000²) = 0.004 (rounded up to 0.01). The errors of (100) in J/m² are 0.000 for further relaxation, 0.005 for the thickness and 0.000 for the mesh, which combine as √(0.000² + 0.005² + 0.000²) = 0.005. The errors of (201) in J/m² are 0.000 for further relaxation, 0.004 for the thickness and 0.000 for the mesh, which combine as √(0.000² + 0.004² + 0.000²) = 0.004 (rounded up to 0.01). The mesh's was found on (100), and is taken for every face. The error bars cover further relaxation, the thickness and the mesh. They don't cover the functional's own error.

The least work that parts the crystal along (2 0 −1) is that of making two faces, 2γ = 0.216 J/m². A real crack takes more. Since that cut breaks no bond of the first shells, it is also the energy of peeling thick flakes apart there.

### Result

Of the 3 faces calculated in r²SCAN+rVV10, the lowest is (2 0 −1) at 0.11 ± 0.01 J/m², with Se outermost. Its cut breaks no bond of the crystal's first shells. Making two such faces takes 2γ = 0.22 J/m², or 13 meV/Å². Next come (100) at 0.11 ± 0.01 and (201) at 0.11 ± 0.01 J/m². Within the error bars (2 0 −1) ties with (100) and (201). PET-MAD gives 0.12, 0.12 and 0.12 for these. The error bars cover further relaxation, the thickness and the mesh. They don't cover the functional's own error. In PET-MAD the 10 faces run from 0.12 to 0.71 J/m².

### Limits

The faces are clean, in vacuum and at 0 K, and have the crystal's own composition. A rearrangement that one shake missed, a reconstruction in a larger cell, another termination or adsorbed molecules could lower them. The two sides of (2 0 −1) differ, so its energy is their mean. The two sides of (100) differ, so its energy is their mean. The two sides of (201) differ, so its energy is their mean. In PET-MAD an atom moves over 2 Å on (4 0 −1), (203) and (2 0 −3), which may be a reaction. DFT didn't check that, and the ranking depends on it. No equilibrium shape is given, since too few faces were ranked to enclose one.

## Band edges against the vacuum of Zr₂Si₃Se₉O, polymorph S1

### Set-up

The slabs are cut from polymorph S1, as DFT relaxed it. The slabs are those of the surface energies, with the same indices.

A crystal's levels have no zero of their own, so a slab ties them to the vacuum. A thin slab's own levels are moved by its faces and by confinement, so the crystal's edges are carried into it instead, by the potential at the cores of the atoms in its middle. The ionisation energy runs from the valence top to the vacuum, and the electron affinity from the conduction bottom. Both depend on the face, through its dipole.

### The crystal

In r²SCAN+rVV10 on a 7×2×1 mesh, VASP printed the potential at each atom's core, and the levels at the k-points of the two edges:

```
 average (electrostatic) potential at core
       1-122.6573       2-122.6199       3-122.6183       4 -90.6382       5 -90.6912
       6 -90.4105       7 -90.5399       8 -90.5453       9 -90.3748      10 -90.6456
      11 -90.6849      12 -90.4079      13 -59.2736      14 -59.5642      15 -59.4244
      16 -59.4994      17 -59.2174      18 -59.3360      19 -58.8512      20 -58.7729
      21 -59.4744      22 -59.2593      23 -59.3961      24 -59.1646      25 -59.5302
      26 -59.2709      27 -59.2249      28 -58.7947      29 -58.7431      30 -59.4289
      31 -59.3537      32 -59.5814      33 -59.4152      34 -59.5623      35 -59.2182
      36 -59.3230      37 -58.8732      38 -58.7821      39 -59.5095      40-111.9034
      41-111.7470      42-111.7876      43-111.7399      44-111.9372      45-111.7690

 k-point     5 :       0.0000    0.5000    0.0000
  band No.  band energies     occupation 
    142       2.8960      2.00000
    143       2.9281      2.00000
    144       2.9812      2.00000
    145       3.5887      0.00000
    146       3.6586      0.00000
    147       3.7342      0.00000
```

The highest filled level is 2.981 eV and the lowest empty one 3.589, on the crystal's own zero. The band structure of this state, which has more k-points and is given with its DFT results, found its top 0.000 eV above the mesh's, so at 2.981 eV, and a gap of 0.608.

### The (2 0 −1) face

The slab has 45 atoms in 1 repeat of the crystal, and as cut is 13.5 Å thick. No thicker one was run in DFT.

This is VASP's electrostatic energy of an electron, averaged over planes, on the slab's own zero. Each pair is a height above the slab's middle in Å and the energy in eV.

```
−13.75 3.694; −13.25 3.695; −12.75 3.695; −12.25 3.695; −11.75 3.695; −11.25 3.695; −10.75 3.695; −10.25 3.695; −9.75 3.694; −9.25 3.692; −8.75 3.681; −8.25 3.627; −7.75 3.380; −7.25 2.431; −6.75 2.063; −6.25 2.020; −5.75 0.781; −5.25 −2.396; −4.75 −4.413; −4.25 −6.462; −3.75 −6.062; −3.25 −4.814; −2.75 −4.906; −2.25 −5.657; −1.75 −5.896; −1.25 −5.798; −0.75 −5.172; −0.25 −5.991; 0.25 −7.481; 0.75 −7.055; 1.25 −5.567; 1.75 −5.657; 2.25 −3.820; 2.75 −3.634; 3.25 −5.781; 3.75 −5.924; 4.25 −5.659; 4.75 −3.531; 5.25 −1.420; 5.75 0.660; 6.25 1.844; 6.75 2.045; 7.25 2.546; 7.75 3.422; 8.25 3.614; 8.75 3.655; 9.25 3.663; 9.75 3.664; 10.25 3.664; 10.75 3.664; 11.25 3.664; 11.75 3.664; 12.25 3.664; 12.75 3.664; 13.25 3.664; 13.75 3.663
```

The vacuum level, read 1.5 Å from the cell's edge, is 3.694 eV below the slab and 3.664 above it. It changes by 0.001 eV over the next 0.7 Å inward.

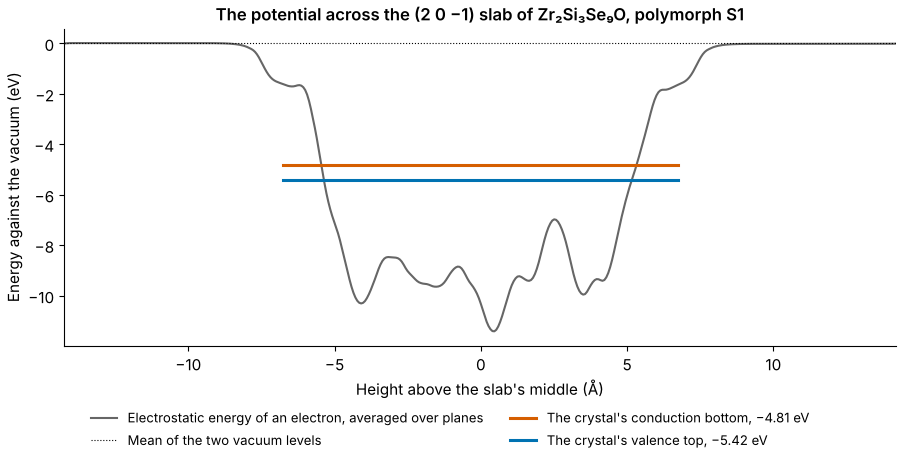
The potential across the (2 0 −1) slab in r²SCAN+rVV10, with the crystal's band edges placed on it.

VASP printed the potential at each atom's core, and the levels at the k-points of the slab's highest filled one and its lowest empty one:

```
 average (electrostatic) potential at core
       1-127.3579       2-127.3043       3-127.3245       4 -95.1172       5 -95.1362
       6 -95.0638       7 -95.2754       8 -95.3096       9 -95.4129      10 -95.3624
      11 -95.2663      12 -95.3892      13 -64.2147      14 -64.0226      15 -64.1792
      16 -64.2914      17 -63.9252      18 -63.9764      19 -64.0121      20 -63.4673
      21 -63.9259      22 -63.5030      23 -63.8924      24 -63.4727      25 -63.9853
      26 -63.5281      27 -63.5688      28 -64.1589      29 -63.5621      30 -64.0724
      31 -63.9509      32 -63.8963      33 -64.1321      34 -64.1290      35 -64.1098
      36 -64.2189      37 -64.2671      38 -64.0875      39 -64.2409      40-116.4624
      41-116.4821      42-116.4714      43-116.6412      44-116.5376      45-116.6238

 k-point     1 :       0.0000    0.0000    0.0000
  band No.  band energies     occupation 
    142      -1.8004      2.00000
    143      -1.7861      2.00000
    144      -1.7295      2.00000
    145      -1.1113      0.00000
    146      -1.0505      0.00000
    147      -0.9910      0.00000
```

The potential at each atom's core, in eV, is compared with that at the same site of the crystal. The atoms marked as inner give the shift between the two zeros, and the others show how far the face's influence reaches.

| Atom | Height (Å) | In the slab | In the crystal | Shift | Inner |
| --- | --- | --- | --- | --- | --- |
| Se 13 | −6.82 | −64.215 | −59.499 | −4.715 |  |
| Si 4 | −5.40 | −95.117 | −90.375 | −4.742 |  |
| Se 14 | −5.02 | −64.023 | −59.336 | −4.687 |  |
| Se 15 | −4.71 | −64.179 | −59.530 | −4.649 |  |
| Se 16 | −4.68 | −64.291 | −59.562 | −4.729 |  |
| Se 17 | −4.21 | −63.925 | −59.225 | −4.700 |  |
| Si 5 | −4.08 | −95.136 | −90.410 | −4.726 |  |
| Se 18 | −4.01 | −63.976 | −59.323 | −4.653 |  |
| Si 6 | −3.74 | −95.064 | −90.408 | −4.656 |  |
| Se 19 | −3.60 | −64.012 | −59.271 | −4.741 |  |
| Zr 40 | −2.92 | −116.462 | −111.747 | −4.715 |  |
| Se 20 | −2.70 | −63.467 | −58.773 | −4.694 |  |
| Zr 41 | −2.54 | −116.482 | −111.740 | −4.742 |  |
| Se 21 | −1.94 | −63.926 | −59.217 | −4.709 | yes |
| Zr 42 | −1.83 | −116.471 | −111.769 | −4.702 | yes |
| Se 22 | −1.48 | −63.503 | −58.743 | −4.760 | yes |
| Se 23 | −1.48 | −63.892 | −59.218 | −4.674 | yes |
| Se 24 | −1.07 | −63.473 | −58.782 | −4.691 | yes |
| Se 25 | −0.89 | −63.985 | −59.259 | −4.726 | yes |
| Se 26 | −0.61 | −63.528 | −58.795 | −4.733 | yes |
| Se 27 | −0.16 | −63.569 | −58.851 | −4.718 | yes |
| Se 28 | 0.07 | −64.159 | −59.429 | −4.730 | yes |
| Zr 43 | 0.11 | −116.641 | −111.903 | −4.738 | yes |
| Zr 44 | 0.47 | −116.538 | −111.788 | −4.750 | yes |
| Si 7 | 0.52 | −95.275 | −90.540 | −4.736 | yes |
| Se 29 | 0.91 | −63.562 | −58.873 | −4.689 | yes |
| Se 30 | 1.30 | −64.072 | −59.354 | −4.719 | yes |
| Se 31 | 1.31 | −63.951 | −59.274 | −4.677 | yes |
| Zr 45 | 1.71 | −116.624 | −111.937 | −4.687 | yes |
| Se 32 | 1.97 | −63.896 | −59.165 | −4.732 | yes |
| O 1 | 2.10 | −127.358 | −122.620 | −4.738 | yes |
| Se 33 | 2.24 | −64.132 | −59.424 | −4.708 | yes |
| Se 34 | 3.13 | −64.129 | −59.474 | −4.655 |  |
| Si 8 | 3.16 | −95.310 | −90.638 | −4.671 |  |
| Si 9 | 3.24 | −95.413 | −90.691 | −4.722 |  |
| Si 10 | 3.56 | −95.362 | −90.646 | −4.717 |  |
| Se 35 | 3.78 | −64.110 | −59.415 | −4.695 |  |
| Si 11 | 4.13 | −95.266 | −90.545 | −4.721 |  |
| Se 36 | 4.23 | −64.219 | −59.510 | −4.709 |  |
| O 2 | 4.28 | −127.304 | −122.618 | −4.686 |  |
| O 3 | 4.56 | −127.325 | −122.657 | −4.667 |  |
| Se 37 | 4.65 | −64.267 | −59.564 | −4.703 |  |
| Se 38 | 5.25 | −64.088 | −59.396 | −4.691 |  |
| Si 12 | 5.32 | −95.389 | −90.685 | −4.704 |  |
| Se 39 | 6.74 | −64.241 | −59.581 | −4.659 |  |

The 19 inner atoms' mean shift is −4.717 eV, with a scatter of 0.024 about a slope that, if it went on, would drop 0.00 eV from the middle to a side.

So the crystal's valence top lies at 2.981 + (−4.717) = −1.736 eV on the slab's zero. The ionisation energy is 3.679 − (−1.736) = 5.415 eV, as the mean of 5.43 below and 5.40 above. The electron affinity is that less the gap, 5.415 − 0.608 = 4.807 eV.

At each point of the relaxation the driver returned the mean vacuum level and the held cores' mean potential, in eV.

| Point | Vacuum | Cores | Difference |
| --- | --- | --- | --- |
| 1 | 3.680 | −79.925 | 83.605 |
| 2 | 3.679 | −79.924 | 83.603 |

For both energies the error in eV is 0.024 for the inner cores' scatter, 0.002 for the field inside, 0.002 for the last step of the relaxation and 0.000 for the mesh, which combine as √(0.024² + 0.002² + 0.002² + 0.000²) = 0.024, with the mesh's taken from (100). The slab's highest filled level lies 0.01 eV above the crystal's valence top. Within the atoms' spheres it is 93% Se p and 4% Zr d, with 3% on the 24% of the atoms that lie within 2.5 Å of the outermost. The slab's lowest empty level lies 0.02 eV above the crystal's conduction bottom. Within the atoms' spheres it is 61% Zr d, 22% Se p and 6% Se d, with 4% on the 24% of the atoms that lie within 2.5 Å of the outermost.

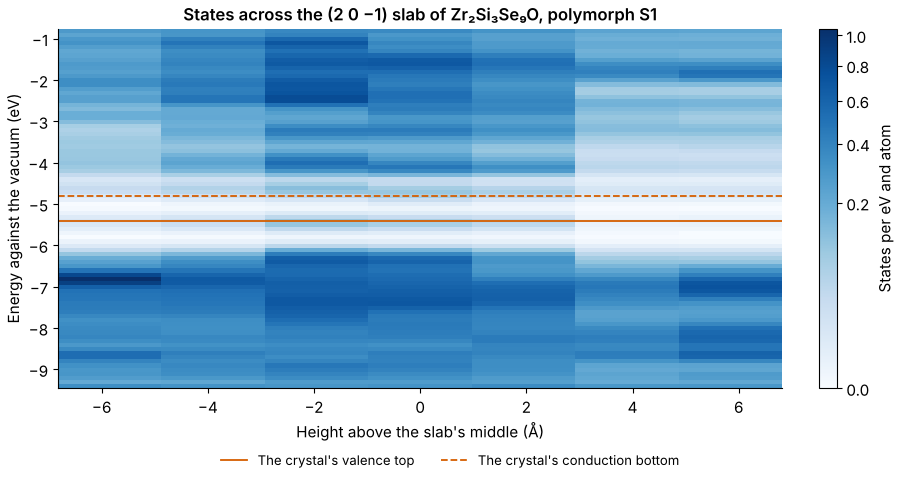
The density of states in slices across the (2 0 −1) slab in r²SCAN+rVV10, counting only what lies within the atoms' spheres, with each atom shared between its two nearest slices. It comes from a 7×1×1 mesh with each level broadened by a Gaussian of 0.1 eV, so edges are blurred and a wide band can show false dips. The colour scale is stretched at its low end, so that faint states show.

These are the states per eV and atom near the edges, by slices of height in Å. Energies are in eV from the crystal's valence top.

| Energy | −6.8 to −4.9 | −4.9 to −2.9 | −2.9 to −1.0 | −1.0 to 1.0 | 1.0 to 2.9 | 2.9 to 4.9 | 4.9 to 6.8 |
| --- | --- | --- | --- | --- | --- | --- | --- |
| −2.39 | 0.327 | 0.341 | 0.533 | 0.444 | 0.395 | 0.250 | 0.286 |
| −2.19 | 0.432 | 0.442 | 0.621 | 0.511 | 0.429 | 0.239 | 0.250 |
| −1.99 | 0.450 | 0.475 | 0.691 | 0.694 | 0.590 | 0.339 | 0.318 |
| −1.79 | 0.478 | 0.501 | 0.650 | 0.653 | 0.623 | 0.411 | 0.589 |
| −1.59 | 0.631 | 0.581 | 0.625 | 0.606 | 0.579 | 0.469 | 0.731 |
| −1.39 | 1.049 | 0.678 | 0.597 | 0.558 | 0.422 | 0.378 | 0.585 |
| −1.19 | 0.486 | 0.481 | 0.551 | 0.491 | 0.290 | 0.215 | 0.310 |
| −0.99 | 0.244 | 0.344 | 0.666 | 0.597 | 0.313 | 0.108 | 0.106 |
| −0.79 | 0.104 | 0.151 | 0.436 | 0.373 | 0.213 | 0.044 | 0.043 |
| −0.59 | 0.008 | 0.012 | 0.045 | 0.035 | 0.022 | 0.003 | 0.003 |
| −0.39 | 0.000 | 0.000 | 0.001 | 0.000 | 0.000 | 0.000 | 0.000 |
| −0.19 | 0.003 | 0.009 | 0.039 | 0.027 | 0.015 | 0.000 | 0.000 |
| 0.01 | 0.012 | 0.029 | 0.102 | 0.073 | 0.048 | 0.002 | 0.002 |
| 0.21 | 0.001 | 0.003 | 0.007 | 0.005 | 0.004 | 0.000 | 0.000 |
| 0.41 | 0.000 | 0.001 | 0.002 | 0.005 | 0.001 | 0.000 | 0.000 |
| 0.61 | 0.009 | 0.021 | 0.043 | 0.074 | 0.041 | 0.008 | 0.009 |
| 0.81 | 0.032 | 0.058 | 0.127 | 0.078 | 0.050 | 0.012 | 0.013 |
| 1.01 | 0.011 | 0.023 | 0.044 | 0.035 | 0.020 | 0.003 | 0.003 |
| 1.21 | 0.073 | 0.146 | 0.303 | 0.376 | 0.276 | 0.034 | 0.031 |
| 1.41 | 0.105 | 0.231 | 0.529 | 0.383 | 0.256 | 0.042 | 0.038 |
| 1.61 | 0.096 | 0.166 | 0.327 | 0.224 | 0.132 | 0.027 | 0.024 |
| 1.81 | 0.087 | 0.105 | 0.163 | 0.165 | 0.112 | 0.041 | 0.049 |
| 2.01 | 0.086 | 0.153 | 0.299 | 0.281 | 0.220 | 0.074 | 0.074 |
| 2.21 | 0.063 | 0.204 | 0.450 | 0.452 | 0.331 | 0.132 | 0.133 |
| 2.41 | 0.132 | 0.186 | 0.245 | 0.305 | 0.247 | 0.111 | 0.089 |
| 2.61 | 0.187 | 0.207 | 0.254 | 0.394 | 0.351 | 0.119 | 0.098 |
| 2.81 | 0.162 | 0.306 | 0.509 | 0.435 | 0.371 | 0.168 | 0.161 |
| 3.01 | 0.245 | 0.484 | 0.791 | 0.518 | 0.368 | 0.115 | 0.108 |

### The (100) face

The slab has 45 atoms in 1 repeat of the crystal, and as cut is 17.2 Å thick. No thicker one was run in DFT.

This is VASP's electrostatic energy of an electron, averaged over planes, on the slab's own zero. Each pair is a height above the slab's middle in Å and the energy in eV.

```
−15.58 3.920; −15.08 3.920; −14.58 3.920; −14.08 3.920; −13.58 3.920; −13.08 3.921; −12.58 3.921; −12.08 3.921; −11.58 3.920; −11.08 3.917; −10.58 3.899; −10.08 3.810; −9.58 3.415; −9.08 1.787; −8.58 −0.635; −8.08 −3.521; −7.58 −4.605; −7.08 −3.766; −6.58 −3.473; −6.08 −5.491; −5.58 −4.440; −5.08 −3.272; −4.58 −3.999; −4.08 −3.622; −3.58 −2.440; −3.08 −1.389; −2.58 −2.699; −2.08 −5.654; −1.58 −6.501; −1.08 −4.507; −0.58 −5.767; −0.08 −7.047; 0.42 −7.214; 0.92 −4.457; 1.42 −2.239; 1.92 −3.033; 2.42 −6.845; 2.92 −6.950; 3.42 −5.525; 3.92 −4.864; 4.42 −4.140; 4.92 −2.395; 5.42 −0.162; 5.92 0.893; 6.42 0.925; 6.92 1.498; 7.42 1.810; 7.92 2.402; 8.42 2.092; 8.92 2.373; 9.42 3.504; 9.92 3.898; 10.42 3.980; 10.92 3.996; 11.42 3.999; 11.92 3.999; 12.42 3.999; 12.92 3.999; 13.42 3.999; 13.92 3.999; 14.42 3.999; 14.92 3.999; 15.42 3.999
```

The vacuum level, read 1.5 Å from the cell's edge, is 3.920 eV below the slab and 3.999 above it. It changes by 0.000 eV over the next 0.7 Å inward.

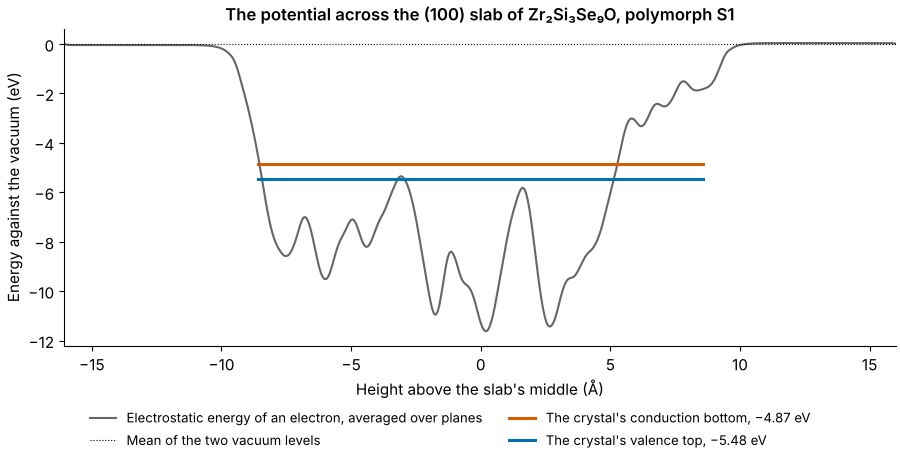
The potential across the (100) slab in r²SCAN+rVV10, with the crystal's band edges placed on it.

VASP printed the potential at each atom's core, and the levels at the k-points of the slab's highest filled one and its lowest empty one:

```
 average (electrostatic) potential at core
       1-127.1885       2-127.1429       3-127.0453       4 -95.1653       5 -94.9502
       6 -95.2364       7 -94.8763       8 -95.1384       9 -94.9001      10 -95.1837
      11 -95.0969      12 -95.0091      13 -63.9614      14 -63.8456      15 -63.2972
      16 -63.7886      17 -64.1037      18 -63.7461      19 -63.4043      20 -63.9625
      21 -63.7802      22 -64.1026      23 -63.9962      24 -63.2775      25 -63.9764
      26 -63.7688      27 -64.0186      28 -63.6998      29 -63.7382      30 -63.3618
      31 -63.2491      32 -63.9009      33 -63.7961      34 -63.8070      35 -64.0321
      36 -63.2270      37 -63.9593      38 -63.6360      39 -63.8211      40-116.2916
      41-116.4620      42-116.2742      43-116.4273      44-116.2637      45-116.3401

 k-point     1 :       0.0000    0.0000    0.0000
  band No.  band energies     occupation 
    142      -1.6035      2.00000
    143      -1.5934      2.00000
    144      -1.5014      2.00000
    145      -0.9156      0.00000
    146      -0.8512      0.00000
    147      -0.8142      0.00000
```

The potential at each atom's core, in eV, is compared with that at the same site of the crystal. The atoms marked as inner give the shift between the two zeros, and the others show how far the face's influence reaches.

| Atom | Height (Å) | In the slab | In the crystal | Shift | Inner |
| --- | --- | --- | --- | --- | --- |
| Se 13 | −8.63 | −63.961 | −59.429 | −4.532 |  |
| Se 14 | −8.14 | −63.846 | −59.336 | −4.510 |  |
| Se 15 | −7.77 | −63.297 | −58.773 | −4.524 |  |
| Se 16 | −7.60 | −63.789 | −59.259 | −4.529 |  |
| Si 4 | −7.48 | −95.165 | −90.540 | −4.625 |  |
| Zr 40 | −6.80 | −116.292 | −111.747 | −4.545 |  |
| Si 5 | −6.15 | −94.950 | −90.410 | −4.540 |  |
| O 1 | −5.95 | −127.189 | −122.620 | −4.569 |  |
| Se 17 | −5.88 | −64.104 | −59.562 | −4.541 |  |
| Zr 41 | −5.69 | −116.462 | −111.903 | −4.559 |  |
| Se 18 | −4.84 | −63.746 | −59.217 | −4.529 |  |
| Se 19 | −4.75 | −63.404 | −58.851 | −4.553 |  |
| Si 6 | −4.35 | −95.236 | −90.691 | −4.545 |  |
| Se 20 | −4.00 | −63.962 | −59.424 | −4.538 |  |
| Se 21 | −3.53 | −63.780 | −59.323 | −4.457 |  |
| Se 22 | −3.32 | −64.103 | −59.564 | −4.538 | yes |
| Se 23 | −2.21 | −63.996 | −59.530 | −4.466 | yes |
| Se 24 | −2.14 | −63.278 | −58.782 | −4.495 | yes |
| Si 7 | −2.01 | −94.876 | −90.408 | −4.468 | yes |
| Zr 42 | −1.74 | −116.274 | −111.769 | −4.505 | yes |
| Se 25 | −1.26 | −63.976 | −59.474 | −4.502 | yes |
| Se 26 | −1.15 | −63.769 | −59.274 | −4.495 | yes |
| Si 8 | −0.40 | −95.138 | −90.638 | −4.500 | yes |
| Se 27 | −0.39 | −64.019 | −59.499 | −4.519 | yes |
| Se 28 | −0.19 | −63.700 | −59.218 | −4.482 | yes |
| Se 29 | 0.33 | −63.738 | −59.225 | −4.513 | yes |
| Zr 43 | 0.40 | −116.427 | −111.937 | −4.490 | yes |
| Si 9 | 0.55 | −94.900 | −90.375 | −4.525 | yes |
| Se 30 | 0.78 | −63.362 | −58.873 | −4.489 | yes |
| O 2 | 1.23 | −127.143 | −122.657 | −4.486 | yes |
| Se 31 | 1.87 | −63.249 | −58.743 | −4.506 | yes |
| Se 32 | 2.39 | −63.901 | −59.415 | −4.486 | yes |
| Zr 44 | 2.51 | −116.264 | −111.740 | −4.524 | yes |
| Si 10 | 2.68 | −95.184 | −90.685 | −4.499 | yes |
| Se 33 | 2.82 | −63.796 | −59.271 | −4.525 | yes |
| Se 34 | 3.20 | −63.807 | −59.354 | −4.453 | yes |
| Zr 45 | 3.66 | −116.340 | −111.788 | −4.553 |  |
| Se 35 | 3.94 | −64.032 | −59.581 | −4.451 |  |
| Se 36 | 4.26 | −63.227 | −58.795 | −4.432 |  |
| Se 37 | 4.69 | −63.959 | −59.510 | −4.450 |  |
| Si 11 | 4.88 | −95.097 | −90.646 | −4.451 |  |
| Se 38 | 5.80 | −63.636 | −59.165 | −4.471 |  |
| O 3 | 6.32 | −127.045 | −122.618 | −4.427 |  |
| Si 12 | 7.14 | −95.009 | −90.545 | −4.464 |  |
| Se 39 | 8.57 | −63.821 | −59.396 | −4.425 |  |

The 21 inner atoms' mean shift is −4.498 eV, with a scatter of 0.021 about a slope that, if it went on, would drop 0.00 eV from the middle to a side.

So the crystal's valence top lies at 2.981 + (−4.498) = −1.517 eV on the slab's zero. The ionisation energy is 3.960 − (−1.517) = 5.476 eV, as the mean of 5.44 below and 5.52 above. The electron affinity is that less the gap, 5.476 − 0.608 = 4.869 eV.

To test the mesh, the slab's starting geometry is run on 7×1×1 and on 9×2×1. The cores' potentials and the planar averages, on each in turn:

```
 average (electrostatic) potential at core
       1-127.2156       2-127.1451       3-127.0342       4 -95.1762       5 -94.9564
       6 -95.2611       7 -94.8857       8 -95.1412       9 -94.9089      10 -95.1823
      11 -95.0967      12 -94.9987      13 -63.9655      14 -63.8469      15 -63.2901
      16 -63.7920      17 -64.1078      18 -63.7475      19 -63.3952      20 -63.9715
      21 -63.7884      22 -64.1229      23 -64.0062      24 -63.2805      25 -63.9796
      26 -63.7716      27 -64.0271      28 -63.7061      29 -63.7499      30 -63.3667
      31 -63.2547      32 -63.9089      33 -63.8047      34 -63.8170      35 -64.0218
      36 -63.2209      37 -63.9606      38 -63.6411      39 -63.7994      40-116.2945
      41-116.4519      42-116.2777      43-116.4324      44-116.2789      45-116.3453

−14.58 3.918; −13.08 3.918; −11.58 3.917; −10.08 3.799; −8.58 −0.697; −7.08 −3.817; −5.58 −4.425; −4.08 −3.522; −2.58 −2.705; −1.08 −4.514; 0.42 −7.220; 1.92 −3.040; 3.42 −5.520; 4.92 −2.398; 6.42 0.927; 7.92 2.427; 9.42 3.508; 10.92 4.004; 12.42 4.008; 13.92 4.008

 average (electrostatic) potential at core
       1-127.2164       2-127.1442       3-127.0343       4 -95.1777       5 -94.9559
       6 -95.2609       7 -94.8846       8 -95.1411       9 -94.9094      10 -95.1805
      11 -95.0956      12 -94.9999      13 -63.9687      14 -63.8457      15 -63.2911
      16 -63.7987      17 -64.1084      18 -63.7512      19 -63.3950      20 -63.9706
      21 -63.7865      22 -64.1238      23 -64.0062      24 -63.2801      25 -63.9806
      26 -63.7765      27 -64.0288      28 -63.7091      29 -63.7549      30 -63.3650
      31 -63.2549      32 -63.9067      33 -63.8039      34 -63.8155      35 -64.0216
      36 -63.2219      37 -63.9603      38 -63.6473      39 -63.8018      40-116.2911
      41-116.4484      42-116.2731      43-116.4276      44-116.2758      45-116.3409

−14.58 3.917; −13.08 3.917; −11.58 3.917; −10.08 3.799; −8.58 −0.698; −7.08 −3.817; −5.58 −4.424; −4.08 −3.521; −2.58 −2.704; −1.08 −4.514; 0.42 −7.220; 1.92 −3.038; 3.42 −5.518; 4.92 −2.397; 6.42 0.927; 7.92 2.427; 9.42 3.507; 10.92 4.004; 12.42 4.007; 13.92 4.007
```

The vacuum level less the inner cores' mean is 3.962 − (−80.240) = 84.202 eV on the first, and 3.962 − (−80.240) = 84.202 on the second.

At each point of the relaxation the driver returned the mean vacuum level and the held cores' mean potential, in eV.

| Point | Vacuum | Cores | Difference |
| --- | --- | --- | --- |
| 1 | 3.963 | −80.240 | 84.203 |
| 2 | 3.959 | −80.233 | 84.192 |

For both energies the error in eV is 0.021 for the inner cores' scatter, 0.005 for the field inside, 0.011 for the last step of the relaxation and 0.000 for the mesh, which combine as √(0.021² + 0.005² + 0.011² + 0.000²) = 0.024. The slab's highest filled level lies 0.02 eV above the crystal's valence top. Within the atoms' spheres it is 93% Se p and 5% Zr d, with 2% on the 22% of the atoms that lie within 2.5 Å of the outermost. The slab's lowest empty level lies 0.01 eV below the crystal's conduction bottom. Within the atoms' spheres it is 60% Zr d, 24% Se p and 5% Se d, with 24% on the 22% of the atoms that lie within 2.5 Å of the outermost.

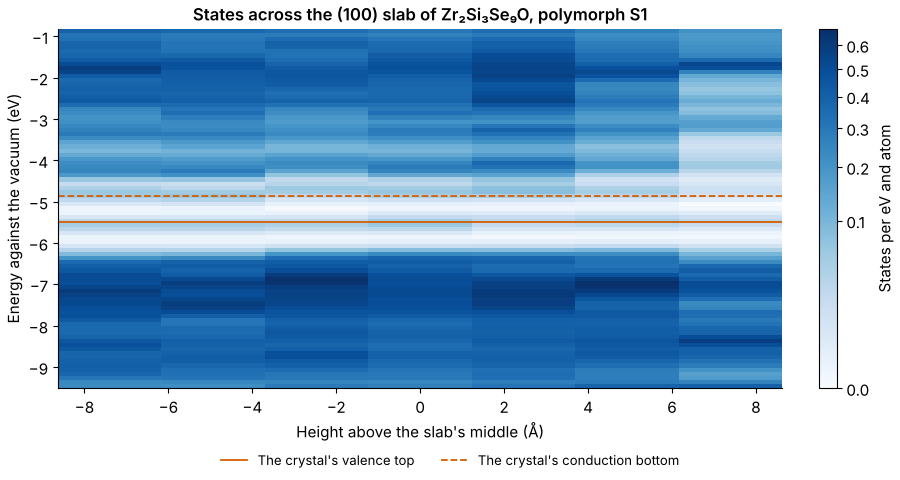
The density of states in slices across the (100) slab in r²SCAN+rVV10, counting only what lies within the atoms' spheres, with each atom shared between its two nearest slices. It comes from a 7×1×1 mesh with each level broadened by a Gaussian of 0.1 eV, so edges are blurred and a wide band can show false dips. The colour scale is stretched at its low end, so that faint states show.

These are the states per eV and atom near the edges, by slices of height in Å. Energies are in eV from the crystal's valence top.

| Energy | −8.6 to −6.2 | −6.2 to −3.7 | −3.7 to −1.2 | −1.2 to 1.2 | 1.2 to 3.7 | 3.7 to 6.2 | 6.2 to 8.6 |
| --- | --- | --- | --- | --- | --- | --- | --- |
| −2.38 | 0.435 | 0.315 | 0.405 | 0.372 | 0.404 | 0.401 | 0.294 |
| −2.18 | 0.480 | 0.506 | 0.471 | 0.466 | 0.499 | 0.431 | 0.342 |
| −1.98 | 0.529 | 0.589 | 0.545 | 0.495 | 0.583 | 0.395 | 0.235 |
| −1.78 | 0.566 | 0.497 | 0.564 | 0.520 | 0.610 | 0.535 | 0.426 |
| −1.58 | 0.542 | 0.554 | 0.591 | 0.509 | 0.579 | 0.652 | 0.505 |
| −1.38 | 0.507 | 0.519 | 0.663 | 0.500 | 0.526 | 0.605 | 0.417 |
| −1.18 | 0.445 | 0.392 | 0.503 | 0.429 | 0.362 | 0.355 | 0.417 |
| −0.98 | 0.354 | 0.392 | 0.415 | 0.426 | 0.401 | 0.325 | 0.232 |
| −0.78 | 0.090 | 0.099 | 0.199 | 0.235 | 0.225 | 0.221 | 0.102 |
| −0.58 | 0.008 | 0.008 | 0.013 | 0.017 | 0.017 | 0.022 | 0.011 |
| −0.38 | 0.001 | 0.001 | 0.000 | 0.000 | 0.000 | 0.000 | 0.000 |
| −0.18 | 0.031 | 0.032 | 0.023 | 0.030 | 0.008 | 0.008 | 0.005 |
| 0.02 | 0.030 | 0.030 | 0.030 | 0.056 | 0.032 | 0.044 | 0.027 |
| 0.22 | 0.001 | 0.001 | 0.001 | 0.004 | 0.004 | 0.006 | 0.003 |
| 0.42 | 0.006 | 0.009 | 0.001 | 0.002 | 0.001 | 0.001 | 0.000 |
| 0.62 | 0.054 | 0.063 | 0.026 | 0.044 | 0.045 | 0.029 | 0.008 |
| 0.82 | 0.041 | 0.028 | 0.059 | 0.051 | 0.077 | 0.040 | 0.014 |
| 1.02 | 0.063 | 0.069 | 0.025 | 0.041 | 0.069 | 0.013 | 0.003 |
| 1.22 | 0.253 | 0.289 | 0.150 | 0.255 | 0.231 | 0.116 | 0.032 |
| 1.42 | 0.223 | 0.203 | 0.231 | 0.255 | 0.367 | 0.204 | 0.052 |
| 1.62 | 0.132 | 0.129 | 0.154 | 0.133 | 0.173 | 0.117 | 0.026 |
| 1.82 | 0.118 | 0.150 | 0.103 | 0.115 | 0.133 | 0.079 | 0.013 |
| 2.02 | 0.229 | 0.242 | 0.194 | 0.222 | 0.254 | 0.153 | 0.027 |
| 2.22 | 0.266 | 0.245 | 0.214 | 0.289 | 0.389 | 0.266 | 0.132 |
| 2.42 | 0.214 | 0.231 | 0.175 | 0.200 | 0.207 | 0.168 | 0.164 |
| 2.62 | 0.227 | 0.338 | 0.220 | 0.335 | 0.317 | 0.195 | 0.084 |
| 2.82 | 0.350 | 0.353 | 0.331 | 0.325 | 0.460 | 0.288 | 0.097 |
| 3.02 | 0.412 | 0.388 | 0.354 | 0.365 | 0.525 | 0.287 | 0.102 |

### The (201) face

The slab has 45 atoms in 1 repeat of the crystal, and as cut is 13.9 Å thick. No thicker one was run in DFT.

This is VASP's electrostatic energy of an electron, averaged over planes, on the slab's own zero. Each pair is a height above the slab's middle in Å and the energy in eV.

```
−13.97 3.565; −13.47 3.565; −12.97 3.565; −12.47 3.565; −11.97 3.566; −11.47 3.566; −10.97 3.566; −10.47 3.566; −9.97 3.566; −9.47 3.565; −8.97 3.557; −8.47 3.515; −7.97 3.324; −7.47 2.459; −6.97 2.011; −6.47 1.998; −5.97 1.609; −5.47 0.294; −4.97 0.121; −4.47 −1.374; −3.97 −2.438; −3.47 −3.542; −2.97 −5.556; −2.47 −6.118; −1.97 −5.876; −1.47 −6.919; −0.97 −4.882; −0.47 −2.750; 0.03 −2.986; 0.53 −3.200; 1.03 −3.742; 1.53 −5.976; 2.03 −8.156; 2.53 −7.796; 3.03 −5.395; 3.53 −4.905; 4.03 −7.529; 4.53 −7.040; 5.03 −4.522; 5.53 −4.548; 6.03 −2.805; 6.53 −0.138; 7.03 1.516; 7.53 2.489; 8.03 3.363; 8.53 3.550; 9.03 3.590; 9.53 3.598; 10.03 3.600; 10.53 3.600; 11.03 3.600; 11.53 3.600; 12.03 3.600; 12.53 3.599; 13.03 3.599; 13.53 3.599; 14.03 3.599
```

The vacuum level, read 1.5 Å from the cell's edge, is 3.565 eV below the slab and 3.599 above it. It changes by 0.001 eV over the next 0.7 Å inward.

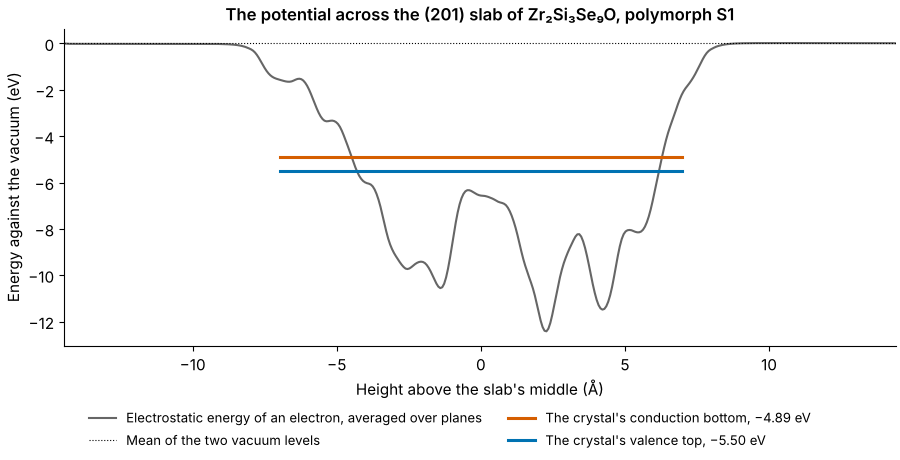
The potential across the (201) slab in r²SCAN+rVV10, with the crystal's band edges placed on it.

VASP printed the potential at each atom's core, and the levels at the k-points of the slab's highest filled one and its lowest empty one:

```
 average (electrostatic) potential at core
       1-127.5363       2-127.5275       3-127.5438       4 -95.5206       5 -95.5747
       6 -95.4808       7 -95.3062       8 -95.5925       9 -95.5452      10 -95.2486
      11 -95.2838      12 -95.4865      13 -64.3177      14 -64.1492      15 -63.6513
      16 -64.1850      17 -64.2741      18 -64.4684      19 -64.3059      20 -63.7691
      21 -64.1581      22 -64.4182      23 -64.1208      24 -63.6727      25 -64.4624
      26 -64.3983      27 -64.3061      28 -64.1940      29 -64.2683      30 -63.7050
      31 -63.7394      32 -64.1050      33 -64.3946      34 -64.0680      35 -64.3518
      36 -63.6676      37 -64.0942      38 -64.1818      39 -64.3199      40-116.6760
      41-116.8214      42-116.8087      43-116.6580      44-116.7784      45-116.6585

 k-point     1 :       0.0000    0.0000    0.0000
  band No.  band energies     occupation 
    142      -1.9955      2.00000
    143      -1.9593      2.00000
    144      -1.9294      2.00000
    145      -1.2881      0.00000
    146      -1.2557      0.00000
    147      -1.2227      0.00000
```

The potential at each atom's core, in eV, is compared with that at the same site of the crystal. The atoms marked as inner give the shift between the two zeros, and the others show how far the face's influence reaches.

| Atom | Height (Å) | In the slab | In the crystal | Shift | Inner |
| --- | --- | --- | --- | --- | --- |
| Se 13 | −6.96 | −64.318 | −59.474 | −4.843 |  |
| Si 4 | −5.60 | −95.521 | −90.638 | −4.882 |  |
| Se 14 | −5.02 | −64.149 | −59.274 | −4.876 |  |
| O 1 | −4.33 | −127.536 | −122.657 | −4.879 |  |
| Se 15 | −4.32 | −63.651 | −58.782 | −4.869 |  |
| Se 16 | −3.71 | −64.185 | −59.323 | −4.862 |  |
| Se 17 | −3.68 | −64.274 | −59.429 | −4.845 |  |
| Zr 40 | −2.90 | −116.676 | −111.769 | −4.907 |  |
| Zr 41 | −2.89 | −116.821 | −111.937 | −4.884 |  |
| Si 5 | −2.72 | −95.575 | −90.685 | −4.890 |  |
| Si 6 | −2.25 | −95.481 | −90.540 | −4.941 | yes |
| Se 18 | −2.04 | −64.468 | −59.581 | −4.887 | yes |
| Se 19 | −1.69 | −64.306 | −59.415 | −4.891 | yes |
| Se 20 | −1.50 | −63.769 | −58.873 | −4.896 | yes |
| Si 7 | −1.49 | −95.306 | −90.408 | −4.898 | yes |
| O 2 | −1.33 | −127.528 | −122.620 | −4.908 | yes |
| Se 21 | −1.08 | −64.158 | −59.259 | −4.899 | yes |
| Se 22 | −0.84 | −64.418 | −59.530 | −4.888 | yes |
| Se 23 | −0.74 | −64.121 | −59.218 | −4.903 | yes |
| Si 8 | 0.15 | −95.593 | −90.691 | −4.901 | yes |
| Se 24 | 0.34 | −63.673 | −58.773 | −4.900 | yes |
| Se 25 | 0.39 | −64.462 | −59.564 | −4.898 | yes |
| Zr 42 | 1.06 | −116.809 | −111.903 | −4.905 | yes |
| Se 26 | 1.69 | −64.398 | −59.510 | −4.889 | yes |
| Se 27 | 1.71 | −64.306 | −59.424 | −4.882 | yes |
| Se 28 | 1.86 | −64.194 | −59.336 | −4.858 | yes |
| Se 29 | 2.05 | −64.268 | −59.354 | −4.915 | yes |
| Zr 43 | 2.07 | −116.658 | −111.747 | −4.911 | yes |
| Se 30 | 2.61 | −63.705 | −58.743 | −4.962 | yes |
| Si 9 | 2.63 | −95.545 | −90.646 | −4.900 | yes |
| Se 32 | 2.78 | −64.105 | −59.225 | −4.880 |  |
| Se 31 | 2.79 | −63.739 | −58.851 | −4.888 |  |
| Zr 44 | 3.61 | −116.778 | −111.788 | −4.991 |  |
| Se 33 | 4.05 | −64.395 | −59.499 | −4.895 |  |
| Si 10 | 4.14 | −95.249 | −90.410 | −4.838 |  |
| Si 11 | 4.21 | −95.284 | −90.375 | −4.909 |  |
| O 3 | 4.25 | −127.544 | −122.618 | −4.925 |  |
| Se 34 | 4.26 | −64.068 | −59.217 | −4.851 |  |
| Zr 45 | 4.69 | −116.659 | −111.740 | −4.919 |  |
| Se 35 | 5.15 | −64.352 | −59.562 | −4.789 |  |
| Se 37 | 5.59 | −64.094 | −59.165 | −4.930 |  |
| Se 36 | 5.66 | −63.668 | −58.795 | −4.873 |  |
| Si 12 | 5.71 | −95.487 | −90.545 | −4.941 |  |
| Se 38 | 6.12 | −64.182 | −59.271 | −4.911 |  |
| Se 39 | 6.96 | −64.320 | −59.396 | −4.924 |  |

The 20 inner atoms' mean shift is −4.902 eV, with a scatter of 0.021 about a slope that, if it went on, would drop 0.01 eV from the middle to a side.

So the crystal's valence top lies at 2.981 + (−4.902) = −1.921 eV on the slab's zero. The ionisation energy is 3.582 − (−1.921) = 5.503 eV, as the mean of 5.49 below and 5.52 above. The electron affinity is that less the gap, 5.503 − 0.608 = 4.895 eV.

At each point of the relaxation the driver returned the mean vacuum level and the held cores' mean potential, in eV.

| Point | Vacuum | Cores | Difference |
| --- | --- | --- | --- |
| 1 | 3.584 | −78.863 | 82.447 |
| 2 | 3.582 | −78.858 | 82.440 |

For both energies the error in eV is 0.021 for the inner cores' scatter, 0.006 for the field inside, 0.007 for the last step of the relaxation and 0.000 for the mesh, which combine as √(0.021² + 0.006² + 0.007² + 0.000²) = 0.023, with the mesh's taken from (100). The slab's highest filled level lies 0.01 eV below the crystal's valence top. Within the atoms' spheres it is 93% Se p and 4% Zr d, with 45% on the 22% of the atoms that lie within 2.5 Å of the outermost. The slab's lowest empty level lies 0.02 eV above the crystal's conduction bottom. Within the atoms' spheres it is 62% Zr d, 22% Se p and 6% Se d, with 8% on the 22% of the atoms that lie within 2.5 Å of the outermost.

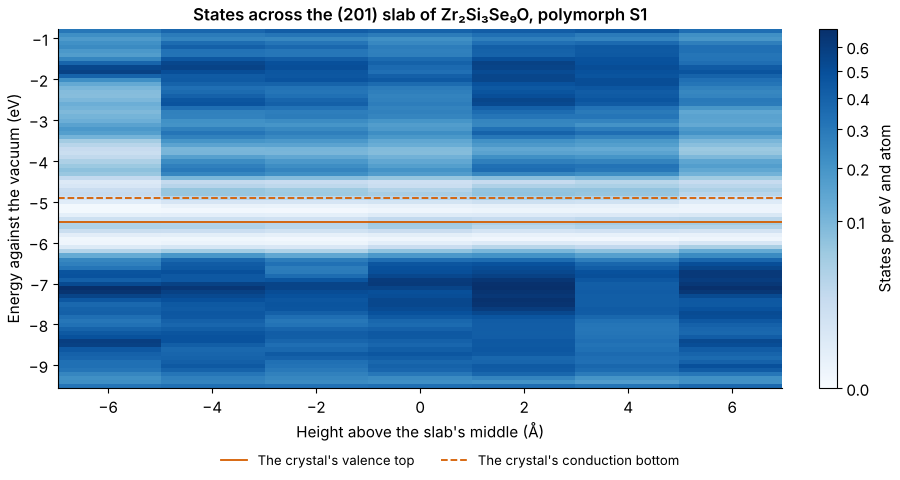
The density of states in slices across the (201) slab in r²SCAN+rVV10, counting only what lies within the atoms' spheres, with each atom shared between its two nearest slices. It comes from a 7×1×1 mesh with each level broadened by a Gaussian of 0.1 eV, so edges are blurred and a wide band can show false dips. The colour scale is stretched at its low end, so that faint states show.

These are the states per eV and atom near the edges, by slices of height in Å. Energies are in eV from the crystal's valence top.

| Energy | −7.0 to −5.0 | −5.0 to −3.0 | −3.0 to −1.0 | −1.0 to 1.0 | 1.0 to 3.0 | 3.0 to 5.0 | 5.0 to 7.0 |
| --- | --- | --- | --- | --- | --- | --- | --- |
| −2.41 | 0.309 | 0.404 | 0.304 | 0.374 | 0.427 | 0.330 | 0.450 |
| −2.21 | 0.410 | 0.452 | 0.409 | 0.487 | 0.535 | 0.430 | 0.518 |
| −2.01 | 0.371 | 0.444 | 0.468 | 0.541 | 0.652 | 0.421 | 0.445 |
| −1.81 | 0.558 | 0.530 | 0.487 | 0.511 | 0.634 | 0.419 | 0.523 |
| −1.61 | 0.680 | 0.635 | 0.558 | 0.559 | 0.682 | 0.423 | 0.671 |
| −1.41 | 0.409 | 0.451 | 0.467 | 0.607 | 0.642 | 0.454 | 0.593 |
| −1.21 | 0.472 | 0.494 | 0.293 | 0.499 | 0.534 | 0.484 | 0.620 |
| −1.01 | 0.275 | 0.428 | 0.331 | 0.458 | 0.478 | 0.374 | 0.504 |
| −0.81 | 0.129 | 0.194 | 0.139 | 0.188 | 0.205 | 0.163 | 0.234 |
| −0.61 | 0.005 | 0.008 | 0.007 | 0.018 | 0.031 | 0.024 | 0.046 |
| −0.41 | 0.000 | 0.000 | 0.000 | 0.000 | 0.000 | 0.000 | 0.000 |
| −0.21 | 0.017 | 0.016 | 0.012 | 0.018 | 0.009 | 0.011 | 0.010 |
| −0.01 | 0.039 | 0.038 | 0.032 | 0.057 | 0.042 | 0.051 | 0.053 |
| 0.19 | 0.002 | 0.002 | 0.002 | 0.004 | 0.004 | 0.005 | 0.006 |
| 0.39 | 0.000 | 0.001 | 0.001 | 0.001 | 0.002 | 0.001 | 0.001 |
| 0.59 | 0.012 | 0.034 | 0.031 | 0.032 | 0.047 | 0.039 | 0.016 |
| 0.79 | 0.017 | 0.066 | 0.057 | 0.037 | 0.069 | 0.069 | 0.043 |
| 0.99 | 0.005 | 0.023 | 0.019 | 0.014 | 0.021 | 0.031 | 0.021 |
| 1.19 | 0.065 | 0.249 | 0.215 | 0.176 | 0.247 | 0.221 | 0.111 |
| 1.39 | 0.061 | 0.274 | 0.223 | 0.167 | 0.335 | 0.323 | 0.168 |
| 1.59 | 0.025 | 0.160 | 0.140 | 0.112 | 0.214 | 0.199 | 0.094 |
| 1.79 | 0.021 | 0.099 | 0.103 | 0.090 | 0.140 | 0.132 | 0.061 |
| 1.99 | 0.053 | 0.199 | 0.187 | 0.142 | 0.214 | 0.190 | 0.099 |
| 2.19 | 0.165 | 0.314 | 0.276 | 0.222 | 0.395 | 0.345 | 0.207 |
| 2.39 | 0.156 | 0.204 | 0.200 | 0.171 | 0.245 | 0.205 | 0.135 |
| 2.59 | 0.106 | 0.264 | 0.288 | 0.256 | 0.314 | 0.314 | 0.156 |
| 2.79 | 0.108 | 0.343 | 0.324 | 0.262 | 0.409 | 0.325 | 0.195 |
| 2.99 | 0.098 | 0.460 | 0.382 | 0.269 | 0.549 | 0.465 | 0.302 |

### The hybrid's correction

A semilocal functional usually puts a crystal's filled levels too high and its gap too narrow. The effect of the hybrid HSE06 is found on a thin slab of 45 atoms cut on (100) and relaxed in PET-MAD, and on the crystal. Each is run in both functionals at one geometry, cutoff (500 eV) and mesh, so that those errors cancel. The slab gives the move of the valence top against the vacuum, and the crystal the change of the gap.

The thin slab in r²SCAN+rVV10, with its cycles, its levels at the two edges and its planar average:

```
       N       E                     dE             d eps       ncg     rms          rms(c)
DAV:   1    -0.673419690399E+03   -0.67342E+03   -0.11755E+01  1350   0.913E+00    0.560E+00
DAV:   2    -0.673248552266E+03    0.17114E+00   -0.45681E-01  1635   0.223E+00    0.493E+00
DAV:   3    -0.673220980084E+03    0.27572E-01   -0.11064E+00  1440   0.243E+00    0.151E+00
DAV:   4    -0.673136437597E+03    0.84542E-01   -0.28514E-01  1530   0.149E+00    0.132E+00
DAV:   5    -0.673144027436E+03   -0.75898E-02   -0.49427E-02  1500   0.492E-01    0.274E-01
DAV:   6    -0.673142294069E+03    0.17334E-02   -0.43559E-03  1635   0.222E-01    0.172E-01
DAV:   7    -0.673141906415E+03    0.38765E-03   -0.42648E-03  1440   0.132E-01    0.731E-02
DAV:   8    -0.673141949310E+03   -0.42895E-04   -0.58818E-04  1545   0.684E-02    0.371E-02
DAV:   9    -0.673142142002E+03   -0.19269E-03   -0.19565E-04  1365   0.387E-02    0.215E-02
DAV:  10    -0.673142344846E+03   -0.20284E-03   -0.70945E-05  1275   0.209E-02    0.122E-02
DAV:  11    -0.673142772426E+03   -0.42758E-03   -0.80546E-05  1185   0.256E-02    0.701E-03
DAV:  12    -0.673143029949E+03   -0.25752E-03   -0.75212E-05  1320   0.222E-02    0.664E-03
DAV:  13    -0.673143316697E+03   -0.28675E-03   -0.10297E-04  1275   0.255E-02    0.492E-03
DAV:  14    -0.673143460245E+03   -0.14355E-03   -0.45603E-05  1200   0.167E-02    0.349E-03
DAV:  15    -0.673143543048E+03   -0.82804E-04   -0.11958E-05   990   0.113E-02    0.253E-03
DAV:  16    -0.673143585167E+03   -0.42119E-04   -0.14274E-05  1110   0.104E-02    0.219E-03
DAV:  17    -0.673143627740E+03   -0.42572E-04   -0.41756E-06   900   0.752E-03    0.160E-03
DAV:  18    -0.673143638574E+03   -0.10834E-04   -0.85770E-06  1005   0.781E-03
   1 F= -.67314364E+03 E0= -.67314364E+03  d E =-.175789E-12

 k-point     1 :       0.0000    0.0000    0.0000
  band No.  band energies     occupation 
    142      -1.5943      2.00000
    143      -1.5909      2.00000
    144      -1.4937      2.00000
    145      -0.9076      0.00000
    146      -0.8547      0.00000
    147      -0.8194      0.00000

−15.58 3.918; −15.08 3.918; −14.58 3.919; −14.08 3.919; −13.58 3.919; −13.08 3.919; −12.58 3.919; −12.08 3.919; −11.58 3.919; −11.08 3.915; −10.58 3.895; −10.08 3.801; −9.58 3.378; −9.08 1.710; −8.58 −0.694; −8.08 −3.487; −7.58 −4.598; −7.08 −3.814; −6.58 −3.518; −6.08 −5.439; −5.58 −4.426; −5.08 −3.272; −4.58 −3.981; −4.08 −3.525; −3.58 −2.421; −3.08 −1.392; −2.58 −2.706; −2.08 −5.660; −1.58 −6.505; −1.08 −4.509; −0.58 −5.769; −0.08 −7.050; 0.42 −7.220; 0.92 −4.467; 1.42 −2.253; 1.92 −3.049; 2.42 −6.861; 2.92 −6.967; 3.42 −5.528; 3.92 −4.911; 4.42 −4.192; 4.92 −2.403; 5.42 −0.095; 5.92 0.898; 6.42 0.927; 6.92 1.500; 7.42 1.831; 7.92 2.427; 8.42 2.106; 8.92 2.381; 9.42 3.509; 9.92 3.907; 10.42 3.990; 10.92 4.006; 11.42 4.009; 11.92 4.010; 12.42 4.010; 12.92 4.010; 13.42 4.010; 13.92 4.010; 14.42 4.010; 14.92 4.009; 15.42 4.009
```

The crystal in r²SCAN+rVV10:

```
       N       E                     dE             d eps       ncg     rms          rms(c)
DAV:   1    -0.674924117242E+03   -0.67492E+03   -0.12103E+01  1335   0.967E+00    0.560E+00
DAV:   2    -0.674515798227E+03    0.40832E+00   -0.77639E-01  1560   0.321E+00    0.355E+00
DAV:   3    -0.674513657674E+03    0.21406E-02   -0.38363E-01  1500   0.139E+00    0.137E+00
DAV:   4    -0.674515445155E+03   -0.17875E-02   -0.34857E-02  1725   0.662E-01    0.241E-01
DAV:   5    -0.674514687691E+03    0.75746E-03   -0.77254E-03  1650   0.234E-01    0.109E-01
DAV:   6    -0.674514687905E+03   -0.21334E-06   -0.13139E-03  1620   0.103E-01    0.532E-02
DAV:   7    -0.674514779133E+03   -0.91229E-04   -0.27385E-04  1710   0.505E-02    0.208E-02
DAV:   8    -0.674514836535E+03   -0.57401E-04   -0.51663E-05  1425   0.243E-02    0.106E-02
DAV:   9    -0.674514870032E+03   -0.33497E-04   -0.27628E-05  1200   0.135E-02    0.589E-03
DAV:  10    -0.674514886433E+03   -0.16401E-04   -0.98090E-06   960   0.110E-02    0.300E-03
DAV:  11    -0.674514890487E+03   -0.40543E-05   -0.12320E-05  1035   0.940E-03
   1 F= -.67451489E+03 E0= -.67451489E+03  d E =-.253371E-13

 k-point     1 :       0.0000    0.0000    0.0000
  band No.  band energies     occupation 
    142       2.9000      2.00000
    143       2.9321      2.00000
    144       2.9844      2.00000
    145       3.6066      0.00000
    146       3.6584      0.00000
    147       3.7194      0.00000
```

The thin slab in HSE06, with its cycles, its levels at the two edges and its planar average:

```
       N       E                     dE             d eps       ncg     rms          rms(c)
DAV:   1    -0.316575264987E+03   -0.31658E+03   -0.84340E+00  1640   0.813E+00    0.735E+00
DAV:   2    -0.316560940180E+03    0.14325E-01   -0.10260E+00  1490   0.260E+00    0.626E+00
DAV:   3    -0.317021781040E+03   -0.46084E+00   -0.30694E+00  1560   0.462E+00    0.341E+00
DAV:   4    -0.316532679084E+03    0.48910E+00   -0.60071E-01  1340   0.253E+00    0.183E+00
DAV:   5    -0.316972157842E+03   -0.43948E+00   -0.36012E+00  1490   0.490E+00    0.272E+00
DAV:   6    -0.316351356800E+03    0.62080E+00   -0.93344E-01  1370   0.327E+00    0.562E-01
DAV:   7    -0.316441467719E+03   -0.90111E-01   -0.97903E-02  1360   0.749E-01    0.520E-01
DAV:   8    -0.316453920075E+03   -0.12452E-01   -0.51965E-03  1770   0.211E-01    0.587E-01
DAV:   9    -0.316445109002E+03    0.88111E-02   -0.24236E-03  1470   0.119E-01    0.507E-01
DAV:  10    -0.316488341354E+03   -0.43232E-01   -0.33122E-01  1440   0.135E+00    0.838E-01
DAV:  11    -0.316524667814E+03   -0.36326E-01   -0.15992E-01  1580   0.655E-01    0.112E+00
DAV:  12    -0.316506247556E+03    0.18420E-01   -0.97352E-03  1690   0.235E-01    0.109E+00
DAV:  13    -0.316464791591E+03    0.41456E-01   -0.11577E-02  1490   0.271E-01    0.844E-01
DAV:  14    -0.316436856855E+03    0.27935E-01   -0.36332E-02  1470   0.385E-01    0.469E-01
DAV:  15    -0.316432783199E+03    0.40737E-02   -0.29766E-02  1610   0.332E-01    0.182E-01
DAV:  16    -0.316434047663E+03   -0.12645E-02   -0.84043E-03  1640   0.187E-01    0.643E-02
DAV:  17    -0.316435383027E+03   -0.13354E-02   -0.16103E-03  1380   0.947E-02    0.947E-02
DAV:  18    -0.316435577380E+03   -0.19435E-03   -0.29860E-04  1510   0.341E-02    0.109E-01
DAV:  19    -0.316435237823E+03    0.33956E-03   -0.46509E-05  1420   0.229E-02    0.964E-02
DAV:  20    -0.316437135604E+03   -0.18978E-02   -0.11823E-03  1440   0.895E-02    0.170E-01
DAV:  21    -0.316436420512E+03    0.71509E-03   -0.33231E-04  1400   0.431E-02    0.160E-01
DAV:  22    -0.316435468399E+03    0.95211E-03   -0.37517E-04  1370   0.467E-02    0.127E-01
DAV:  23    -0.316435236756E+03    0.23164E-03   -0.12226E-03  1370   0.706E-02    0.121E-01
DAV:  24    -0.316436289994E+03   -0.10532E-02   -0.35381E-04  1470   0.571E-02    0.161E-01
DAV:  25    -0.316437110556E+03   -0.82056E-03   -0.66534E-04  1590   0.499E-02    0.206E-01
DAV:  26    -0.316435749846E+03    0.13607E-02   -0.31322E-04  1470   0.568E-02    0.165E-01
DAV:  27    -0.316434572764E+03    0.11771E-02   -0.17693E-03  1620   0.105E-01    0.706E-02
DAV:  28    -0.316434741204E+03   -0.16844E-03   -0.10025E-03  1600   0.576E-02    0.330E-02
DAV:  29    -0.316434891015E+03   -0.14981E-03   -0.89167E-05  1410   0.267E-02    0.446E-02
DAV:  30    -0.316434949524E+03   -0.58509E-04   -0.46425E-05  1300   0.138E-02    0.543E-02
DAV:  31    -0.316434964875E+03   -0.15351E-04   -0.13365E-05  1050   0.835E-03    0.584E-02
DAV:  32    -0.316435216894E+03   -0.25202E-03   -0.11758E-04  1480   0.279E-02    0.823E-02
DAV:  33    -0.316435058978E+03    0.15792E-03   -0.26017E-05  1320   0.176E-02    0.734E-02
DAV:  34    -0.316434773482E+03    0.28550E-03   -0.24970E-04  1500   0.413E-02    0.328E-02
DAV:  35    -0.316434792095E+03   -0.18613E-04   -0.38109E-04  1630   0.379E-02    0.646E-03
DAV:  36    -0.316434835797E+03   -0.43702E-04   -0.62820E-05  1580   0.175E-02    0.150E-02
DAV:  37    -0.316434841939E+03   -0.61420E-05   -0.45648E-06   930   0.588E-03    0.166E-02
DAV:  38    -0.316434845626E+03   -0.36873E-05   -0.16515E-06   830   0.615E-03
   1 F= -.31643485E+03 E0= -.31643485E+03  d E =-.199437E-22

 k-point     1 :       0.0000    0.0000    0.0000
  band No.  band energies     occupation 
    142      -1.8429      2.00000
    143      -1.8377      2.00000
    144      -1.7381      2.00000
    145      -0.7239      0.00000
    146      -0.6694      0.00000
    147      -0.6319      0.00000

−15.58 3.916; −15.08 3.916; −14.58 3.916; −14.08 3.916; −13.58 3.916; −13.08 3.916; −12.58 3.917; −12.08 3.916; −11.58 3.916; −11.08 3.912; −10.58 3.892; −10.08 3.796; −9.58 3.371; −9.08 1.704; −8.58 −0.698; −8.08 −3.486; −7.58 −4.591; −7.08 −3.796; −6.58 −3.496; −6.08 −5.425; −5.58 −4.422; −5.08 −3.274; −4.58 −3.993; −4.08 −3.547; −3.58 −2.451; −3.08 −1.422; −2.58 −2.737; −2.08 −5.691; −1.58 −6.526; −1.08 −4.513; −0.58 −5.765; −0.08 −7.053; 0.42 −7.234; 0.92 −4.473; 1.42 −2.250; 1.92 −3.049; 2.42 −6.872; 2.92 −6.974; 3.42 −5.536; 3.92 −4.918; 4.42 −4.197; 4.92 −2.401; 5.42 −0.088; 5.92 0.904; 6.42 0.937; 6.92 1.514; 7.42 1.845; 7.92 2.438; 8.42 2.113; 8.92 2.387; 9.42 3.516; 9.92 3.915; 10.42 3.999; 10.92 4.017; 11.42 4.020; 11.92 4.021; 12.42 4.021; 12.92 4.021; 13.42 4.021; 13.92 4.021; 14.42 4.021; 14.92 4.021; 15.42 4.021
```

The crystal in HSE06:

```
       N       E                     dE             d eps       ncg     rms          rms(c)
DAV:   1    -0.316767177629E+03   -0.31677E+03   -0.80567E+00  1608   0.809E+00    0.740E+00
DAV:   2    -0.316738771793E+03    0.28406E-01   -0.10525E+00  1440   0.263E+00    0.628E+00
DAV:   3    -0.317154994427E+03   -0.41622E+00   -0.26485E+00  1596   0.459E+00    0.317E+00
DAV:   4    -0.316688547302E+03    0.46645E+00   -0.58074E-01  1356   0.249E+00    0.175E+00
DAV:   5    -0.317362323000E+03   -0.67378E+00   -0.36830E+00  1500   0.526E+00    0.315E+00
DAV:   6    -0.316498414361E+03    0.86391E+00   -0.10881E+00  1392   0.363E+00    0.648E-01
DAV:   7    -0.316615428930E+03   -0.11701E+00   -0.13996E-01  1356   0.839E-01    0.558E-01
DAV:   8    -0.316628848074E+03   -0.13419E-01   -0.78855E-03  1776   0.237E-01    0.597E-01
DAV:   9    -0.316627517150E+03    0.13309E-02   -0.66379E-04  1548   0.542E-02    0.586E-01
DAV:  10    -0.316614741494E+03    0.12776E-01   -0.50484E-03  1500   0.179E-01    0.445E-01
DAV:  11    -0.316729369900E+03   -0.11463E+00   -0.44520E-01  1440   0.165E+00    0.121E+00
DAV:  12    -0.316691603074E+03    0.37767E-01   -0.14165E-01  1428   0.793E-01    0.112E+00
DAV:  13    -0.316632406716E+03    0.59196E-01   -0.23231E-02  1464   0.436E-01    0.787E-01
DAV:  14    -0.316618525950E+03    0.13881E-01   -0.23270E-02  1392   0.273E-01    0.538E-01
DAV:  15    -0.316622479330E+03   -0.39534E-02   -0.51783E-03  1608   0.140E-01    0.492E-01
DAV:  16    -0.316625942365E+03   -0.34630E-02   -0.32863E-04  1416   0.487E-02    0.515E-01
DAV:  17    -0.316671693240E+03   -0.45751E-01   -0.24598E-02  1488   0.423E-01    0.903E-01
DAV:  18    -0.316608139224E+03    0.63554E-01   -0.30076E-02  1428   0.526E-01    0.452E-01
DAV:  19    -0.316605017543E+03    0.31217E-02   -0.41499E-02  1452   0.347E-01    0.121E-01
DAV:  20    -0.316609048873E+03   -0.40313E-02   -0.11498E-02  1692   0.206E-01    0.408E-02
DAV:  21    -0.316609796327E+03   -0.74745E-03   -0.52719E-04  1464   0.621E-02    0.683E-02
DAV:  22    -0.316610414278E+03   -0.61795E-03   -0.53357E-04  1380   0.480E-02    0.111E-01
DAV:  23    -0.316609377786E+03    0.10365E-02   -0.67346E-04  1416   0.707E-02    0.552E-02
DAV:  24    -0.316609294595E+03    0.83190E-04   -0.13025E-03  1440   0.644E-02    0.838E-03
DAV:  25    -0.316609402091E+03   -0.10750E-03   -0.34732E-04  1512   0.375E-02    0.154E-02
DAV:  26    -0.316609416875E+03   -0.14784E-04   -0.28533E-05  1404   0.121E-02    0.210E-02
DAV:  27    -0.316609417138E+03   -0.26297E-06   -0.35628E-06   936   0.654E-03
   1 F= -.31660942E+03 E0= -.31660942E+03  d E =-.210750E-40

 k-point     1 :       0.0000    0.0000    0.0000
  band No.  band energies     occupation 
    142       2.6744      2.00000
    143       2.7131      2.00000
    144       2.7587      2.00000
    145       3.8012      0.00000
    146       3.8519      0.00000
    147       3.9121      0.00000
```

| eV | r²SCAN+rVV10 | HSE06 |
| --- | --- | --- |
| Slab (4×1×1): vacuum level | 3.964 | 3.968 |
| Slab: highest filled level | −1.494 | −1.738 |
| Slab: their difference | 5.458 | 5.706 |
| Crystal (5×1×1): highest filled level | 2.984 | 2.759 |
| Crystal: lowest empty level | 3.607 | 3.801 |
| Crystal: gap on that mesh | 0.623 | 1.042 |

HSE06 changes the ionisation energy by 5.706 − 5.458 = +0.248 eV, and the gap by +0.419 eV, to 1.03. The electron affinity therefore changes by −0.171 eV. These changes are applied to every face, which assumes that the thin slab's levels respond as the crystal's do. As a test, the thin slab's own gap goes from 0.586 to 1.014 eV, a change that differs from the crystal's by 0.009 eV. That is taken as the error of the shift, though it tests the gap and not the valence top alone.

### The alignment

| Face | Ionisation energy, r²SCAN+rVV10 (eV) | Electron affinity (eV) | Ionisation energy, shifted by HSE06 (eV) | Electron affinity (eV) |
| --- | --- | --- | --- | --- |
| (2 0 −1) | 5.42 | 4.81 | 5.66 | 4.64 |
| (100) | 5.48 | 4.87 | 5.72 | 4.70 |
| (201) | 5.50 | 4.90 | 5.75 | 4.72 |

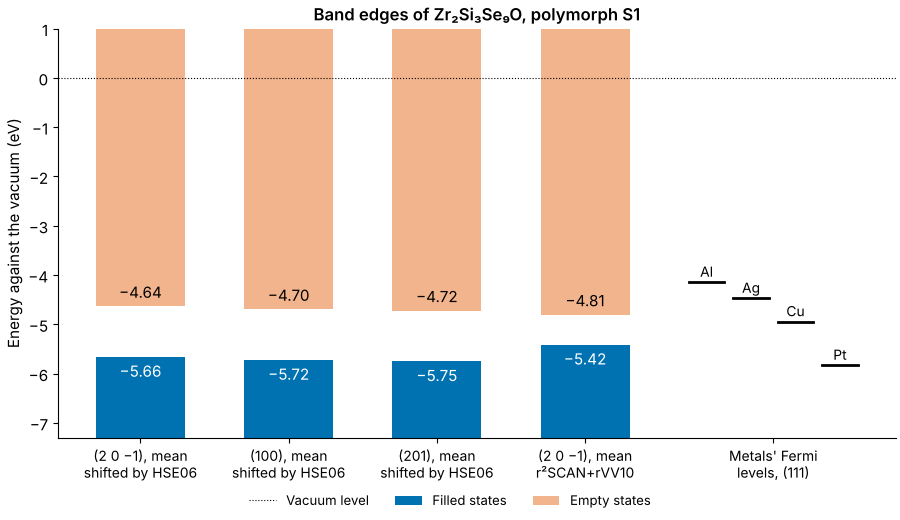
The band edges against the vacuum, face by face, beside the Fermi levels of metals as calculated in r²SCAN+rVV10. A mean is that of a slab's two unlike sides.

In r²SCAN+rVV10 the (2 0 −1) slab has no state as much as 0.15 eV inside the crystal's gap, on its k-mesh.

By the Schottky–Mott rule a metal of work function Φ has a barrier of Φ less the affinity for electrons, and of the ionisation energy less Φ for holes. A negative barrier means that carriers spill in. Real interfaces have states of their own, which draw the barriers toward a common value. The metals' work functions come from (111) slabs, calculated in r²SCAN+rVV10 by the same method. For each, the Fermi level and the planar average were:

```
Al, 9 layers, 20×20×1 mesh

 E-fermi :   4.0038     XC(G=0):  -7.6679     alpha+bet : -9.9940

−14.64 8.146; −13.14 8.146; −11.64 8.032; −10.14 3.371; −8.64 −3.695; −7.14 −11.490; −5.64 3.044; −4.14 −6.661; −2.64 −9.401; −1.14 3.188; 0.36 −9.142; 1.86 −6.858; 3.36 3.047; 4.86 −11.383; 6.36 −4.547; 7.86 2.814; 9.36 −13.411; 10.86 7.278; 12.36 8.130; 13.86 8.147; 15.36 8.145
```

So Al has 8.146 − (4.004) = 4.14 eV.

```
Ag, 9 layers, 20×20×1 mesh

 E-fermi :   3.0705     XC(G=0):  -8.9833     alpha+bet : -6.3007

−15.12 7.538; −13.62 7.537; −12.12 7.489; −10.62 5.384; −9.12 −10.134; −7.62 −4.396; −6.12 2.654; −4.62 −13.264; −3.12 0.235; −1.62 −0.237; −0.12 −13.071; 1.38 2.918; 2.88 −5.026; 4.38 −9.917; 5.88 3.656; 7.38 −9.875; 8.88 −4.741; 10.38 3.585; 11.88 7.450; 13.38 7.536; 14.88 7.538
```

So Ag has 7.538 − (3.070) = 4.47 eV.

```
Cu, 10 layers, 22×22×1 mesh

 E-fermi :   1.7365     XC(G=0):  -9.4817     alpha+bet : -7.3724

−14.81 6.679; −13.31 6.674; −11.81 6.627; −10.31 4.255; −8.81 −5.879; −7.31 −8.695; −5.81 −1.137; −4.31 0.255; −2.81 −7.567; −1.31 −7.301; 0.19 0.661; 1.69 −1.623; 3.19 −9.003; 4.69 −5.147; 6.19 1.355; 7.69 −3.765; 9.19 −9.046; 10.69 5.743; 12.19 6.656; 13.69 6.675; 15.19 6.680
```

So Cu has 6.679 − (1.736) = 4.94 eV.

```
Pt, 9 layers, 20×20×1 mesh

 E-fermi :   4.3449     XC(G=0): -10.1580     alpha+bet : -9.2344

−14.69 10.172; −13.19 10.170; −11.69 10.127; −10.19 6.765; −8.69 −10.223; −7.19 −10.721; −5.69 3.965; −4.19 −12.144; −2.69 −10.215; −1.19 3.995; 0.31 −12.902; 1.81 −9.117; 3.31 3.831; 4.81 −13.684; 6.31 −8.427; 7.81 4.113; 9.31 −14.334; 10.81 9.616; 12.31 10.164; 13.81 10.171; 15.31 10.172
```

So Pt has 10.172 − (4.345) = 5.83 eV.

The barriers are those on (2 0 −1), as the mean of its two sides, in the HSE06-shifted levels, whose ionisation energy is 5.66 eV and affinity 4.64 eV. Another face's differ as its edges do.

| Metal | Φ on (111) (eV) | Barrier for electrons (eV) | Barrier for holes (eV) |
| --- | --- | --- | --- |
| Al | 4.14 | −0.49 | 1.52 |
| Ag | 4.47 | −0.17 | 1.19 |
| Cu | 4.94 | 0.31 | 0.72 |
| Pt | 5.83 | 1.19 | −0.16 |

### Wall times

VASP, r²SCAN+rVV10: the crystal of 45 atoms on a 7×2×1 mesh took 14 minutes on a machine with 16 CPU cores. VASP, HSE06 and r²SCAN+rVV10 together: the crystal of 45 atoms on a 5×1×1 mesh took 41 minutes on a machine with 60 CPU cores. VASP, HSE06 and r²SCAN+rVV10 together: the thin slab of 45 atoms on a 4×1×1 mesh took 129 minutes on half of a machine with 60 CPU cores.

### Result

On (2 0 −1), the lowest of the faces that give band edges in DFT, the ionisation energy is 5.66 ± 0.03 eV and the electron affinity 4.64 ± 0.03 eV in the HSE06-shifted levels, with a gap of 1.03 eV. These are the means of its two unlike sides. The error in eV is 0.024 for the inner cores' scatter, 0.002 for the field inside, 0.002 for the last step of the relaxation, 0.000 for the mesh and 0.009 for the hybrid's shift, which combine as √(0.024² + 0.002² + 0.002² + 0.000² + 0.009²) = 0.026, and leaves out the functional's own. In r²SCAN+rVV10 they are 5.42 and 4.81 eV, which shows how much the functional matters. In the HSE06-shifted levels they are 5.72 and 4.70 eV on (100) and 5.75 and 4.72 eV on (201).

By the Schottky–Mott rule, which ignores the interface's own states, the barrier for electrons from Al is none, and that for holes from Pt is none. Water's redox levels weren't simulated, so nothing is claimed about splitting it.

### Limits

The faces are clean and in vacuum. Water, adsorbates or another termination add dipoles, which would move these levels. Spin–orbit coupling is left out, and would move an edge that lies on a heavy element.

## Adsorption of small molecules on Zr₂Si₃Se₉O, polymorph S1

### Set-up

The slabs are cut from polymorph S1, as DFT relaxed it. Its indices are those of the surface energies.

The adsorption energy is E = E_both − E_slab − E_molecule, which is negative where the molecule binds. It bears on how the crystal takes to air, and on its use as a sensor or a catalyst.

The face is (100), on its best cut. It is the upper side of the (100) slab, whose other side differs and isn't searched. It is in a slab of 90 atoms whose surface cell is 7.17 by 21.73 Å at 90.0°, with one molecule in it. The sites are searched in PET-MAD, an open machine-learned potential trained on r²SCAN, with the D3 dispersion correction added. In each try the molecule is turned at random, lowered at a random place until it touches, and relaxed together with 12 of the slab's atoms. Those over 4 Å under the top are held. Water is also started split, as OH and H. A molecule counts as split if its own bonds have changed. After each try the molecule is taken away and the face relaxed again. If that lies over 0.05 eV under the clean face, the molecule has also set off a change of the face, and E_slab is the changed face's energy. A try doesn't count if it gains over 6 eV, if it only swaps an H with the slab, or if the molecule or a piece of it ends over 4.5 Å from the slab.

### The search

PET-MAD returned −551.9868 eV for the clean slab, and the following for the molecules alone.

| Molecule | Energy (eV) | Bonds (Å) |
| --- | --- | --- |
| H₂O | −15.3019 | O–H 0.96, O–H 0.96 |
| CO₂ | −24.7570 | C–O 1.16, C–O 1.16 |
| CO | −16.0395 | O–C 1.13 |
| NH₃ | −20.7768 | N–H 1.01, N–H 1.01, N–H 1.01 |

#### H₂O

The contacts are the shortest distance from each of the molecule's elements to the slab, and name the molecule's atom first. The height is its mean above the face's outermost atom.

| Started | Ended | Energy (eV) | E_slab (eV) | Adsorption energy (eV) | Its bonds (Å) | Closest contacts (Å) | Height (Å) | Face's largest move (Å) | Counts |
| --- | --- | --- | --- | --- | --- | --- | --- | --- | --- |
| whole | whole | −567.6096 | −551.9868 | −0.321 | O–H 0.96, O–H 0.96 | H–Se 2.70, O–Se 3.29 | −2.80 | 0.05 | yes |
| split | whole | −567.6006 | −551.9868 | −0.312 | O–H 0.96, O–H 0.96 | H–Se 2.73, O–Se 3.33 | −2.73 | 0.02 | yes |
| whole | whole | −567.5973 | −551.9868 | −0.309 | O–H 0.96, O–H 0.96 | H–Se 2.94, O–Se 3.27 | −2.77 | 0.02 | yes |
| split | whole | −567.5968 | −551.9868 | −0.308 | O–H 0.96, O–H 0.96 | H–Se 2.96, O–Se 3.31 | −2.78 | 0.03 | yes |
| whole | whole | −567.5938 | −551.9868 | −0.305 | O–H 0.96, O–H 0.96 | H–Se 2.92, O–Se 3.24 | −2.85 | 0.02 | yes |
| whole | whole | −567.5884 | −551.9868 | −0.300 | O–H 0.96, O–H 0.96 | H–Se 2.84, O–Se 3.22 | −2.95 | 0.04 | yes |
| whole | whole | −567.5472 | −551.9868 | −0.258 | O–H 0.96, O–H 0.96 | H–Se 2.76, O–Se 3.66 | −1.51 | 0.05 | yes |
| split | whole | −567.5312 | −551.9868 | −0.243 | O–H 0.96, O–H 0.96 | H–Se 2.96, O–Se 3.44 | −2.90 | 0.07 | yes |
| whole | whole | −567.5309 | −551.9868 | −0.242 | O–H 0.96, O–H 0.96 | H–Se 2.91, O–Se 3.50 | −2.90 | 0.06 | yes |
| split | whole | −567.5305 | −551.9868 | −0.242 | O–H 0.96, O–H 0.96 | H–Se 2.99, O–Se 3.43 | −2.89 | 0.04 | yes |
| split | whole | −567.5284 | −551.9868 | −0.240 | O–H 0.96, O–H 0.96 | H–Se 2.95, O–Se 3.39 | −2.89 | 0.05 | yes |
| whole | whole | −567.5184 | −551.9868 | −0.230 | O–H 0.96, O–H 0.96 | H–Se 2.64, O–Se 3.57 | −2.62 | 0.07 | yes |
| whole | whole | −567.5004 | −551.9868 | −0.212 | O–H 0.96, O–H 0.96 | H–Se 2.72, O–Se 3.55 | −2.37 | 0.04 | yes |
| whole | whole | −567.4989 | −551.9868 | −0.210 | O–H 0.96, O–H 0.96 | H–Se 2.50, O–Se 3.46 | −1.68 | 0.03 | yes |
| split | whole | −567.4826 | −551.9868 | −0.194 | O–H 0.96, O–H 0.96 | H–Se 2.63, O–Se 3.58 | −2.19 | 0.05 | yes, though still falling |
| whole | whole | −567.4339 | −551.9868 | −0.145 | O–H 0.96, O–H 0.96 | H–Se 2.90, O–Se 3.78 | 2.67 | 0.04 | yes |
| whole | whole | −567.4326 | −551.9868 | −0.144 | O–H 0.96, O–H 0.96 | H–Se 2.81, O–Se 3.63 | −1.88 | 0.05 | yes |
| whole | whole | −567.4305 | −551.9868 | −0.142 | O–H 0.96, O–H 0.96 | H–Se 3.23, O–Se 3.77 | 2.68 | 0.04 | yes |
| split | whole | −567.3871 | −551.9868 | −0.098 | O–H 0.96, O–H 0.96 | H–Se 3.01, O–Se 3.68 | −1.66 | 0.05 | yes |
| whole | whole | −567.3869 | −551.9868 | −0.098 | O–H 0.96, O–H 0.96 | H–Se 3.04, O–Se 3.74 | −1.42 | 0.03 | yes |
| whole | whole | −567.3758 | −551.9868 | −0.087 | O–H 0.96, O–H 0.96 | H–Se 3.27, O–Se 3.79 | −1.40 | 0.04 | yes |
| split | split | −566.6516 | −551.9868 | 0.637 | O–H 0.97 | H–Se 1.46, O–Si 1.64 | −0.18 | 2.07 | yes |
| split | split | −566.2694 | −551.9868 | 1.019 | O–H 0.97 | H–Se 1.46, O–Si 1.64 | −1.61 | 1.61 | yes |
| split | split | −565.4000 | −551.9868 | 1.889 | O–H 0.96 | H–Se 1.46, O–Zr 2.28 | −3.50 | 0.05 | yes |
| split | split | −564.5803 | −551.9868 | 2.708 | O–H 0.97 | H–Se 1.47, O–Se 1.88 | −2.73 | 0.06 | yes |
| split | split | −564.2168 | −551.9868 | 3.072 | H–H 0.74 | O–Se 1.68, H–Se 3.17 | −2.86 | 0.12 | yes |
| split | split | −564.1011 | −551.9868 | 3.188 | H–H 0.74 | O–Se 1.68, H–Se 3.08 | −2.63 | 0.03 | yes |
| split | split | −560.9296 | −551.9868 | 6.359 | O–H 0.99 | H–Se 2.47, O–Se 3.18 | −3.43 | 0.09 | yes, though still falling |

#### CO₂

| Started | Ended | Energy (eV) | E_slab (eV) | Adsorption energy (eV) | Its bonds (Å) | Closest contacts (Å) | Height (Å) | Face's largest move (Å) | Counts |
| --- | --- | --- | --- | --- | --- | --- | --- | --- | --- |
| whole | whole | −577.1776 | −551.9868 | −0.434 | C–O 1.16, C–O 1.16 | C–Se 3.49, O–Se 3.59 | −2.37 | 0.03 | yes |
| whole | whole | −577.1701 | −551.9868 | −0.426 | C–O 1.16, C–O 1.16 | O–Se 3.45, C–Se 3.53 | −2.02 | 0.05 | yes |
| whole | whole | −577.1632 | −551.9868 | −0.419 | C–O 1.16, C–O 1.16 | C–Se 3.39, O–Se 3.57 | −1.64 | 0.04 | yes |
| whole | whole | −577.1586 | −551.9868 | −0.415 | C–O 1.16, C–O 1.16 | O–Se 3.49, C–Se 3.61 | −2.45 | 0.05 | yes |
| whole | whole | −577.1466 | −551.9868 | −0.403 | C–O 1.16, C–O 1.16 | C–Se 3.53, O–Se 3.58 | −1.94 | 0.06 | yes |
| whole | whole | −577.1377 | −551.9868 | −0.394 | C–O 1.16, C–O 1.16 | O–Se 3.51, C–Se 3.84 | −1.10 | 0.04 | yes |
| whole | whole | −577.1192 | −551.9868 | −0.375 | C–O 1.16, C–O 1.16 | C–Se 3.59, O–Se 3.63 | −1.99 | 0.04 | yes |
| whole | whole | −577.1171 | −551.9868 | −0.373 | C–O 1.16, C–O 1.16 | C–Se 3.47, O–Se 3.55 | −2.13 | 0.03 | yes |
| whole | whole | −577.0824 | −551.9868 | −0.339 | C–O 1.16, C–O 1.16 | C–Se 3.54, O–Se 3.57 | −1.87 | 0.04 | yes |
| whole | whole | −577.0474 | −551.9868 | −0.304 | C–O 1.16, C–O 1.16 | O–O 3.59, C–Se 3.88 | −0.51 | 0.04 | yes |
| whole | whole | −577.0322 | −551.9868 | −0.288 | C–O 1.16, C–O 1.16 | O–Se 3.66, C–Se 3.89 | 3.42 | 0.05 | yes |
| whole | whole | −577.0320 | −551.9868 | −0.288 | C–O 1.16, C–O 1.16 | O–Se 3.69, C–Se 3.75 | 3.11 | 0.03 | yes |
| whole | whole | −577.0291 | −551.9868 | −0.285 | C–O 1.16, C–O 1.16 | O–Se 4.17, C–Se 4.97 | −0.15 | 0.03 | yes |
| whole | whole | −577.0138 | −551.9868 | −0.270 | C–O 1.16, C–O 1.16 | C–Se 3.60, O–Se 3.69 | −1.06 | 0.01 | yes |

#### CO

| Started | Ended | Energy (eV) | E_slab (eV) | Adsorption energy (eV) | Its bonds (Å) | Closest contacts (Å) | Height (Å) | Face's largest move (Å) | Counts |
| --- | --- | --- | --- | --- | --- | --- | --- | --- | --- |
| whole | whole | −568.2468 | −551.9868 | −0.221 | O–C 1.13 | O–Se 3.63, C–Se 3.64 | −2.37 | 0.03 | yes |
| whole | whole | −568.2372 | −551.9868 | −0.211 | O–C 1.13 | C–Se 3.71, O–Se 3.71 | −2.39 | 0.05 | yes |
| whole | whole | −568.2342 | −551.9868 | −0.208 | O–C 1.13 | C–Se 3.52, O–Se 3.86 | −1.56 | 0.05 | yes |
| whole | whole | −568.2321 | −551.9868 | −0.206 | O–C 1.13 | C–Se 3.63, O–Se 3.76 | −2.08 | 0.05 | yes |
| whole | whole | −568.2291 | −551.9868 | −0.203 | O–C 1.13 | C–Se 3.71, O–Se 3.86 | −1.86 | 0.02 | yes |
| whole | whole | −568.2151 | −551.9868 | −0.189 | O–C 1.13 | C–Se 3.52, O–Se 3.63 | −1.50 | 0.02 | yes |
| whole | whole | −568.1799 | −551.9868 | −0.154 | O–C 1.13 | C–Se 3.74, O–Se 3.92 | −1.79 | 0.05 | yes |
| whole | whole | −568.1724 | −551.9868 | −0.146 | O–C 1.12 | C–Se 3.64, O–Se 3.71 | −2.03 | 0.04 | yes |
| whole | whole | −568.1621 | −551.9868 | −0.136 | O–C 1.12 | O–Se 4.52, C–Se 5.10 | −0.10 | 0.05 | no: it left the face |
| whole | whole | −568.1592 | −551.9868 | −0.133 | O–C 1.13 | C–Se 3.60, O–Se 3.77 | −0.91 | 0.03 | yes |
| whole | whole | −568.1261 | −551.9868 | −0.100 | O–C 1.13 | O–Se 4.01, C–Se 4.09 | 3.34 | 0.05 | yes |
| whole | whole | −568.1254 | −551.9868 | −0.099 | O–C 1.13 | O–Se 3.75, C–Se 3.83 | −0.94 | 0.04 | yes |
| whole | whole | −568.1237 | −551.9868 | −0.098 | O–C 1.13 | O–Se 3.97, C–Se 4.14 | 3.28 | 0.04 | yes |
| whole | whole | −568.1165 | −551.9868 | −0.090 | O–C 1.13 | C–Se 3.99, O–Se 4.24 | −1.19 | 0.02 | yes |

#### NH₃

| Started | Ended | Energy (eV) | E_slab (eV) | Adsorption energy (eV) | Its bonds (Å) | Closest contacts (Å) | Height (Å) | Face's largest move (Å) | Counts |
| --- | --- | --- | --- | --- | --- | --- | --- | --- | --- |
| whole | whole | −573.1156 | −551.9868 | −0.352 | N–H 1.01, N–H 1.01, N–H 1.01 | H–Se 2.82, N–Se 3.20 | −2.86 | 0.04 | yes |
| whole | whole | −573.0199 | −551.9868 | −0.256 | N–H 1.01, N–H 1.01, N–H 1.01 | H–Se 3.03, N–Se 3.36 | −2.52 | 0.06 | yes |
| whole | whole | −573.0069 | −551.9868 | −0.243 | N–H 1.01, N–H 1.01, N–H 1.01 | H–Se 3.19, N–Se 3.44 | −2.58 | 0.06 | yes |
| whole | whole | −572.9707 | −551.9868 | −0.207 | N–H 1.01, N–H 1.01, N–H 1.01 | H–Se 3.13, N–Se 3.42 | −1.80 | 0.04 | yes |
| whole | whole | −572.9697 | −551.9868 | −0.206 | N–H 1.01, N–H 1.01, N–H 1.01 | H–Se 2.91, N–Se 3.68 | −1.23 | 0.06 | yes |
| whole | whole | −572.9614 | −551.9868 | −0.198 | N–H 1.01, N–H 1.01, N–H 1.01 | H–Se 2.61, N–Se 3.60 | −1.42 | 0.05 | yes |
| whole | whole | −572.9520 | −551.9868 | −0.188 | N–H 1.01, N–H 1.01, N–H 1.01 | H–Se 2.81, N–Se 3.71 | −1.91 | 0.07 | yes |
| whole | whole | −572.9203 | −551.9868 | −0.157 | N–H 1.01, N–H 1.01, N–H 1.01 | H–Se 3.01, N–Se 3.78 | −1.78 | 0.05 | yes |
| whole | whole | −572.8991 | −551.9868 | −0.135 | N–H 1.01, N–H 1.01, N–H 1.01 | H–Se 3.37, N–Se 3.97 | −1.55 | 0.06 | yes |
| whole | whole | −572.8841 | −551.9868 | −0.121 | N–H 1.01, N–H 1.01, N–H 1.01 | H–Se 3.06, N–Se 3.49 | 2.87 | 0.05 | yes |
| whole | whole | −572.8812 | −551.9868 | −0.118 | N–H 1.01, N–H 1.01, N–H 1.01 | H–Se 3.10, N–Se 3.81 | −1.35 | 0.04 | yes |
| whole | whole | −572.8746 | −551.9868 | −0.111 | N–H 1.01, N–H 1.01, N–H 1.01 | H–Se 3.33, N–Se 3.68 | 3.08 | 0.05 | yes |
| whole | whole | −572.8730 | −551.9868 | −0.109 | N–H 1.01, N–H 1.01, N–H 1.01 | H–Se 3.38, N–Se 4.05 | −0.92 | 0.05 | yes |
| whole | whole | −572.8529 | −551.9868 | −0.089 | N–H 1.01, N–H 1.01, N–H 1.01 | H–Se 3.44, N–Se 3.84 | −1.17 | 0.04 | yes |

For the most strongly bound try, CO₂, E = −577.1776 − (−551.9868) − (−24.7570) = −0.434 eV. The whole search took 7 minutes on a machine with 60 CPU cores.

### The check in DFT

These lowest tries are run as they are in r²SCAN+rVV10, with a dipole correction, a 600 eV cutoff and a 3×1×1 mesh. Forces remain, since DFT relaxes nothing here and the held atoms never moved. For the clean slab VASP printed:

```
       N       E                     dE             d eps       ncg     rms          rms(c)
DAV:   1    -0.134823661213E+04   -0.13482E+04   -0.25639E+01  1704   0.969E+00    0.816E+00
DAV:   2    -0.134743592775E+04    0.80068E+00   -0.17898E+00  2120   0.452E+00    0.518E+00
DAV:   3    -0.134745386525E+04   -0.17937E-01   -0.12901E+00  2064   0.202E+00    0.165E+00
DAV:   4    -0.134743397174E+04    0.19894E-01   -0.17324E-01  2168   0.112E+00    0.360E-01
DAV:   5    -0.134743478640E+04   -0.81466E-03   -0.24295E-02  1936   0.313E-01    0.174E-01
DAV:   6    -0.134743529765E+04   -0.51125E-03   -0.42726E-03  2208   0.170E-01    0.522E-02
DAV:   7    -0.134743543344E+04   -0.13579E-03   -0.75188E-04  1720   0.550E-02    0.386E-02
DAV:   8    -0.134743565831E+04   -0.22487E-03   -0.12935E-04  1248   0.435E-02    0.158E-02
DAV:   9    -0.134743595309E+04   -0.29478E-03   -0.17407E-04  1360   0.320E-02    0.961E-03
DAV:  10    -0.134743610127E+04   -0.14818E-03   -0.43104E-05  1072   0.286E-02    0.453E-03
DAV:  11    -0.134743631495E+04   -0.21367E-03   -0.77975E-05  1296   0.219E-02    0.370E-03
DAV:  12    -0.134743638378E+04   -0.68835E-04   -0.24777E-05  1032   0.201E-02
   1 F= -.13474364E+04 E0= -.13474364E+04  d E =-.292071E-29

  FREE ENERGIE OF THE ION-ELECTRON SYSTEM (eV)
  ---------------------------------------------------
  free  energy   TOTEN  =     -1347.43638378 eV

  energy  without entropy=    -1347.43638378  energy(sigma->0) =    -1347.43638378

 dipolmoment           0.000000      0.000000      0.073462 electrons x Angstroem
```

With CO₂:

```
       N       E                     dE             d eps       ncg     rms          rms(c)
DAV:   1    -0.137361370672E+04   -0.13736E+04   -0.26227E+01  1768   0.101E+01    0.821E+00
DAV:   2    -0.137280891495E+04    0.80479E+00   -0.18198E+00  2184   0.442E+00    0.519E+00
DAV:   3    -0.137282567893E+04   -0.16764E-01   -0.13018E+00  2112   0.202E+00    0.166E+00
DAV:   4    -0.137280570332E+04    0.19976E-01   -0.17093E-01  2216   0.111E+00    0.357E-01
DAV:   5    -0.137280672138E+04   -0.10181E-02   -0.24285E-02  2008   0.310E-01    0.182E-01
DAV:   6    -0.137280699293E+04   -0.27155E-03   -0.34738E-03  2288   0.149E-01    0.514E-02
DAV:   7    -0.137280724127E+04   -0.24834E-03   -0.67391E-04  1816   0.515E-02    0.379E-02
DAV:   8    -0.137280746868E+04   -0.22741E-03   -0.15005E-04  1320   0.458E-02    0.130E-02
DAV:   9    -0.137280767386E+04   -0.20518E-03   -0.91769E-05  1176   0.296E-02    0.699E-03
DAV:  10    -0.137280781958E+04   -0.14572E-03   -0.50480E-05  1168   0.252E-02    0.462E-03
DAV:  11    -0.137280796349E+04   -0.14390E-03   -0.71414E-05  1216   0.248E-02    0.518E-03
DAV:  12    -0.137280805215E+04   -0.88669E-04   -0.41412E-05  1120   0.222E-02
   1 F= -.13728081E+04 E0= -.13728081E+04  d E =-.200185E-21

  FREE ENERGIE OF THE ION-ELECTRON SYSTEM (eV)
  ---------------------------------------------------
  free  energy   TOTEN  =     -1372.80805215 eV

  energy  without entropy=    -1372.80805215  energy(sigma->0) =    -1372.80805215

 dipolmoment           0.000000      0.000000      0.053976 electrons x Angstroem

 POSITION                                       TOTAL-FORCE (eV/Angst)
 -----------------------------------------------------------------------------------
      6.22690      5.03373     22.57795        -0.037041      0.001118     -0.001705
      0.00000      5.61975     10.41259        -0.000178      0.020415      0.044898
      0.00000     21.41508     17.59971        -0.000384     -0.013777     -0.060243
      0.00080     13.72293     22.70394        -0.000509     -0.005379     -0.056726
      3.58293      5.61975     10.41259        -0.000097      0.020430      0.044800
      3.58293     21.41508     17.59971         0.000110     -0.014431     -0.059600
      3.58119     13.72233     22.70354         0.002874     -0.007816     -0.054495
      0.13259      5.42533     22.36026         0.096174      0.017039     -0.027372
      5.15741      4.63878     22.79298        -0.069111      0.000409      0.001279
      0.00000      5.04732      8.88650        -0.000142      0.055431     -0.110416
      1.79147     17.07082     10.19389        -0.000169      0.018303     -0.010692
      0.00000      5.32552     12.01246         0.000140     -0.035408     -0.019684
      1.79146     11.59149     14.35690         0.000091      0.013983     -0.019445
      0.00000     21.29458     15.97344        -0.000370      0.007239      0.040211
      1.79147      5.15915     16.92017         0.006904     -0.004716      0.043304
      0.00000     20.67694     19.04818         0.001524      0.052381      0.039160
      7.16533     14.46704     21.25647         0.012347     -0.046263      0.029894
      0.00003     12.30778     23.51439         0.002051     -0.036207      0.028522
      3.58293      5.04732      8.88650        -0.000119      0.055447     -0.110481
      5.37440     17.07082     10.19389        -0.000193      0.018308     -0.010667
      3.58293      5.32552     12.01246        -0.000344     -0.035499     -0.019699
      5.37439     11.59149     14.35690        -0.000242      0.014451     -0.019920
      3.58293     21.29458     15.97344         0.000167      0.007322      0.040313
      5.37440      5.15915     16.92017         0.009505     -0.021962     -0.020329
      3.58293     20.67694     19.04818        -0.001966      0.055645      0.037952
      3.58229     14.46504     21.25558         0.003423     -0.032240      0.039999
      3.58256     12.30707     23.51331         0.004177     -0.041489      0.039256
      1.79146      5.89349      7.71450        -0.000059     -0.074207      0.123941
      1.79146     18.19646      8.20915        -0.000140     -0.003338      0.015033
      1.79146     21.62162      8.58698        -0.000130      0.001027     -0.036401
      0.00000      2.77802      8.78027        -0.000131      0.031174     -0.047023
      0.00000     15.63264     10.47620        -0.000052      0.006379     -0.022672
      1.79147     18.91049     11.50402        -0.000107     -0.010273      0.028120
      0.00000      0.03225     11.61173        -0.000156     -0.008627      0.016549
      0.00000      3.07404     12.36954        -0.000106      0.034979      0.020411
      1.79147     13.29043     12.83631        -0.000149     -0.020883     -0.003169
      1.79147      6.31768     13.05058        -0.000125      0.067501     -0.079594
      0.00000     10.14465     14.16114        -0.000468     -0.008772      0.009920
      1.79146     16.42919     14.22719        -0.000184      0.005677      0.015450
      1.79147      0.71184     15.10999        -0.000106     -0.013638     -0.010011
      0.00000     19.15420     15.21455        -0.000074     -0.059737      0.009880
      0.00000      4.04822     15.98355        -0.008596      0.004351     -0.021664
      1.79146     12.93745     16.17811        -0.000193      0.002116      0.001568
      1.79146      7.42013     16.69751        -0.001663     -0.005530     -0.008760
      0.00000     15.70812     17.14518        -0.000180     -0.000110      0.009684
      0.00000     10.00292     18.23792        -0.009161     -0.005969      0.064248
      0.00000     18.41980     18.76256        -0.000528      0.059943      0.003562
      1.79146      5.11334     19.19391        -0.002252     -0.027484     -0.053764
      0.00000     12.94698     19.56546        -0.004744     -0.063384     -0.062116
      1.79146     21.36148     20.31520        -0.001380     -0.041826     -0.068160
      1.79147      8.13742     20.63222         0.014736      0.007929     -0.077520
      1.79306     15.88458     21.06042        -0.019382      0.041561      0.011347
      7.16456     10.48570     22.15942         0.005832      0.022872      0.053633
      1.79199     12.20531     24.94970        -0.001274      0.038551     -0.025613
      5.37440      5.89349      7.71450        -0.000131     -0.074153      0.123938
      5.37440     18.19646      8.20915        -0.000118     -0.003354      0.015005
      5.37440     21.62162      8.58698        -0.000104      0.000978     -0.036360
      3.58293      2.77802      8.78027        -0.000121      0.031200     -0.047039
      3.58293     15.63264     10.47620        -0.000126      0.006399     -0.022609
      5.37440     18.91049     11.50402        -0.000112     -0.010275      0.028118
      3.58293      0.03225     11.61173        -0.000116     -0.008598      0.016453
      3.58293      3.07404     12.36954        -0.000205      0.034989      0.020318
      5.37440     13.29043     12.83631        -0.000101     -0.020534     -0.003277
      5.37440      6.31768     13.05058        -0.000085      0.067820     -0.080338
      3.58293     10.14465     14.16114         0.000102     -0.008734      0.009835
      5.37439     16.42919     14.22719        -0.000114      0.005686      0.015404
      5.37440      0.71184     15.10999        -0.000116     -0.013755     -0.009709
      3.58293     19.15420     15.21455        -0.000182     -0.059782      0.009846
      3.58293      4.04822     15.98355         0.012723      0.005703     -0.021353
      5.37439     12.93745     16.17811        -0.000128      0.002382      0.001257
      5.37439      7.42013     16.69751        -0.002409     -0.024553      0.008170
      3.58293     15.70812     17.14518        -0.000084      0.000101      0.009848
      3.58293     10.00292     18.23792         0.005681     -0.000742      0.060165
      3.58293     18.41980     18.76256         0.000400      0.061175      0.004249
      5.37440      5.11334     19.19391        -0.014474     -0.044133     -0.061200
      3.58293     12.94698     19.56546         0.003208     -0.075317     -0.075745
      5.37439     21.36148     20.31520         0.001368     -0.040402     -0.066513
      5.37440      8.13742     20.63222        -0.009660     -0.023969     -0.028338
      5.37328     15.88383     21.06207         0.005630      0.050466      0.011865
      3.58025     10.48447     22.15909         0.007338      0.025053      0.047830
      5.37462     12.20609     24.94974        -0.006120      0.045215     -0.030565
      0.00000     19.91700      9.54494        -0.000134      0.015074      0.059095
      1.79146      1.76744     10.68467        -0.000033     -0.067504     -0.033134
      0.00000     14.51947     14.63248        -0.000429     -0.024286     -0.014429
      1.79146     17.63535     16.76586        -0.000453     -0.001277     -0.054516
      0.00000      7.26398     18.88190         0.058610      0.165227      0.258417
      1.79146     10.86333     20.02901         0.005011     -0.098074     -0.011514
      3.58293     19.91700      9.54494        -0.000147      0.015075      0.059068
      5.37440      1.76744     10.68467        -0.000231     -0.067600     -0.032876
      3.58293     14.51947     14.63248         0.000211     -0.024388     -0.014566
      5.37439     17.63535     16.76586         0.000218     -0.001317     -0.054382
      3.58293      7.26398     18.88190        -0.061469      0.181887      0.253432
      5.37439     10.86333     20.02901        -0.000948     -0.064696     -0.008843
 -----------------------------------------------------------------------------------
    total drift:                                0.012132     -0.192922      0.299471
```

For CO₂ alone:

```
  FREE ENERGIE OF THE ION-ELECTRON SYSTEM (eV)
  ---------------------------------------------------
  free  energy   TOTEN  =       -25.19075556 eV

  energy  without entropy=      -25.19075556  energy(sigma->0) =      -25.19075556
```

So E = −1372.8081 − (−1347.4364) − (−25.1908) = −0.181 eV, against PET-MAD's −0.434. The largest force on the molecule's atoms is 0.10 eV/Å.

With NH₃:

```
       N       E                     dE             d eps       ncg     rms          rms(c)
DAV:   1    -0.136876843956E+04   -0.13688E+04   -0.25654E+01  1704   0.974E+00    0.813E+00
DAV:   2    -0.136796630713E+04    0.80213E+00   -0.17311E+00  2216   0.442E+00    0.519E+00
DAV:   3    -0.136797778945E+04   -0.11482E-01   -0.12262E+00  2080   0.194E+00    0.167E+00
DAV:   4    -0.136796066591E+04    0.17124E-01   -0.15834E-01  2200   0.106E+00    0.355E-01
DAV:   5    -0.136796128504E+04   -0.61913E-03   -0.23570E-02  1968   0.313E-01    0.175E-01
DAV:   6    -0.136796176952E+04   -0.48448E-03   -0.44461E-03  2208   0.166E-01    0.529E-02
DAV:   7    -0.136796192239E+04   -0.15287E-03   -0.73119E-04  1760   0.574E-02    0.365E-02
DAV:   8    -0.136796221252E+04   -0.29013E-03   -0.15852E-04  1360   0.473E-02    0.146E-02
DAV:   9    -0.136796251811E+04   -0.30559E-03   -0.15122E-04  1304   0.336E-02    0.728E-03
DAV:  10    -0.136796271035E+04   -0.19223E-03   -0.51834E-05  1136   0.255E-02    0.466E-03
DAV:  11    -0.136796297887E+04   -0.26852E-03   -0.11098E-04  1424   0.261E-02    0.446E-03
DAV:  12    -0.136796305519E+04   -0.76317E-04   -0.30112E-05  1072   0.220E-02
   1 F= -.13679631E+04 E0= -.13679631E+04  d E =-.416881E-38

  FREE ENERGIE OF THE ION-ELECTRON SYSTEM (eV)
  ---------------------------------------------------
  free  energy   TOTEN  =     -1367.96305519 eV

  energy  without entropy=    -1367.96305519  energy(sigma->0) =    -1367.96305519

 dipolmoment           0.000000      0.000000     -0.153904 electrons x Angstroem

 POSITION                                       TOTAL-FORCE (eV/Angst)
 -----------------------------------------------------------------------------------
      6.16987      5.67625     22.22157        -0.074141     -0.011630      0.016910
      0.34723      4.79169     21.90923         0.023510     -0.085811      0.039788
      0.47873      6.35548     22.38299         0.037487      0.050848      0.023395
      7.09946      5.71191     21.82211         0.024609     -0.002358     -0.165439
      0.00000      5.61975     10.41259         0.000118      0.017337      0.037846
      0.00000     21.41508     17.59971         0.000304     -0.018217     -0.002361
      7.16564     13.71688     22.70241        -0.004219      0.012834     -0.037476
      3.58293      5.61975     10.41259         0.000027      0.018368      0.038020
      3.58293     21.41508     17.59971        -0.000179     -0.018966     -0.002296
      3.58475     13.71965     22.70436        -0.006719      0.007201     -0.038078
      0.00000      5.04732      8.88650         0.000067      0.057600     -0.105957
      1.79147     17.07082     10.19389         0.000004      0.020822     -0.011765
      0.00000      5.32552     12.01246        -0.000010     -0.027521     -0.012497
      1.79146     11.59149     14.35690         0.000558      0.004817     -0.020491
      0.00000     21.29458     15.97344         0.000271      0.015816      0.004129
      1.79147      5.15915     16.92017         0.090907     -0.053873      0.060072
      0.00000     20.67694     19.04818        -0.001523      0.030653     -0.013098
      7.16482     14.46460     21.25634         0.005897     -0.071975      0.009725
      7.16358     12.30184     23.51122         0.019118     -0.054512      0.017376
      3.58293      5.04732      8.88650         0.000055      0.057271     -0.105597
      5.37440     17.07082     10.19389         0.000021      0.020808     -0.011772
      3.58293      5.32552     12.01246         0.000218     -0.031924     -0.010605
      5.37439     11.59149     14.35690        -0.000378      0.004640     -0.020334
      3.58293     21.29458     15.97344        -0.000036      0.016846      0.005303
      5.37440      5.15915     16.92017        -0.107265     -0.044757      0.084744
      3.58293     20.67694     19.04818         0.001647      0.033090     -0.014203
      3.58218     14.46480     21.25677         0.009053     -0.078363      0.016661
      3.58062     12.30416     23.51265         0.018885     -0.076952      0.006769
      1.79146      5.89349      7.71450         0.000084     -0.074941      0.124160
      1.79146     18.19646      8.20915         0.000063     -0.005155      0.017130
      1.79146     21.62162      8.58698         0.000069     -0.002282     -0.036119
      0.00000      2.77802      8.78027         0.000049      0.029750     -0.046498
      0.00000     15.63264     10.47620         0.000096      0.004868     -0.020949
      1.79147     18.91049     11.50402         0.000081     -0.011879      0.028827
      0.00000      0.03225     11.61173         0.000081     -0.012872      0.017745
      0.00000      3.07404     12.36954         0.000095      0.030997      0.019038
      1.79147     13.29043     12.83631         0.000123     -0.015027     -0.002577
      1.79147      6.31768     13.05058        -0.001081      0.064187     -0.081054
      0.00000     10.14465     14.16114         0.000098     -0.004361      0.012333
      1.79146     16.42919     14.22719         0.000039      0.012057      0.021557
      1.79147      0.71184     15.10999        -0.000290     -0.019079     -0.001546
      0.00000     19.15420     15.21455         0.000002     -0.064389      0.016900
      0.00000      4.04822     15.98355         0.002204      0.008124     -0.012078
      1.79146     12.93745     16.17811        -0.000289      0.008279      0.003620
      1.79146      7.42013     16.69751        -0.018672     -0.008569      0.018642
      0.00000     15.70812     17.14518         0.000040      0.010225      0.018611
      0.00000     10.00292     18.23792         0.001178      0.016592      0.098046
      0.00000     18.41980     18.76256         0.000431      0.076114      0.024783
      1.79146      5.11334     19.19391         0.049981     -0.023286     -0.261865
      0.00000     12.94698     19.56546         0.000462     -0.053717     -0.046761
      1.79146     21.36148     20.31520        -0.001167     -0.032916     -0.053967
      1.79147      8.13742     20.63222         0.218068      0.285115     -0.112174
      1.79143     15.88154     21.06445        -0.009339      0.078740      0.018849
      7.16520     10.47958     22.15858         0.000817      0.024437      0.066788
      1.78939     12.19899     24.94832        -0.002256      0.053435     -0.033582
      5.37440      5.89349      7.71450         0.000061     -0.074922      0.124154
      5.37440     18.19646      8.20915         0.000076     -0.005143      0.017132
      5.37440     21.62162      8.58698         0.000079     -0.002287     -0.036106
      3.58293      2.77802      8.78027         0.000064      0.029526     -0.047684
      3.58293     15.63264     10.47620         0.000104      0.004923     -0.020938
      5.37440     18.91049     11.50402         0.000082     -0.011871      0.028832
      3.58293      0.03225     11.61173         0.000057     -0.012779      0.017139
      3.58293      3.07404     12.36954         0.000136      0.028264      0.015343
      5.37440     13.29043     12.83631         0.000044     -0.015151     -0.002498
      5.37440      6.31768     13.05058         0.001090      0.064024     -0.080790
      3.58293     10.14465     14.16114        -0.000080     -0.004215      0.011483
      5.37439     16.42919     14.22719         0.000045      0.012073      0.021601
      5.37440      0.71184     15.10999         0.000251     -0.019010     -0.001662
      3.58293     19.15420     15.21455         0.000086     -0.063809      0.016659
      3.58293      4.04822     15.98355        -0.007477     -0.003748     -0.097370
      5.37439     12.93745     16.17811         0.000267      0.008140      0.003784
      5.37439      7.42013     16.69751         0.022692     -0.003875      0.013540
      3.58293     15.70812     17.14518         0.000018      0.010479      0.018628
      3.58293     10.00292     18.23792        -0.005482      0.044820      0.049558
      3.58293     18.41980     18.76256        -0.000404      0.076617      0.025410
      5.37440      5.11334     19.19391        -0.042464     -0.033926     -0.299390
      3.58293     12.94698     19.56546        -0.002395     -0.053301     -0.055142
      5.37439     21.36148     20.31520         0.001096     -0.032993     -0.054555
      5.37440      8.13742     20.63222        -0.217571      0.305783     -0.108159
      5.37374     15.88208     21.06329         0.000389      0.080943      0.018737
      3.58174     10.48136     22.15785        -0.001472      0.051174      0.083229
      5.37522     12.19692     24.94775        -0.028909      0.049131     -0.037967
      0.00000     19.91700      9.54494         0.000057      0.020181      0.059010
      1.79146      1.76744     10.68467         0.002399     -0.058856     -0.030945
      0.00000     14.51947     14.63248         0.000204     -0.037508     -0.020620
      1.79146     17.63535     16.76586        -0.000195     -0.012921     -0.078391
      0.00000      7.26398     18.88190        -0.032110     -0.295059      0.787424
      1.79146     10.86333     20.02901         0.046035     -0.129567     -0.065661
      3.58293     19.91700      9.54494         0.000042      0.020310      0.059031
      5.37440      1.76744     10.68467        -0.002318     -0.058798     -0.030871
      3.58293     14.51947     14.63248        -0.000070     -0.037531     -0.020189
      5.37439     17.63535     16.76586         0.000412     -0.012875     -0.078443
      3.58293      7.26398     18.88190         0.037865      0.153657      0.275396
      5.37439     10.86333     20.02901        -0.051958     -0.146437     -0.065339
 -----------------------------------------------------------------------------------
    total drift:                               -0.005767     -0.186946      0.257425
```

For NH₃ alone:

```
  FREE ENERGIE OF THE ION-ELECTRON SYSTEM (eV)
  ---------------------------------------------------
  free  energy   TOTEN  =       -20.19720939 eV

  energy  without entropy=      -20.19720939  energy(sigma->0) =      -20.19720939
```

So E = −1367.9631 − (−1347.4364) − (−20.1972) = −0.329 eV, against PET-MAD's −0.352. The largest force on the molecule's atoms is 0.17 eV/Å.

With H₂O:

```
       N       E                     dE             d eps       ncg     rms          rms(c)
DAV:   1    -0.136357572941E+04   -0.13636E+04   -0.25866E+01  1720   0.983E+00    0.814E+00
DAV:   2    -0.136278594359E+04    0.78979E+00   -0.18325E+00  2184   0.449E+00    0.518E+00
DAV:   3    -0.136279874046E+04   -0.12797E-01   -0.12630E+00  2072   0.205E+00    0.167E+00
DAV:   4    -0.136278023606E+04    0.18504E-01   -0.16566E-01  2152   0.110E+00    0.366E-01
DAV:   5    -0.136278108947E+04   -0.85342E-03   -0.25432E-02  2080   0.328E-01    0.178E-01
DAV:   6    -0.136278149529E+04   -0.40581E-03   -0.39436E-03  2192   0.161E-01    0.512E-02
DAV:   7    -0.136278163349E+04   -0.13821E-03   -0.70159E-04  1760   0.573E-02    0.379E-02
DAV:   8    -0.136278185135E+04   -0.21786E-03   -0.11558E-04  1216   0.425E-02    0.149E-02
DAV:   9    -0.136278210975E+04   -0.25840E-03   -0.16790E-04  1336   0.311E-02    0.102E-02
DAV:  10    -0.136278221707E+04   -0.10732E-03   -0.38952E-05  1088   0.263E-02    0.535E-03
DAV:  11    -0.136278241126E+04   -0.19420E-03   -0.69042E-05  1232   0.221E-02    0.584E-03
DAV:  12    -0.136278247606E+04   -0.64798E-04   -0.29057E-05  1048   0.257E-02
   1 F= -.13627825E+04 E0= -.13627825E+04  d E =-.127247E-41

  FREE ENERGIE OF THE ION-ELECTRON SYSTEM (eV)
  ---------------------------------------------------
  free  energy   TOTEN  =     -1362.78247606 eV

  energy  without entropy=    -1362.78247606  energy(sigma->0) =    -1362.78247606

 dipolmoment           0.000000      0.000000      0.008626 electrons x Angstroem

 POSITION                                       TOTAL-FORCE (eV/Angst)
 -----------------------------------------------------------------------------------
      0.66471      6.00377     22.30644         0.040268      0.055520      0.027834
      6.32695      6.13952     22.17424        -0.016980      0.064052      0.027762
      0.00000      5.61975     10.41259        -0.000326      0.018927      0.045407
      0.00000     21.41508     17.59971        -0.000105     -0.023403     -0.069986
      0.00089     13.71294     22.70805        -0.005888      0.000496     -0.052254
      3.58293      5.61975     10.41259        -0.000278      0.019611      0.045248
      3.58293     21.41508     17.59971        -0.000442     -0.022533     -0.070697
      3.57966     13.71156     22.70943         0.014067      0.013691     -0.052963
      7.05346      5.53598     21.98657         0.018395     -0.081664     -0.095869
      0.00000      5.04732      8.88650        -0.000257      0.053540     -0.108461
      1.79147     17.07082     10.19389        -0.000328      0.019411     -0.010004
      0.00000      5.32552     12.01246        -0.000191     -0.036859     -0.016409
      1.79146     11.59149     14.35690        -0.000199      0.011839     -0.022255
      0.00000     21.29458     15.97344        -0.000159      0.015270      0.048861
      1.79147      5.15915     16.92017         0.059225     -0.046729      0.065345
      0.00000     20.67694     19.04818        -0.001294      0.072905      0.056760
      7.16483     14.46028     21.26144         0.014208     -0.048990      0.033513
      0.00048     12.29915     23.52003        -0.012215     -0.027128      0.041273
      3.58293      5.04732      8.88650        -0.000287      0.053377     -0.108238
      5.37440     17.07082     10.19389        -0.000320      0.019417     -0.009999
      3.58293      5.32552     12.01246        -0.000242     -0.039324     -0.015497
      5.37439     11.59149     14.35690        -0.000255      0.012001     -0.021892
      3.58293     21.29458     15.97344        -0.000299      0.015653      0.049034
      5.37440      5.15915     16.92017        -0.067606     -0.039995      0.077798
      3.58293     20.67694     19.04818         0.000714      0.069200      0.057773
      3.58267     14.45936     21.26342         0.005644     -0.060867      0.024379
      3.58382     12.29817     23.52177        -0.016815     -0.036603      0.025202
      1.79146      5.89349      7.71450        -0.000224     -0.075277      0.125144
      1.79146     18.19646      8.20915        -0.000284     -0.005857      0.016752
      1.79146     21.62162      8.58698        -0.000263     -0.001760     -0.035518
      0.00000      2.77802      8.78027        -0.000272      0.029917     -0.046055
      0.00000     15.63264     10.47620        -0.000242      0.003690     -0.021122
      1.79147     18.91049     11.50402        -0.000242     -0.012702      0.029796
      0.00000      0.03225     11.61173        -0.000271     -0.011281      0.017863
      0.00000      3.07404     12.36954        -0.000265      0.033445      0.021412
      1.79147     13.29043     12.83631        -0.000230     -0.023414      0.000584
      1.79147      6.31768     13.05058        -0.000891      0.066641     -0.079312
      0.00000     10.14465     14.16114        -0.000171     -0.010702      0.013255
      1.79146     16.42919     14.22719        -0.000323      0.000214      0.016254
      1.79147      0.71184     15.10999        -0.000434     -0.017889     -0.008972
      0.00000     19.15420     15.21455        -0.000311     -0.067629      0.012013
      0.00000      4.04822     15.98355         0.000575      0.013422     -0.016727
      1.79146     12.93745     16.17811        -0.000433      0.000017      0.003879
      1.79146      7.42013     16.69751        -0.013779      0.022157      0.009984
      0.00000     15.70812     17.14518        -0.000398     -0.007890      0.010260
      0.00000     10.00292     18.23792        -0.009075     -0.002356      0.092410
      0.00000     18.41980     18.76256        -0.000002      0.047386     -0.000529
      1.79146      5.11334     19.19391        -0.013826     -0.008221     -0.127402
      0.00000     12.94698     19.56546        -0.005839     -0.090536     -0.041532
      1.79146     21.36148     20.31520         0.000648     -0.049252     -0.073528
      1.79147      8.13742     20.63222         0.076610      0.095134     -0.013571
      1.79303     15.87488     21.06318        -0.023689      0.109808      0.018257
      7.16245     10.47987     22.16291         0.007615      0.030435      0.007401
      1.79032     12.19511     24.95727         0.011023      0.058029     -0.048578
      5.37440      5.89349      7.71450        -0.000296     -0.075229      0.125076
      5.37440     18.19646      8.20915        -0.000255     -0.005875      0.016749
      5.37440     21.62162      8.58698        -0.000251     -0.001743     -0.035533
      3.58293      2.77802      8.78027        -0.000286      0.029824     -0.046725
      3.58293     15.63264     10.47620        -0.000242      0.003720     -0.021100
      5.37440     18.91049     11.50402        -0.000242     -0.012699      0.029800
      3.58293      0.03225     11.61173        -0.000270     -0.011207      0.017483
      3.58293      3.07404     12.36954        -0.000229      0.031903      0.019227
      5.37440     13.29043     12.83631        -0.000270     -0.023465      0.000427
      5.37440      6.31768     13.05058         0.000270      0.066657     -0.079118
      3.58293     10.14465     14.16114        -0.000444     -0.010746      0.012771
      5.37439     16.42919     14.22719        -0.000244      0.000200      0.016158
      5.37440      0.71184     15.10999        -0.000187     -0.017859     -0.009019
      3.58293     19.15420     15.21455        -0.000269     -0.067275      0.011859
      3.58293      4.04822     15.98355        -0.003404      0.006306     -0.065043
      5.37439     12.93745     16.17811        -0.000175      0.000066      0.003604
      5.37439      7.42013     16.69751         0.014015      0.028112      0.007108
      3.58293     15.70812     17.14518        -0.000163     -0.007858      0.009732
      3.58293     10.00292     18.23792        -0.002873      0.009136      0.073100
      3.58293     18.41980     18.76256        -0.000441      0.047278     -0.001849
      5.37440      5.11334     19.19391         0.007205     -0.022438     -0.155677
      3.58293     12.94698     19.56546         0.005153     -0.086805     -0.040460
      5.37439     21.36148     20.31520        -0.001185     -0.049069     -0.073639
      5.37440      8.13742     20.63222        -0.112002      0.148293     -0.025631
      5.37391     15.87716     21.06653        -0.002964      0.098742      0.025765
      3.57803     10.48061     22.16118         0.037597      0.022383      0.027223
      5.37455     12.19341     24.95913         0.006855      0.066526     -0.087897
      0.00000     19.91700      9.54494        -0.000272      0.016644      0.060160
      1.79146      1.76744     10.68467         0.001113     -0.066220     -0.030696
      0.00000     14.51947     14.63248        -0.000418     -0.018792     -0.014543
      1.79146     17.63535     16.76586         0.000279      0.008846     -0.050333
      0.00000      7.26398     18.88190         0.012829     -0.127741      0.345406
      1.79146     10.86333     20.02901         0.017800     -0.074114     -0.017828
      3.58293     19.91700      9.54494        -0.000281      0.016724      0.060157
      5.37440      1.76744     10.68467        -0.001680     -0.066186     -0.030665
      3.58293     14.51947     14.63248        -0.000061     -0.018606     -0.014165
      5.37439     17.63535     16.76586        -0.000795      0.008856     -0.050545
      3.58293      7.26398     18.88190        -0.007932      0.041118      0.150343
      5.37439     10.86333     20.02901        -0.018026     -0.063749     -0.015764
 -----------------------------------------------------------------------------------
    total drift:                                0.025278     -0.072474      0.180663
```

For H₂O alone:

```
  FREE ENERGIE OF THE ION-ELECTRON SYSTEM (eV)
  ---------------------------------------------------
  free  energy   TOTEN  =       -15.06444121 eV

  energy  without entropy=      -15.06444121  energy(sigma->0) =      -15.06444121
```

So E = −1362.7825 − (−1347.4364) − (−15.0644) = −0.282 eV, against PET-MAD's −0.321. The largest force on the molecule's atoms is 0.13 eV/Å.

### Result

| Molecule | PET-MAD (eV) | DFT at that geometry, where checked (eV) | Closest contacts (Å) |
| --- | --- | --- | --- |
| CO₂ | −0.43 | −0.18 | C–Se 3.49, O–Se 3.59 |
| NH₃ | −0.35 | −0.33 | H–Se 2.82, N–Se 3.20 |
| H₂O | −0.32 | −0.28 | H–Se 2.70, O–Se 3.29 |
| CO | −0.22 |  | O–Se 3.63, C–Se 3.64 |
| H₂O, split | 0.64 |  | H–Se 1.46, O–Si 1.64 |

DFT differs from PET-MAD by +0.25, +0.02 and +0.04 eV. The largest in size, 0.25 eV, is taken as PET-MAD's error bar for the molecules that were checked.

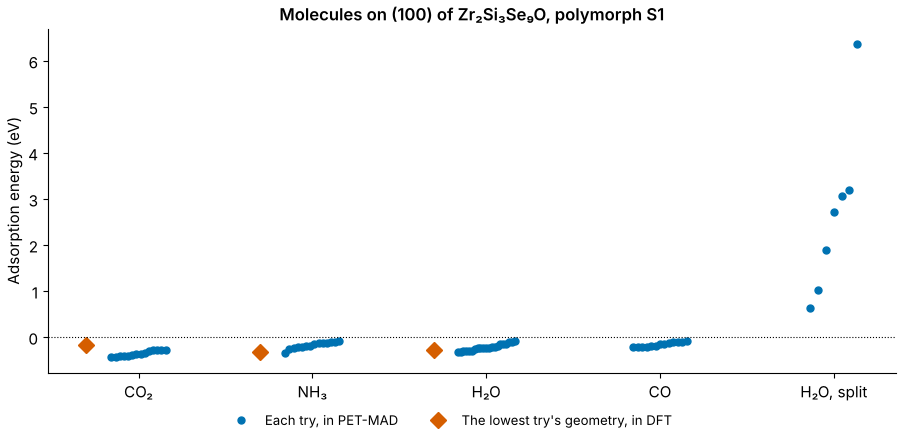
The adsorption energy at the end of each try that counts. Below zero the molecule is bound.

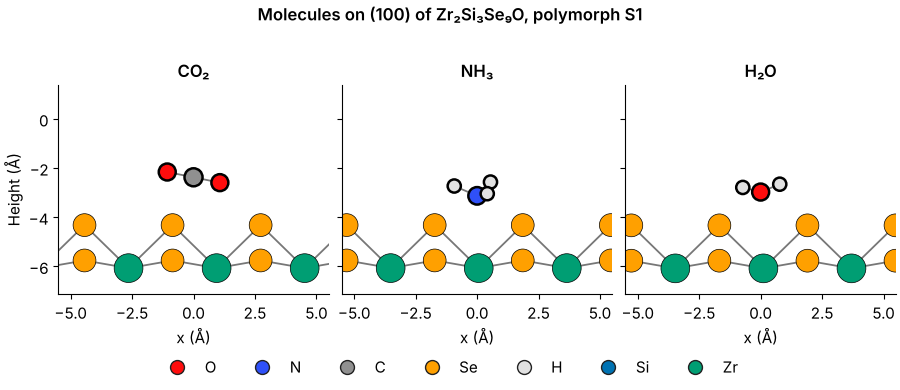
The geometries of the most strongly bound molecules in PET-MAD, seen along y, with a slice of the slab 7.2 Å deep. The molecule's atoms have heavy outlines and are drawn in front, and heights are from the face's outermost atom, which can lie outside the slice.

### Limits

These are static energies at 0 K for one molecule in each cell, with no zero-point energy or entropy. No barrier to splitting was calculated, and a search from random starts can miss the lowest site. Molecules with a spin, such as O₂, were left out, as PET-MAD has none. CO₂ was only started straight, and its lowest try stayed nearly so. Bent and bonded to the face, it might bind far more strongly. Under H₂O, split, an atom of the face moves 2.1 Å.

## Native point defects in polymorph S1 of Zr₂Si₃Se₉O

### The set-up

The host is state S1. Its space group is Cm, with 45 atoms in its smallest cell.

Each defect is put in a supercell of 90 atoms, whose edges are 7.17, 15.13 and 21.73 Å and whose angles are 91.4°, 90.0° and 96.8°. A defect lies 7.17 Å from its nearest image. The supercell's vectors are the rows (2, 0, 0), (0, 1, 0) and (0, 0, 1) in the small cell's. The cell is held at the perfect crystal's size and shape, as suits a dilute defect, and all the atoms move, with no symmetry imposed.

The energies are from VASP in r²SCAN+rVV10, with plane waves to 420 eV and lighter PAW datasets than the crystal's own relaxation had, as is usual for supercells. The supercell has one k-point, (0.230, −0.063, 0.000), chosen so that the waves of the shortest lattice vectors are small there, which is meant to average a defect level's dispersion. A second point, (0.272, −0.063, 0.000), is used to measure the error of that choice. VASP's output for the small cell, with these settings, ended as follows.

```
       N       E                     dE             d eps       ncg     rms          rms(c)
DAV:   1    -0.664273795550E+03   -0.66427E+03   -0.97142E+00  3390   0.762E+00    0.636E+00
DAV:   2    -0.663821788487E+03    0.45201E+00   -0.12967E+00  3510   0.274E+00    0.410E+00
DAV:   3    -0.663844003394E+03   -0.22215E-01   -0.35185E-01  3520   0.117E+00    0.200E+00
DAV:   4    -0.663844592137E+03   -0.58874E-03   -0.34013E-02  3740   0.442E-01    0.355E-01
DAV:   5    -0.663844553559E+03    0.38578E-04   -0.12399E-02  3750   0.208E-01    0.165E-01
DAV:   6    -0.663844409368E+03    0.14419E-03   -0.14193E-03  3530   0.784E-02    0.772E-02
DAV:   7    -0.663844441886E+03   -0.32518E-04   -0.53048E-04  3360   0.425E-02    0.384E-02
DAV:   8    -0.663844448301E+03   -0.64155E-05   -0.38835E-05  2350   0.158E-02
   1 F= -.66384445E+03 E0= -.66384445E+03  d E =-.273234E-15

  free  energy   TOTEN  =      -663.84444830 eV
  energy  without entropy=     -663.84444830  energy(sigma->0) =     -663.84444830
```

The perfect supercell's runs took 13 min of wall time on 16 CPU cores. VASP's last iterations for it, and its energy in eV, were these.

```
       N       E                     dE             d eps       ncg     rms          rms(c)
...
DAV:   3    -0.132678182845E+04    0.14534E+00   -0.92187E-01   716   0.194E+00    0.739E-01
DAV:   4    -0.132679344252E+04   -0.11614E-01   -0.24052E-01   644   0.777E-01    0.455E-01
DAV:   5    -0.132679193270E+04    0.15098E-02   -0.27563E-02   776   0.266E-01    0.263E-01
DAV:   6    -0.132679103374E+04    0.89896E-03   -0.74911E-03   792   0.155E-01    0.134E-01
DAV:   7    -0.132679092276E+04    0.11098E-03   -0.32824E-03   592   0.988E-02    0.111E-01
DAV:   8    -0.132679092923E+04   -0.64679E-05   -0.84819E-04   528   0.466E-02
   1 F= -.13267909E+04 E0= -.13267909E+04  d E =-.916281E-13

  free  energy   TOTEN  =     -1326.79092923 eV
  energy  without entropy=    -1326.79092923  energy(sigma->0) =    -1326.79092923
```

With the second sampling of k, which measures the error of the first, it gave this.

```
   1 F= -.13306539E+04 E0= -.13306539E+04  d E =-.352992E-45
```

Its levels round the gap, in eV, were these.

```
 k-point     1 :       0.2300   -0.0630    0.0000
  band No.  band energies     occupation
    283       2.0835      2.00000
    284       2.1363      2.00000
    285       2.2169      2.00000
    286       2.2414      2.00000
    287       2.2814      2.00000
    288       2.3391      2.00000
    289       4.0315      0.00000
    290       4.0546      0.00000
    291       4.1321      0.00000
    292       4.1860      0.00000
    293       4.2112      0.00000
    294       4.2157      0.00000
```

It printed this electrostatic potential at each atom, as an electron's energy in eV. Its atoms are O 1 to 6, Si 7 to 24, Se 25 to 78 and Zr 79 to 90.

```
       1 -77.4965       2 -77.4647       3 -77.4585       4 -77.4965       5 -77.4646
       6 -77.4585       7 -90.6602       8 -90.6965       9 -90.4209      10 -90.5589
      11 -90.5739      12 -90.3924      13 -90.6567      14 -90.6843      15 -90.4204
      16 -90.6602      17 -90.6965      18 -90.4210      19 -90.5588      20 -90.5739
      21 -90.3921      22 -90.6567      23 -90.6843      24 -90.4203      25 -59.3088
      26 -59.5610      27 -59.4254      28 -59.5221      29 -59.2527      30 -59.3429
      31 -58.8613      32 -58.8006      33 -59.4995      34 -59.3000      35 -59.4243
      36 -59.2091      37 -59.5460      38 -59.2882      39 -59.2623      40 -58.8259
      41 -58.7606      42 -59.4492      43 -59.3535      44 -59.5808      45 -59.4101
      46 -59.5731      47 -59.2574      48 -59.3304      49 -58.8835      50 -58.8006
      51 -59.5113      52 -59.3088      53 -59.5610      54 -59.4252      55 -59.5220
      56 -59.2526      57 -59.3430      58 -58.8614      59 -58.8008      60 -59.4995
      61 -59.2998      62 -59.4244      63 -59.2091      64 -59.5461      65 -59.2877
      66 -59.2621      67 -58.8258      68 -58.7606      69 -59.4491      70 -59.3536
      71 -59.5808      72 -59.4102      73 -59.5731      74 -59.2570      75 -59.3300
      76 -58.8836      77 -58.8002      78 -59.5112      79 -86.8349      80 -86.6840
      81 -86.7227      82 -86.6768      83 -86.8656      84 -86.6993      85 -86.8349
      86 -86.6841      87 -86.7228      88 -86.6767      89 -86.8656      90 -86.6994
```

With these settings the largest force in the small cell was 0.051 eV/Å, so its atoms were relaxed again, which left 0.028 eV/Å on a 7×2×1 mesh. All the work on the small cell took 10 min of wall time on 60 CPU cores. The perfect supercell's energy is −1326.7909 eV, or −14.7421 eV per atom, against −663.8444/45 = −14.7521 from the small cell on that mesh. Defects are compared with the perfect supercell, and the second sampling shows how much of that difference cancels.

A defect's formation energy is

E_f = E_defect − E_perfect + E_corr − Σ n_i μ_i + q (E_v + E_F),

where n_i atoms of element i are added from a reservoir at the chemical potential μ_i, q is the defect's charge, E_v is the top of the valence band, E_F is the Fermi level above it, and E_corr removes what the charge owes to the cell's finite size. The sections that follow find each term.

### The band edges and the screening

These are the small cell's levels, in eV, at the k-points that hold the valence band's top and the conduction band's bottom.

```
 k-point     5 :       0.0000    0.5000    0.0000
  band No.  band energies     occupation
    141       2.1970      2.00000
    142       2.8895      2.00000
    143       2.9213      2.00000
    144       2.9754      2.00000
    145       3.5724      0.00000
    146       3.6436      0.00000
    147       3.7201      0.00000

 k-point     1 :       0.0000    0.5000    0.0000
  band No.  band energies     occupation
    142       2.8893      2.00000
    143       2.9210      2.00000
    144       2.9751      2.00000
    145       3.5721      0.00000
    146       3.6433      0.00000
    147       3.7198      0.00000
    148       3.7493      0.00000
```

In the small cell the valence band's top is at 2.975 eV and the conduction band's bottom at 3.572 eV, from the cell's mean electrostatic potential. That is a gap of 0.60 eV, against 0.61 eV with the fuller PAW datasets and cutoff of the crystal's own relaxation.

A semilocal gap is too narrow, and it's mostly the edges that are wrong, while a localised level stays nearly put against the mean potential. So the edges were also calculated in HSE06, at the same geometry, and both functionals were given the same 3×1×1 mesh. Together the two took 8 min of wall time on 60 CPU cores.

r²SCAN+rVV10 gave these levels at the two edges.

```
 k-point     1 :       0.0000    0.0000    0.0000
  band No.  band energies     occupation
    141       2.2639      2.00000
    142       2.9038      2.00000
    143       2.9339      2.00000
    144       3.0002      2.00000
    145       3.5982      0.00000
    146       3.6463      0.00000
    147       3.7147      0.00000
    148       3.7482      0.00000
```

HSE06 gave these levels at the two edges.

```
 k-point     1 :       0.0000    0.0000    0.0000
  band No.  band energies     occupation
    141       2.0044      2.00000
    142       2.6388      2.00000
    143       2.6736      2.00000
    144       2.7326      2.00000
    145       3.8121      0.00000
    146       3.8597      0.00000
    147       3.9297      0.00000
    148       3.9598      0.00000
```

| Edge on that mesh | r²SCAN+rVV10 (eV) | HSE06 (eV) | Shift (eV) |
|---|---|---|---|
| Valence top | 3.000 | 2.733 | −0.268 |
| Conduction bottom | 3.598 | 3.812 | +0.214 |

With those shifts E_v = 2.975 + (−0.268) = 2.708 eV, and the gap is 3.572 + (0.214) − (2.708) = 1.08 eV. All Fermi levels and transition levels below are measured from this E_v. The defects' own energies stay those of r²SCAN+rVV10. Spin–orbit coupling is left out.

A charged defect is screened by both the electrons and the relaxed ions, so its correction needs the static permittivity.

The tensor is the one that DFT gave for this polymorph's dielectric response, and its principal values are 5.1, 8.1 and 22.8.

| Static permittivity | x | y | z |
|---|---|---|---|
| x | 5.42 | 0.00 | −0.91 |
| y | 0.00 | 22.76 | 0.00 |
| z | −0.91 | 0.00 | 7.80 |

### The chemical potentials

The potentials must add up to the crystal's energy, and mustn't be so high that another phase would grow instead. From the competing phases that the structure search had relaxed in its learned potential, those that bound this region were picked, with the pure elements, and calculated with the supercells' settings. Each takes the form that that potential puts lowest at 0 K, or a nearly equal one, so molecular elements are solids or lone molecules with no thermal energy. A phase whose cell had already been relaxed in DFT, for the crystal's stability, keeps that cell, and only its atoms move.

VASP's last line for each phase is this, with the cell that it's for.

```
Si3O6           1 F= -.88068474E+02 E0= -.88068474E+02  d E =-.595657E-55
Zr2Se6          1 F= -.13993883E+03 E0= -.13993883E+03  d E =-.672322E-11
Se2Zr1          1 F= -.55569391E+02 E0= -.55569391E+02  d E =-.153344E-40
Si4Se8          1 F= -.15410093E+03 E0= -.15410093E+03  d E =-.108542E-22
Zr2             1 F= -.45071006E+02 E0= -.45065775E+02  d E =-.104626E-01
Se3             1 F= -.42476266E+02 E0= -.42476266E+02  d E =-.316101E-14
Si2             1 F= -.17405182E+02 E0= -.17405182E+02  d E =-.170225E-09
O2              1 F= -.11352063E+02 E0= -.11352063E+02  d E =-.307837E-23  mag=     2.0000
```

A phase's energy is its E0 over its atoms, and its formation energy is that less the pure elements' in the same proportions. For the crystal that is −14.7521 − (0.1333 × (−22.5329) + 0.2000 × (−8.7026) + 0.6000 × (−14.1588) + 0.0667 × (−5.6760)) = −1.134 eV per atom.

| Phase | Space group | Energy (eV/atom) | Formation energy (eV/atom) | In the learned potential | Source | Wall time |
|---|---|---|---|---|---|---|
| SiO₂ | P3_221 | −9.7854 | −3.101 | −3.149 | DFT | 4 min on 60 CPU cores, with the cell's relaxation |
| ZrSe₃ | P2_1/m | −17.4924 | −1.240 | −1.239 | DFT | 6 min on 16 CPU cores, with the cell's relaxation |
| ZrSe₂ | P-3m1 | −18.5231 | −1.573 | −1.522 | DFT | 55 s on 16 CPU cores, with the cell held |
| SiSe₂ | P2_1/c | −12.8417 | −0.502 | −0.527 | DFT | 2 min on 16 CPU cores, with the cell held |
| Zr | P6_3/mmc | −22.5329 | 0.000 | 0.001 | DFT | 5 min on 16 CPU cores, with the cell's relaxation |
| Se | P3_221 | −14.1588 | 0.000 | 0.000 | DFT | 3 min on 16 CPU cores, with the cell's relaxation |
| Si | Fd-3m | −8.7026 | 0.000 | 0.000 | DFT | 53 s on 16 CPU cores, with the cell's relaxation |
| O | a lone molecule | −5.6760 | 0.000 | 0.000 | DFT | 9 min on 16 CPU cores, with the cell held |
| Zr₂Si₃Se₉O | Cm | −14.7521 | −1.134 |  | DFT |  |

With these settings the crystal lies 57 meV per atom above a mixture of SiO₂, ZrSe₂ and SiSe₂, so no chemical potentials make it stable. A choice has to be made, and the one made here is to raise every other phase by those 57 meV per atom. The crystal then just touches that mixture, and the potentials can move only as far as the mixture's own can. This describes a metastable crystal that is kept from splitting, and a potential can exceed its pure element's by that much.

Writing Δμ for a potential less the pure element's, the crystal requires 0.1333 Δμ(Zr) + 0.2000 Δμ(Si) + 0.6000 Δμ(Se) + 0.0667 Δμ(O) = −1.134 eV. The region's corners are these, in eV.

| Δμ(Zr) | Δμ(Si) | Δμ(Se) | Δμ(O) | Phases that it touches |
|---|---|---|---|---|
| −4.18 | −0.97 | −0.18 | −4.08 | SiO₂, ZrSe₃, ZrSe₂, SiSe₂ |
| −3.16 | 0.06 | −0.70 | −4.59 | SiO₂, ZrSe₂, SiSe₂, Si |

Two conditions are followed in full, each the mean of the corners at one extreme. O-rich, where the crystal touches SiO₂, ZrSe₃, ZrSe₂ and SiSe₂, has Δμ = −4.18 eV for Zr, −0.97 eV for Si, −0.18 eV for Se and −4.08 eV for O. O-poor, where the crystal touches SiO₂, ZrSe₂, SiSe₂ and Si, has Δμ = −3.16 eV for Zr, 0.06 eV for Si, −0.70 eV for Se and −4.59 eV for O.

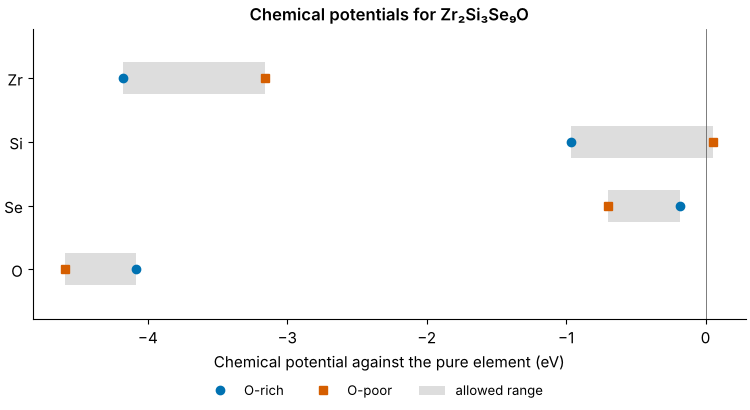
The range over which each element's chemical potential can vary, and its values under the two conditions that are used. The ranges aren't independent, since the potentials must add up to the crystal's own energy.

### Choosing each defect's site

The small cell has 45 distinct sites, and the widest corners of the atoms' Voronoi cells give 8 distinct voids. Its vectors are (0.000, −3.583, 0.000), (−15.027, 1.791, 0.021) and (0.512, 0.000, −21.724) Å.

| Site | Fractional coordinates | In the small cell | Nearest atom (Å) |
|---|---|---|---|
| Zr1 | 0.564 0.128 0.923 | 1 |  |
| Zr2 | 0.024 0.048 0.086 | 1 |  |
| Zr3 | 0.873 0.746 0.512 | 1 |  |
| Zr4 | 0.335 0.671 0.677 | 1 |  |
| Zr5 | 0.765 0.530 0.198 | 1 |  |
| Zr6 | 0.194 0.388 0.338 | 1 |  |
| Si1 | 0.239 0.477 0.028 | 1 |  |
| Si2 | 0.108 0.216 0.761 | 1 |  |
| Si3 | 0.543 0.086 0.217 | 1 |  |
| Si4 | 0.004 0.009 0.772 | 1 |  |
| Si5 | 0.490 0.979 0.453 | 1 |  |
| Si6 | 0.770 0.540 0.772 | 1 |  |
| Si7 | 0.415 0.831 0.350 | 1 |  |
| Si8 | 0.341 0.682 0.060 | 1 |  |
| Si9 | 0.685 0.370 0.473 | 1 |  |
| Se1 | 0.213 0.427 0.126 | 1 |  |
| Se2 | 0.641 0.283 0.714 | 1 |  |
| Se3 | 0.120 0.240 0.865 | 1 |  |
| Se4 | 0.239 0.478 0.822 | 1 |  |
| Se5 | 0.588 0.177 0.136 | 1 |  |
| Se6 | 0.478 0.956 0.161 | 1 |  |
| Se7 | 0.094 0.188 0.005 | 1 |  |
| Se8 | 0.493 0.987 0.006 | 1 |  |
| Se9 | 0.710 0.420 0.974 | 1 |  |
| Se10 | 0.000 0.000 0.876 | 1 |  |
| Se11 | 0.037 0.074 0.460 | 1 |  |
| Se12 | 0.444 0.888 0.534 | 1 |  |
| Se13 | 0.178 0.357 0.539 | 1 |  |
| Se14 | 0.846 0.692 0.777 | 1 |  |
| Se15 | 0.763 0.525 0.668 | 1 |  |
| Se16 | 0.892 0.784 0.637 | 1 |  |
| Se17 | 0.314 0.628 0.550 | 1 |  |
| Se18 | 0.466 0.932 0.731 | 1 |  |
| Se19 | 0.358 0.716 0.417 | 1 |  |
| Se20 | 0.883 0.767 0.031 | 1 |  |
| Se21 | 0.331 0.663 0.164 | 1 |  |
| Se22 | 0.052 0.103 0.284 | 1 |  |
| Se23 | 0.745 0.491 0.413 | 1 |  |
| Se24 | 0.634 0.269 0.393 | 1 |  |
| Se25 | 0.278 0.555 0.287 | 1 |  |
| Se26 | 0.680 0.361 0.250 | 1 |  |
| Se27 | 0.909 0.819 0.284 | 1 |  |
| O1 | 0.293 0.585 0.025 | 1 |  |
| O2 | 0.055 0.110 0.746 | 1 |  |
| O3 | 0.463 0.926 0.386 | 1 |  |
| void 1 | 0.553 0.107 0.601 | 1 | 3.56 |
| void 2 | 0.401 0.802 0.895 | 1 | 3.51 |
| void 3 | 0.587 0.174 0.576 | 1 | 3.39 |
| void 4 | 0.360 0.720 0.905 | 1 | 3.33 |
| void 5 | 0.219 0.160 0.600 | 2 | 3.31 |
| void 6 | 0.018 0.036 0.606 | 1 | 3.22 |
| void 7 | 0.413 0.827 0.856 | 1 | 3.18 |
| void 8 | 0.806 0.612 0.908 | 1 | 3.13 |

Every vacancy, interstitial and antisite was first relaxed, shaken and neutral, in the potential PET-MAD, with the far atoms held, and the lowest site of each kind went on to DFT. Cations and anions were put on one another's sites only where their electronegativities are close. Such a potential knows no charge states, so a charged defect may prefer another site. The table gives the energy that it returned for each, in eV, with a star where the relaxation hadn't ended. The perfect supercell's was −541.673.

| Defect | Sites | Chosen |
|---|---|---|
| Zr vacancy | Zr1 −526.463*; Zr2 −527.232; Zr3 −527.327; Zr4 −527.752; Zr5 −527.179; Zr6 −527.330 | Zr4 |
| Zr interstitial | void 1 −546.847; void 2 −548.060; void 3 −548.127; void 4 −546.990; void 5 −546.489; void 6 −548.633; void 7 −547.737; void 8 −548.071 | void 6 |
| Zr-on-Si antisite | Si1 −545.179; Si2 −545.172; Si3 −545.124; Si4 −544.958; Si5 −545.117; Si6 −545.228; Si7 −545.100; Si8 −545.068; Si9 −545.152 | Si6 |
| Si vacancy | Si1 −530.458; Si2 −531.386; Si3 −533.311; Si4 −529.609*; Si5 −530.610*; Si6 −533.239; Si7 −530.389; Si8 −531.279*; Si9 −533.401 | Si9 |
| Si interstitial | void 1 −544.755*; void 2 −545.487; void 3 −544.452; void 4 −544.889; void 5 −544.524; void 6 −545.676; void 7 −544.970; void 8 −544.848 | void 6 |
| Si-on-Zr antisite | Zr1 −534.743; Zr2 −535.007; Zr3 −534.644; Zr4 −535.259; Zr5 −534.698; Zr6 −534.943 | Zr4 |
| Se vacancy | Se1 −534.790; Se2 −534.769; Se3 −534.992; Se4 −535.256; Se5 −535.307; Se6 −535.296; Se7 −535.440; Se8 −535.501; Se9 −534.793; Se10 −535.000*; Se11 −534.813; Se12 −534.967; Se13 −535.139; Se14 −535.420; Se15 −535.195; Se16 −535.713; Se17 −535.497; Se18 −534.903; Se19 −534.958; Se20 −534.774; Se21 −535.044; Se22 −535.187; Se23 −535.159; Se24 −535.261; Se25 −535.494; Se26 −535.502; Se27 −534.777 | Se16 |
| Se interstitial | void 1 −542.699*; void 2 −544.149; void 3 −543.962; void 4 −544.020; void 5 −544.112; void 6 −544.112; void 7 −542.601*; void 8 −543.506 | void 2 |
| Se-on-O antisite | O1 −535.733; O2 −535.622; O3 −535.540 | O1 |
| O vacancy | O1 −531.596; O2 −531.664; O3 −531.507 | O2 |
| O interstitial | void 1 −543.024*; void 2 −543.046; void 3 −543.198*; void 4 −543.116*; void 5 −546.516*; void 6 −543.154*; void 7 −543.226*; void 8 −545.853* | void 5 |
| O-on-Se antisite | Se1 −545.975; Se2 −545.985; Se3 −545.999; Se4 −545.720; Se5 −545.819; Se6 −545.784; Se7 −545.838; Se8 −545.860; Se9 −546.017; Se10 −546.124; Se11 −546.016; Se12 −546.099; Se13 −545.636; Se14 −545.879; Se15 −545.783; Se16 −546.068; Se17 −545.624; Se18 −546.120; Se19 −546.080; Se20 −545.985; Se21 −546.033; Se22 −545.646; Se23 −545.706; Se24 −545.778; Se25 −545.778; Se26 −545.756; Se27 −546.005 | Se10 |

Together these 122 relaxations took 5 min of wall time on 60 CPU cores.

### How a charged supercell is read

A charged supercell has a neutralising background, and its charge meets its own images. The correction is that of Kumagai and Oba: the energy of a point charge's lattice in the permittivity above is taken away, and so is q times the constant by which the potential at the far atoms differs from that point charge's. The scatter about that constant, to which strain, shifted layers and any carrier held far from the defect also add, goes into the error bar. One thing is added to their method. A host atom whose potential misses the far atoms' median by over 1.5 V, and five times their median miss, has usually changed its charge or its bonds. So it and its nearest neighbours aren't counted among the far atoms.

Each defect's orbitals are measured from the perfect supercell's highest filled level, 2.339 eV, after aligning the two cells' mean potentials. Those well inside its gap, which ends at 1.69 eV on this scale, are listed, with the last filled and first empty ones. That highest level isn't E_v, since the supercell's one k-point misses the true band edges. In the same functional those lie at 0.64 and 1.23 eV on this scale. Atoms are numbered as in each supercell.

An orbital spans 1/Σw² atoms, where w are its shares in the atoms' spheres. The perfect supercell's highest filled and lowest empty orbitals span 21.1 and 9.6. A carrier counts as gone to a band if its orbital spans over 40% as many atoms as that band's, and lies no more than 0.35 eV into the gap from it. If the orbital closely resembles the band's own, twice that depth is allowed. An orbital that spans at most 12 atoms, and is centred within 3.2 Å of the defect, always counts as the defect's own. So does one that is mostly on a single ion, or whose band's edge is itself a level of single ions.

### The defects, one by one

Each energy's error bar adds these in quadrature, in this order: its change with the second sampling of k, the charge times the scatter of the far atoms' potentials, and the energy that the optimiser still expected to gain, or that of the last three steps where a large force was left. The sum goes up to the next 0.01 eV, unless it's within 0.003 eV of the one below, and is never under 0.01 eV. In VASP's lines F is the free energy and E0 the energy without smearing, which is the one used, and the count of steps starts again whenever the program did. Each defect's first charges were guessed from its ions' nominal charges or valence electrons, and go up to three steps towards neutral or just past it. The cheaper defects at least got a further charge where the last had a half-filled level or lost a carrier to a band, and some a second start where two charges had relaxed to different structures. A transition level's error bar is found in the same way, from the difference of its two states' changes with k and from their other parts, over the change of charge.

The nominal charges, +4 for Zr, +4 for Si, −2 for Se and −2 for O, balance the formula and choose the charges and dopants that are tried. They needn't be the ions' real ones.

#### The Zr vacancy, on site Zr4

##### Charge 0, from the atoms of charge −1

VASP printed this energy after each step of the relaxation, in eV, and then these last iterations.

```
   1 F= -.12973063E+04 E0= -.12973063E+04  d E =-.335242E-08
   1 F= -.12979829E+04 E0= -.12979829E+04  d E =-.129798E+04
   2 F= -.12968818E+04 E0= -.12968818E+04  d E =-.129688E+04
   3 F= -.12980525E+04 E0= -.12980525E+04  d E =-.129805E+04
   4 F= -.12980982E+04 E0= -.12980982E+04  d E =-.129810E+04
   5 F= -.12981284E+04 E0= -.12981284E+04  d E =-.129813E+04
   6 F= -.12981417E+04 E0= -.12981417E+04  d E =-.129814E+04
   7 F= -.12981439E+04 E0= -.12981439E+04  d E =-.129814E+04
   8 F= -.12981481E+04 E0= -.12981481E+04  d E =-.129815E+04
   9 F= -.12981490E+04 E0= -.12981490E+04  d E =-.129815E+04
  10 F= -.12981500E+04 E0= -.12981500E+04  d E =-.129815E+04
   1 F= -.12981501E+04 E0= -.12981501E+04  d E =-.351360E-14

       N       E                     dE             d eps       ncg     rms          rms(c)
DAV:   1    -0.129828711530E+04   -0.12983E+04   -0.27940E+00   616   0.317E+00    0.229E+00
DAV:   2    -0.129817935364E+04    0.10776E+00   -0.39211E-01   600   0.133E+00    0.888E-01
DAV:   3    -0.129814940129E+04    0.29952E-01   -0.15430E-01   672   0.775E-01    0.334E-01
DAV:   4    -0.129815036354E+04   -0.96225E-03   -0.46283E-02   664   0.351E-01    0.227E-01
DAV:   5    -0.129815022076E+04    0.14278E-03   -0.50005E-03   736   0.107E-01    0.139E-01
DAV:   6    -0.129815008794E+04    0.13283E-03   -0.95051E-04   576   0.513E-02
   1 F= -.12981501E+04 E0= -.12981501E+04  d E =-.351360E-14

  free  energy   TOTEN  =     -1298.15008794 eV
  energy  without entropy=    -1298.15008794  energy(sigma->0) =    -1298.15008794
```

It has 4 holes more than the nominal charges would give. It started from an earlier relaxed structure of charge −1, whose atoms had ended in other places. In 12 steps F fell by 0.84 eV, E0 ended at −1298.1501 eV, and the largest force ended at 0.047 eV/Å. Its electrons are even in number, and this run had no unpaired spins. The relaxation and the second sampling of k took 24 min of wall time on 16 CPU cores.

Its atoms are O 1 to 6, Si 7 to 24, Se 25 to 78 and Zr 79 to 89. These are the relaxed atoms nearest to the defect, and any others that moved far.

| Atom | From the defect (Å) | Offset x, y, z (Å) | Moved (Å) |
|---|---|---|---|
| Se40 | 2.05 | −1.11 −1.40 1.01 | 0.76 |
| Se41 | 2.52 | 0.33 −0.25 2.48 | 0.44 |
| Se66 | 2.77 | 2.25 1.61 0.14 | 0.22 |
| Se67 | 2.79 | −1.81 1.96 0.81 | 0.18 |
| Se39 | 3.06 | 2.37 −1.93 0.17 | 0.26 |
| Se65 | 3.31 | −0.24 2.30 −2.37 | 0.54 |
| Se38 | 3.37 | −0.26 −2.51 −2.24 | 0.73 |
| Si21 | 3.41 | 2.07 1.78 −2.04 | 0.09 |
| Zr87 | 3.41 | 0.22 3.40 0.26 | 0.39 |
| Si12 | 3.51 | 2.09 −1.98 −1.99 | 0.24 |
| Se42 | 3.96 | −3.79 0.06 −1.15 | 0.15 |
| Zr86 | 4.09 | −1.37 1.82 3.40 | 0.22 |
| Se28 | 4.14 | 2.48 −0.11 −3.32 | 0.51 |
| Zr81 | 4.34 | −1.40 −1.83 3.69 | 0.19 |

These pairs are much closer than any of their kind in the perfect crystal: Se–Se at 2.36 Å and Se–Se at 2.37 Å.

VASP's levels round the last filled one were these, in eV.

```
 k-point     1 :       0.2300   -0.0630    0.0000
  band No.  band energies     occupation
    277       2.0518      2.00000
    278       2.0900      2.00000
    279       2.1213      2.00000
    280       2.1671      2.00000
    281       2.4124      2.00000
    282       2.6114      2.00000
    283       3.8613      0.00000
    284       3.9172      0.00000
    285       3.9606      0.00000
    286       4.0331      0.00000
    287       4.0511      0.00000
    288       4.0939      0.00000
```

The mean potential at the atoms differs from the perfect cell's so that +0.158 eV is added to each, and the perfect cell's highest filled level, 2.339 eV, is taken away. The shares are from VASP's projections on the atoms.

| Band | Level (eV) | Filling | Atoms spanned | Largest shares |
|---|---|---|---|---|
| 281 | 0.23 | 1.00 | 8.1 | Se67 30%, Se39 11%, Se40 10% |
| 282 | 0.43 | 1.00 | 3.6 | Se39 40%, Se66 33%, Se67 7% |
| 283 | 1.68 | 0.00 | 9.2 | Zr82 21%, Zr88 21%, Zr81 9% |

E_defect − E_perfect = −1298.1501 − (−1326.7909) = 28.641 eV.

With the second sampling of k the same atoms gave this.

```
   1 F= -.13017796E+04 E0= -.13017796E+04  d E =-.797025E-13
```

There the difference is −1301.7796 − (−1330.6538) = 28.874 eV. The error bar is √(0.233² + 0.001²), which is rounded to 0.24 eV.

Against the pure elements, with E_F = 0, E_f = 28.641 + (−22.533) = 6.11 ± 0.24 eV. It becomes 6.11 + (−4.18) = 1.93 eV when O-rich and 6.11 + (−3.16) = 2.95 eV when O-poor.

Another start ended at nearly the same energy, in 37 min of wall time on 16 CPU cores.

```
1 F= -.12981394E+04 E0= -.12981394E+04  d E =-.720617E-18  mag=    -0.0000
```

##### Charge −1

VASP printed this energy after each step of the relaxation, in eV, and then these last iterations.

```
   1 F= -.12926649E+04 E0= -.12926649E+04  d E =-.142324E-13  mag=     0.9965
   1 F= -.12935458E+04 E0= -.12935456E+04  d E =-.129355E+04  mag=     1.0000
   2 F= -.12935740E+04 E0= -.12935740E+04  d E =-.129357E+04  mag=     1.0001
   3 F= -.12937023E+04 E0= -.12937023E+04  d E =-.129370E+04  mag=     1.0003
   4 F= -.12936872E+04 E0= -.12936872E+04  d E =-.129369E+04  mag=     0.9998
   5 F= -.12937545E+04 E0= -.12937545E+04  d E =-.129375E+04  mag=     0.9997
   6 F= -.12937650E+04 E0= -.12937650E+04  d E =-.129377E+04  mag=     1.0000
   7 F= -.12937950E+04 E0= -.12937950E+04  d E =-.129380E+04  mag=     1.0002
   8 F= -.12938157E+04 E0= -.12938157E+04  d E =-.129382E+04  mag=     1.0000
   9 F= -.12938395E+04 E0= -.12938395E+04  d E =-.129384E+04  mag=     0.9998
  10 F= -.12938538E+04 E0= -.12938538E+04  d E =-.129385E+04  mag=     0.9999
  11 F= -.12938604E+04 E0= -.12938604E+04  d E =-.129386E+04  mag=     1.0000
  12 F= -.12938878E+04 E0= -.12938878E+04  d E =-.129389E+04  mag=     1.0002
  13 F= -.12939359E+04 E0= -.12939359E+04  d E =-.129394E+04  mag=     1.0000
  14 F= -.12939774E+04 E0= -.12939774E+04  d E =-.129398E+04  mag=     1.0000
  15 F= -.12941099E+04 E0= -.12941099E+04  d E =-.129411E+04  mag=     1.0001
  16 F= -.12940621E+04 E0= -.12940621E+04  d E =-.129406E+04  mag=     1.0000
  17 F= -.12942420E+04 E0= -.12942420E+04  d E =-.129424E+04  mag=     1.0001
  18 F= -.12942705E+04 E0= -.12942705E+04  d E =-.129427E+04  mag=     1.0000
  19 F= -.12943309E+04 E0= -.12943309E+04  d E =-.129433E+04  mag=     1.0000
  20 F= -.12943184E+04 E0= -.12943184E+04  d E =-.129432E+04  mag=     1.0000
  21 F= -.12943506E+04 E0= -.12943506E+04  d E =-.129435E+04  mag=     1.0000
  22 F= -.12943508E+04 E0= -.12943508E+04  d E =-.129435E+04  mag=     1.0000
  23 F= -.12943550E+04 E0= -.12943550E+04  d E =-.129435E+04  mag=     1.0000
  24 F= -.12943550E+04 E0= -.12943550E+04  d E =-.129435E+04  mag=     1.0000
   1 F= -.12943567E+04 E0= -.12943567E+04  d E =-.109108E-12  mag=     1.0000

       N       E                     dE             d eps       ncg     rms          rms(c)
...
DAV:   4    -0.129435968850E+04    0.25257E-02   -0.52635E-02  1344   0.391E-01    0.242E-01
DAV:   5    -0.129435893214E+04    0.75636E-03   -0.77098E-03  1424   0.144E-01    0.178E-01
DAV:   6    -0.129435788479E+04    0.10473E-02   -0.14577E-03  1208   0.845E-02    0.858E-02
DAV:   7    -0.129435688063E+04    0.10042E-02   -0.19165E-03  1344   0.119E-01    0.540E-02
DAV:   8    -0.129435658805E+04    0.29258E-03   -0.19884E-03  1312   0.102E-01    0.470E-02
DAV:   9    -0.129435665716E+04   -0.69109E-04   -0.11253E-03  1072   0.545E-02
   1 F= -.12943567E+04 E0= -.12943567E+04  d E =-.109108E-12  mag=     1.0000

  free  energy   TOTEN  =     -1294.35665716 eV
  energy  without entropy=    -1294.35665716  energy(sigma->0) =    -1294.35665716
```

It has 3 holes more than the nominal charges would give. It started from the perfect crystal's positions, with the bonds round one or two ions bent to hold the extra charge, slightly shaken. In 26 steps F fell by 1.69 eV, E0 ended at −1294.3567 eV, and the largest force ended at 0.020 eV/Å. The cell's moment is 1.00 μB. The relaxation and the second sampling of k took 122 min of wall time on 16 CPU cores.

Its atoms are O 1 to 6, Si 7 to 24, Se 25 to 78 and Zr 79 to 89. These are the relaxed atoms nearest to the defect, and any others that moved far or hold much spin, with the moments that VASP found in their spheres.

| Atom | From the defect (Å) | Offset x, y, z (Å) | Moved (Å) | Moment (μB) |
|---|---|---|---|---|
| Se40 | 2.25 | −1.34 −1.55 0.92 | 0.47 | 0.28 |
| Se67 | 2.68 | −1.76 1.84 0.83 | 0.06 | 0.04 |
| Se41 | 2.74 | 0.46 −0.11 2.70 | 0.16 | 0.20 |
| Se66 | 2.77 | 2.21 1.67 0.14 | 0.15 | 0.01 |
| Se39 | 2.95 | 2.29 −1.86 0.15 | 0.15 | 0.01 |
| Se65 | 3.36 | −0.24 2.34 −2.40 | 0.59 | 0.00 |
| Se38 | 3.41 | −0.24 −2.46 −2.35 | 0.70 | 0.00 |
| Si21 | 3.41 | 2.06 1.81 −2.03 | 0.08 | 0.00 |
| Si12 | 3.49 | 2.08 −1.95 −2.01 | 0.19 | 0.00 |
| Zr87 | 3.49 | 0.08 3.48 0.23 | 0.27 | −0.01 |
| Se42 | 3.95 | −3.79 0.05 −1.13 | 0.14 | 0.00 |
| Zr86 | 4.08 | −1.27 1.78 3.44 | 0.14 | 0.03 |
| Se28 | 4.15 | 2.50 −0.07 −3.32 | 0.49 | 0.00 |
| Zr81 | 4.22 | −1.29 −1.81 3.58 | 0.06 | 0.00 |

These pairs are much closer than any of their kind in the perfect crystal: Se–Se at 2.37 Å.

VASP's levels round the last filled one were these, in eV.

```
 spin component 1
 k-point     1 :       0.2300   -0.0630    0.0000
  band No.  band energies     occupation
    278       2.1106      1.00000
    279       2.2318      1.00000
    280       2.4907      1.00000
    281       2.7906      1.00000
    282       2.9420      1.00000
    283       3.1980      1.00000
    284       3.7486      0.00000
    285       3.7808      0.00000
    286       3.8998      0.00000
    287       3.9081      0.00000
    288       3.9384      0.00000
    289       3.9808      0.00000
 spin component 2
 k-point     1 :       0.2300   -0.0630    0.0000
  band No.  band energies     occupation
    277       2.0586      1.00000
    278       2.1669      1.00000
    279       2.2577      1.00000
    280       2.5636      1.00000
    281       2.8562      1.00000
    282       3.0042      1.00000
    283       3.7333      0.00000
    284       3.7788      0.00000
    285       3.8721      0.00000
    286       3.9031      0.00000
    287       3.9144      0.00000
    288       3.9457      0.00000
```

The mean potential at the atoms differs from the perfect cell's so that +0.141 eV is added to each, and the perfect cell's highest filled level, 2.339 eV, is taken away. The shares are from VASP's projections on the atoms.

| Spin | Band | Level (eV) | Filling | Atoms spanned | Largest shares |
|---|---|---|---|---|---|
| up | 280 | 0.29 | 1.00 | 9.8 | Se39 23%, Se67 15%, Se41 8% |
| up | 281 | 0.59 | 1.00 | 10.2 | Se67 21%, Se40 11%, Se41 11% |
| up | 282 | 0.74 | 1.00 | 4.6 | Se39 32%, Se66 31%, Se67 12% |
| up | 283 | 1.00 | 1.00 | 4.9 | Se40 34%, Se41 27%, Se67 10% |
| up | 284 | 1.55 | 0.00 | 6.7 | Zr88 26%, Zr82 26%, Se76 4% |
| up | 285 | 1.58 | 0.00 | 8 | Zr84 23%, Zr79 23%, Zr82 6% |
| down | 280 | 0.37 | 1.00 | 10.4 | Se39 20%, Se67 15%, Se40 9% |
| down | 281 | 0.66 | 1.00 | 9.3 | Se39 22%, Se66 13%, Se67 13% |
| down | 282 | 0.81 | 1.00 | 7 | Se67 23%, Se39 20%, Se66 19% |
| down | 283 | 1.53 | 0.00 | 10.6 | Zr82 20%, Zr88 20%, Zr84 6% |
| down | 284 | 1.58 | 0.00 | 9.9 | Zr79 19%, Zr84 18%, Zr88 11% |

VASP's potentials at the atoms were these, in eV.

```
       1 -77.8255       2 -77.6839       3 -77.3789       4 -77.8243       5 -77.6691
       6 -77.3871       7 -90.9719       8 -90.9084       9 -90.7442      10 -90.7979
      11 -90.4645      12 -90.1906      13 -90.5711      14 -91.0228      15 -90.6631
      16 -90.9797      17 -90.9213      18 -90.7443      19 -90.7091      20 -90.4855
      21 -90.2336      22 -90.5770      23 -91.0228      24 -90.6612      25 -59.6221
      26 -59.7591      27 -59.6728      28 -59.5076      29 -59.5795      30 -59.6603
      31 -59.1563      32 -59.1134      33 -59.8074      34 -59.5523      35 -59.3591
      36 -59.0003      37 -59.7714      38 -60.2549      39 -58.3627      40 -58.5678
      41 -58.6501      42 -59.6037      43 -59.1674      44 -59.9269      45 -59.7182
      46 -59.8835      47 -59.5049      48 -59.5988      49 -59.1864      50 -59.0963
      51 -59.4962      52 -59.6177      53 -59.7635      54 -59.6823      55 -59.3157
      56 -59.5798      57 -59.6599      58 -59.1577      59 -59.1122      60 -59.8070
      61 -59.5541      62 -59.3609      63 -59.0604      64 -59.7651      65 -60.2574
      66 -58.4784      67 -58.1123      68 -58.5732      69 -59.6186      70 -59.1558
      71 -59.9265      72 -59.7179      73 -59.8846      74 -59.5052      75 -59.5958
      76 -59.1865      77 -59.0957      78 -59.4910      79 -87.1026      80 -86.9936
      81 -86.3752      82 -87.1600      83 -86.9490      84 -87.0947      85 -86.9936
      86 -86.3997      87 -86.2267      88 -87.1613      89 -86.9618
```

The point-charge model gives −0.044 eV for the images. Beyond 3.58 Å the 79 far atoms' potentials differ from the model's by +0.101 V, with a scatter of 0.130 V. So E_corr = −0.044 − (−1)(0.101) = +0.057 eV.

E_defect − E_perfect = −1294.3567 − (−1326.7909) = 32.434 eV.

With the second sampling of k the same atoms gave this.

```
   1 F= -.12980296E+04 E0= -.12980296E+04  d E =-.148520E-19  mag=     1.0005
```

There the difference is −1298.0296 − (−1330.6538) = 32.624 eV. The error bar is √(0.190² + 0.130² + 0.001²), which is rounded to 0.23 eV.

Against the pure elements, with E_F = 0, E_f = 32.434 + (0.057) + (−22.533) + (−1)(2.708) = 7.25 ± 0.23 eV. It becomes 7.25 + (−4.18) = 3.07 eV when O-rich and 7.25 + (−3.16) = 4.09 eV when O-poor.

##### Charge −1, another start, from the atoms of charge 0

VASP printed this energy after each step of the relaxation, in eV, and then these last iterations.

```
   1 F= -.12942638E+04 E0= -.12942609E+04  d E =-.576730E-02  mag=     1.0001
   1 F= -.12942701E+04 E0= -.12942682E+04  d E =-.129427E+04  mag=     1.0000
   2 F= -.12942978E+04 E0= -.12942961E+04  d E =-.129430E+04  mag=     1.0002
   3 F= -.12942915E+04 E0= -.12942896E+04  d E =-.129429E+04  mag=     1.0000
   4 F= -.12943024E+04 E0= -.12943006E+04  d E =-.129430E+04  mag=     1.0000
   5 F= -.12943008E+04 E0= -.12942991E+04  d E =-.129430E+04  mag=     1.0000
   6 F= -.12943036E+04 E0= -.12943018E+04  d E =-.129430E+04  mag=     0.9999
   1 F= -.12943032E+04 E0= -.12943014E+04  d E =-.359927E-02  mag=     1.0000

       N       E                     dE             d eps       ncg     rms          rms(c)
...
DAV:   2    -0.129435947093E+04    0.56390E-01   -0.14431E+00  1432   0.158E+00    0.173E+00
DAV:   3    -0.129430633626E+04    0.53135E-01   -0.38360E-01  1416   0.783E-01    0.659E-01
DAV:   4    -0.129430729736E+04   -0.96110E-03   -0.12828E-01  1392   0.465E-01    0.742E-01
DAV:   5    -0.129430157918E+04    0.57182E-02   -0.63684E-02  1376   0.296E-01    0.213E-01
DAV:   6    -0.129430321306E+04   -0.16339E-02   -0.62277E-03  1336   0.137E-01    0.135E-01
DAV:   7    -0.129430319954E+04    0.13527E-04   -0.15828E-03  1192   0.637E-02
   1 F= -.12943032E+04 E0= -.12943014E+04  d E =-.359927E-02  mag=     1.0000

  free  energy   TOTEN  =     -1294.30319954 eV
  energy  without entropy=    -1294.29960026  energy(sigma->0) =    -1294.30139990
```

It started from an earlier relaxed structure of charge 0, whose atoms had ended in other places. In 8 steps F fell by 0.04 eV, E0 ended at −1294.3014 eV, and the largest force ended at 0.043 eV/Å. The cell's moment is 1.00 μB. The relaxation and the second sampling of k took 29 min of wall time on 16 CPU cores.

Its atoms are O 1 to 6, Si 7 to 24, Se 25 to 78 and Zr 79 to 89. These are the relaxed atoms nearest to the defect, and any others that moved far or hold much spin, with the moments that VASP found in their spheres.

| Atom | From the defect (Å) | Offset x, y, z (Å) | Moved (Å) | Moment (μB) |
|---|---|---|---|---|
| Se67 | 2.05 | −1.12 1.41 0.99 | 0.75 | 0.02 |
| Se41 | 2.51 | 0.33 0.23 2.48 | 0.42 | 0.02 |
| Se39 | 2.76 | 2.24 −1.61 0.13 | 0.21 | 0.00 |
| Se40 | 2.79 | −1.81 −1.96 0.81 | 0.18 | 0.00 |
| Se66 | 3.07 | 2.38 1.93 0.15 | 0.25 | 0.00 |
| Se38 | 3.31 | −0.26 −2.29 −2.38 | 0.53 | 0.00 |
| Se65 | 3.37 | −0.28 2.52 −2.23 | 0.74 | 0.00 |
| Si12 | 3.40 | 2.04 −1.78 −2.05 | 0.06 | 0.00 |
| Zr87 | 3.43 | 0.20 −3.41 0.29 | 0.40 | 0.01 |
| Si21 | 3.50 | 2.08 1.99 −2.00 | 0.24 | 0.00 |
| Se42 | 3.96 | −3.79 −0.05 −1.15 | 0.14 | 0.00 |
| Zr81 | 4.09 | −1.37 −1.79 3.41 | 0.20 | 0.09 |
| Se28 | 4.13 | 2.45 0.11 −3.33 | 0.54 | 0.00 |
| Zr86 | 4.33 | −1.37 1.86 3.67 | 0.19 | 0.09 |

These pairs are much closer than any of their kind in the perfect crystal: Se–Se at 2.37 Å and Se–Se at 2.39 Å.

VASP's levels round the last filled one were these, in eV.

```
 spin component 1
 k-point     1 :       0.2300   -0.0630    0.0000
  band No.  band energies     occupation
    278       2.1081      1.00000
    279       2.1340      1.00000
    280       2.2067      1.00000
    281       2.4515      1.00000
    282       2.6333      1.00000
    283       3.8112      0.93470
    284       3.8540      0.06530
    285       3.9099      0.00000
    286       4.0131      0.00000
    287       4.0371      0.00000
    288       4.0763      0.00000
    289       4.0900      0.00000
 spin component 2
 k-point     1 :       0.2300   -0.0630    0.0000
  band No.  band energies     occupation
    277       2.0957      1.00000
    278       2.1246      1.00000
    279       2.1516      1.00000
    280       2.2184      1.00000
    281       2.4607      1.00000
    282       2.6361      1.00000
    283       3.9440      0.00000
    284       4.0212      0.00000
    285       4.0479      0.00000
    286       4.0547      0.00000
    287       4.0971      0.00000
    288       4.1257      0.00000
```

The mean potential at the atoms differs from the perfect cell's so that +0.134 eV is added to each, and the perfect cell's highest filled level, 2.339 eV, is taken away. The shares are from VASP's projections on the atoms.

| Spin | Band | Level (eV) | Filling | Atoms spanned | Largest shares |
|---|---|---|---|---|---|
| up | 281 | 0.25 | 1.00 | 8 | Se40 30%, Se66 11%, Se67 9% |
| up | 282 | 0.43 | 1.00 | 3.8 | Se66 37%, Se39 33%, Se40 9% |
| up | 283 | 1.61 | 0.93 | 15.2 | Zr88 11%, Zr86 11%, Zr81 11% |
| up | 284 | 1.65 | 0.07 | 12 | Zr84 18%, Zr79 17%, Zr82 6% |
| down | 281 | 0.26 | 1.00 | 8 | Se40 29%, Se66 11%, Se67 9% |
| down | 282 | 0.43 | 1.00 | 3.9 | Se66 37%, Se39 33%, Se40 9% |
| down | 283 | 1.74 | 0.00 | 12.1 | Zr80 14%, Zr84 14%, Zr85 13% |

The defect, or an ion beside it, has given up one or more of the electrons that its nominal charge would keep. The orbital that holds the electron, or part of it, spans 15.2 atoms and lies near the conduction band's edge, so the electron has gone to the band. Another start for this charge left no carrier in a band, and that one counts as the defect's own state. Its cell's energy is 0.06 eV lower than this.

##### Charge −2

VASP printed this energy after each step of the relaxation, in eV, and then these last iterations.

```
   1 F= -.12896711E+04 E0= -.12896711E+04  d E =-.183841E-06  mag=    -0.0031
   1 F= -.12905016E+04 E0= -.12905016E+04  d E =-.129050E+04  mag=    -0.0000
   2 F= -.12905470E+04 E0= -.12905470E+04  d E =-.129055E+04  mag=    -0.0000
   3 F= -.12906170E+04 E0= -.12906170E+04  d E =-.129062E+04  mag=    -0.0000
   4 F= -.12906217E+04 E0= -.12906217E+04  d E =-.129062E+04  mag=    -0.0000
   5 F= -.12906477E+04 E0= -.12906477E+04  d E =-.129065E+04  mag=     0.0000
   6 F= -.12906524E+04 E0= -.12906524E+04  d E =-.129065E+04  mag=    -0.0000
   7 F= -.12906591E+04 E0= -.12906591E+04  d E =-.129066E+04  mag=    -0.0000
   8 F= -.12906599E+04 E0= -.12906599E+04  d E =-.129066E+04  mag=     0.0000
   9 F= -.12906627E+04 E0= -.12906627E+04  d E =-.129066E+04  mag=     0.0000
   1 F= -.12906626E+04 E0= -.12906626E+04  d E =-.763175E-11  mag=    -0.0000

       N       E                     dE             d eps       ncg     rms          rms(c)
...
DAV:   4    -0.129066621736E+04    0.19387E-02   -0.80272E-02  1392   0.472E-01    0.312E-01
DAV:   5    -0.129066501534E+04    0.12020E-02   -0.93881E-03  1496   0.167E-01    0.207E-01
DAV:   6    -0.129066369012E+04    0.13252E-02   -0.22761E-03  1328   0.975E-02    0.103E-01
DAV:   7    -0.129066270206E+04    0.98806E-03   -0.22866E-03  1368   0.119E-01    0.622E-02
DAV:   8    -0.129066253550E+04    0.16655E-03   -0.19335E-03  1344   0.875E-02    0.596E-02
DAV:   9    -0.129066256722E+04   -0.31721E-04   -0.71949E-04   992   0.426E-02
   1 F= -.12906626E+04 E0= -.12906626E+04  d E =-.763175E-11  mag=    -0.0000

  free  energy   TOTEN  =     -1290.66256722 eV
  energy  without entropy=    -1290.66256722  energy(sigma->0) =    -1290.66256722
```

It has 2 holes more than the nominal charges would give. It started from the perfect crystal's positions, with the bonds round one or two ions bent to hold the extra charge, slightly shaken. In 11 steps F fell by 0.99 eV, E0 ended at −1290.6626 eV, and the largest force ended at 0.044 eV/Å. The cell's moment is 0.00 μB. The relaxation and the second sampling of k took 57 min of wall time on 16 CPU cores.

Its atoms are O 1 to 6, Si 7 to 24, Se 25 to 78 and Zr 79 to 89. These are the relaxed atoms nearest to the defect, and any others that moved far or hold much spin, with the moments that VASP found in their spheres.

| Atom | From the defect (Å) | Offset x, y, z (Å) | Moved (Å) | Moment (μB) |
|---|---|---|---|---|
| Se40 | 2.64 | −1.68 −1.83 0.87 | 0.07 | 0.24 |
| Se67 | 2.64 | −1.69 1.84 0.86 | 0.07 | 0.23 |
| Se39 | 2.88 | 2.24 −1.80 0.17 | 0.07 | −0.04 |
| Se66 | 2.88 | 2.24 1.80 0.16 | 0.08 | −0.04 |
| Se41 | 2.89 | 0.59 0.00 2.83 | 0.08 | 0.05 |
| Se38 | 3.14 | −0.24 −2.11 −2.30 | 0.35 | −0.24 |
| Se65 | 3.15 | −0.24 2.12 −2.31 | 0.37 | −0.24 |
| Si12 | 3.39 | 2.00 −1.83 −2.03 | 0.05 | 0.01 |
| Si21 | 3.39 | 2.00 1.84 −2.04 | 0.06 | 0.01 |
| Zr87 | 3.59 | 0.12 3.58 0.05 | 0.13 | −0.02 |
| Se42 | 4.01 | −3.85 0.00 −1.13 | 0.07 | 0.00 |
| Zr81 | 4.08 | −1.17 −1.78 3.48 | 0.12 | 0.00 |
| Zr86 | 4.08 | −1.17 1.79 3.47 | 0.12 | 0.00 |
| Se28 | 4.27 | 2.82 0.00 −3.20 | 0.15 | −0.01 |

VASP's levels round the last filled one were these, in eV.

```
 spin component 1
 k-point     1 :       0.2300   -0.0630    0.0000
  band No.  band energies     occupation
    278       2.3728      1.00000
    279       2.5651      1.00000
    280       2.7091      1.00000
    281       2.8413      1.00000
    282       3.0937      1.00000
    283       3.2265      1.00000
    284       3.6078      0.00000
    285       3.6637      0.00000
    286       3.7495      0.00000
    287       3.7788      0.00000
    288       3.7942      0.00000
    289       3.8412      0.00000
 spin component 2
 k-point     1 :       0.2300   -0.0630    0.0000
  band No.  band energies     occupation
    278       2.3654      1.00000
    279       2.5134      1.00000
    280       2.7635      1.00000
    281       2.9590      1.00000
    282       3.0128      1.00000
    283       3.4154      1.00000
    284       3.5999      0.00000
    285       3.6591      0.00000
    286       3.7213      0.00000
    287       3.7502      0.00000
    288       3.7913      0.00000
    289       3.7983      0.00000
```

The mean potential at the atoms differs from the perfect cell's so that +0.138 eV is added to each, and the perfect cell's highest filled level, 2.339 eV, is taken away. The shares are from VASP's projections on the atoms.

| Spin | Band | Level (eV) | Filling | Atoms spanned | Largest shares |
|---|---|---|---|---|---|
| up | 278 | 0.17 | 1.00 | 12.1 | Se38 12%, Se65 12%, Zr87 11% |
| up | 279 | 0.36 | 1.00 | 10.8 | Se55 19%, Se38 13%, Se65 13% |
| up | 280 | 0.51 | 1.00 | 10.2 | Se39 17%, Se66 17%, Se67 13% |
| up | 281 | 0.64 | 1.00 | 7.3 | Se41 33%, Se40 9%, Se67 9% |
| up | 282 | 0.89 | 1.00 | 5.3 | Se40 29%, Se67 29%, Se41 12% |
| up | 283 | 1.03 | 1.00 | 4.5 | Se39 33%, Se66 33%, Se55 6% |
| up | 284 | 1.41 | 0.00 | 6 | Zr82 28%, Zr88 28%, Se76 4% |
| up | 285 | 1.46 | 0.00 | 9.8 | Zr84 18%, Zr79 18%, Zr85 12% |
| up | 286 | 1.55 | 0.00 | 6.3 | Zr80 27%, Zr85 27%, Zr89 5% |
| up | 287 | 1.58 | 0.00 | 12.4 | Zr85 12%, Zr80 12%, Zr84 12% |
| down | 278 | 0.16 | 1.00 | 14.6 | Se68 9%, Se67 9%, Se40 9% |
| down | 279 | 0.31 | 1.00 | 12 | Se55 16%, Se68 13%, Se40 10% |
| down | 280 | 0.56 | 1.00 | 12.2 | Se39 14%, Se66 13%, Se41 11% |
| down | 281 | 0.76 | 1.00 | 13.3 | Se41 12%, Se40 10%, Se67 10% |
| down | 282 | 0.81 | 1.00 | 9.8 | Se41 20%, Se65 14%, Se38 14% |
| down | 283 | 1.21 | 1.00 | 5.3 | Se39 26%, Se66 25%, Se65 17% |
| down | 284 | 1.40 | 0.00 | 6.5 | Zr82 27%, Zr88 27%, Se76 4% |
| down | 285 | 1.46 | 0.00 | 9.2 | Zr79 20%, Zr84 19%, Zr80 12% |
| down | 286 | 1.52 | 0.00 | 11.4 | Se40 19%, Se67 18%, Zr89 6% |
| down | 287 | 1.55 | 0.00 | 6.1 | Zr85 28%, Zr80 27%, Zr89 4% |
| down | 288 | 1.59 | 0.00 | 15.5 | Zr80 12%, Zr84 11%, Zr85 10% |

VASP's potentials at the atoms were these, in eV.

```
       1 -77.9703       2 -77.7517       3 -77.3163       4 -77.9721       5 -77.7514
       6 -77.3309       7 -91.1119       8 -90.9801       9 -90.9161      10 -90.7979
      11 -90.4146      12 -89.6858      13 -90.4547      14 -91.1870      15 -90.7922
      16 -91.1198      17 -91.0021      18 -90.9154      19 -90.7994      20 -90.3872
      21 -89.6856      22 -90.5425      23 -91.1897      24 -90.7918      25 -59.7743
      26 -59.8181      27 -59.7791      28 -59.0046      29 -59.7536      30 -59.8305
      31 -59.2823      32 -59.2654      33 -59.9323      34 -59.6493      35 -59.3235
      36 -58.8881      37 -59.8849      38 -58.8867      39 -58.1460      40 -58.2766
      41 -58.1584      42 -59.6295      43 -58.9987      44 -60.0963      45 -59.8777
      46 -60.0558      47 -59.6303      48 -59.7369      49 -59.3387      50 -59.2453
      51 -59.4674      52 -59.7760      53 -59.8216      54 -59.7847      55 -58.7856
      56 -59.7526      57 -59.8287      58 -59.2851      59 -59.2670      60 -59.9334
      61 -59.6468      62 -59.3248      63 -58.9201      64 -59.8817      65 -58.8852
      66 -58.1482      67 -58.2676      68 -58.3680      69 -59.6390      70 -59.0583
      71 -60.0960      72 -59.8797      73 -60.0563      74 -59.6304      75 -59.7372
      76 -59.3398      77 -59.2446      78 -59.4684      79 -87.1877      80 -87.1413
      81 -86.2161      82 -87.2975      83 -87.0738      84 -87.1899      85 -87.1409
      86 -86.2176      87 -85.9814      88 -87.2971      89 -87.0767
```

The point-charge model gives −0.175 eV for the images. Beyond 3.58 Å the 80 far atoms' potentials differ from the model's by +0.099 V, with a scatter of 0.237 V. So E_corr = −0.175 − (−2)(0.099) = +0.024 eV.

E_defect − E_perfect = −1290.6626 − (−1326.7909) = 36.128 eV.

With the second sampling of k the same atoms gave this.

```
   1 F= -.12942556E+04 E0= -.12942556E+04  d E =-.101384E-15  mag=    -0.0001
```

There the difference is −1294.2556 − (−1330.6538) = 36.398 eV. The error bar is √(0.270² + 0.473² + 0.001²), which is rounded to 0.55 eV.

Against the pure elements, with E_F = 0, E_f = 36.128 + (0.024) + (−22.533) + (−2)(2.708) = 8.20 ± 0.55 eV. It becomes 8.20 + (−4.18) = 4.02 eV when O-rich and 8.20 + (−3.16) = 5.05 eV when O-poor.

##### Charge −3

VASP printed this energy after each step of the relaxation, in eV, and then these last iterations.

```
   1 F= -.12863111E+04 E0= -.12863086E+04  d E =-.502243E-02  mag=    -0.8267
   1 F= -.12869377E+04 E0= -.12869344E+04  d E =-.128694E+04  mag=    -1.0091
   2 F= -.12869732E+04 E0= -.12869696E+04  d E =-.128697E+04  mag=    -1.0039
   3 F= -.12870329E+04 E0= -.12870302E+04  d E =-.128703E+04  mag=    -1.0006
   4 F= -.12870431E+04 E0= -.12870405E+04  d E =-.128704E+04  mag=    -0.9985
   5 F= -.12870639E+04 E0= -.12870612E+04  d E =-.128706E+04  mag=    -1.0023
   6 F= -.12870672E+04 E0= -.12870646E+04  d E =-.128707E+04  mag=    -1.0017
   7 F= -.12870760E+04 E0= -.12870734E+04  d E =-.128708E+04  mag=    -1.0016
   8 F= -.12870761E+04 E0= -.12870736E+04  d E =-.128708E+04  mag=    -0.9993
   9 F= -.12870794E+04 E0= -.12870768E+04  d E =-.128708E+04  mag=    -1.0000
   1 F= -.12870795E+04 E0= -.12870769E+04  d E =-.504291E-02  mag=    -1.0000

       N       E                     dE             d eps       ncg     rms          rms(c)
...
DAV:   6    -0.128708022469E+04   -0.23805E-02   -0.75478E-02  1424   0.334E-01    0.523E-01
DAV:   7    -0.128707882226E+04    0.14024E-02   -0.11041E-02  1376   0.173E-01    0.299E-01
DAV:   8    -0.128707921185E+04   -0.38959E-03   -0.52052E-03  1400   0.117E-01    0.263E-01
DAV:   9    -0.128707907965E+04    0.13220E-03   -0.49625E-03  1504   0.112E-01    0.998E-02
DAV:  10    -0.128707941993E+04   -0.34027E-03   -0.13262E-03  1184   0.616E-02    0.872E-02
DAV:  11    -0.128707946029E+04   -0.40362E-04   -0.16102E-04   656   0.237E-02
   1 F= -.12870795E+04 E0= -.12870769E+04  d E =-.504291E-02  mag=    -1.0000

  free  energy   TOTEN  =     -1287.07946029 eV
  energy  without entropy=    -1287.07441738  energy(sigma->0) =    -1287.07693883
```

It started from the perfect crystal's positions, with the bonds round one or two ions bent to hold the extra charge, slightly shaken. In 11 steps F fell by 0.77 eV, E0 ended at −1287.0769 eV, and the largest force ended at 0.035 eV/Å. The cell's moment is −1.00 μB. The relaxation and the second sampling of k took 43 min of wall time on 16 CPU cores.

Its atoms are O 1 to 6, Si 7 to 24, Se 25 to 78 and Zr 79 to 89. These are the relaxed atoms nearest to the defect, and any others that moved far or hold much spin, with the moments that VASP found in their spheres.

| Atom | From the defect (Å) | Offset x, y, z (Å) | Moved (Å) | Moment (μB) |
|---|---|---|---|---|
| Se40 | 2.57 | −1.66 −1.76 0.85 | 0.08 | 0.14 |
| Se67 | 2.57 | −1.67 1.77 0.85 | 0.08 | 0.13 |
| Se66 | 2.87 | 2.22 1.81 0.17 | 0.05 | −0.03 |
| Se39 | 2.87 | 2.22 −1.81 0.17 | 0.05 | −0.04 |
| Se41 | 2.94 | 0.63 0.01 2.87 | 0.14 | 0.05 |
| Se38 | 3.15 | −0.25 −2.12 −2.32 | 0.36 | −0.23 |
| Se65 | 3.16 | −0.26 2.13 −2.32 | 0.38 | −0.23 |
| Si21 | 3.38 | 1.99 1.83 −2.02 | 0.06 | 0.01 |
| Si12 | 3.38 | 1.99 −1.83 −2.02 | 0.07 | 0.01 |
| Zr87 | 3.58 | 0.06 3.58 0.07 | 0.09 | −0.01 |
| Se42 | 4.01 | −3.85 0.00 −1.12 | 0.07 | 0.00 |
| Zr81 | 4.04 | −1.17 −1.77 3.44 | 0.15 | −0.01 |
| Zr86 | 4.05 | −1.17 1.78 3.44 | 0.15 | −0.01 |
| Se28 | 4.25 | 2.80 0.00 −3.20 | 0.17 | −0.01 |
| Zr88 | 10.71 | 1.90 1.79 10.39 | 0.04 | −0.10 |
| Zr82 | 10.72 | 1.89 −1.79 10.39 | 0.03 | −0.10 |

VASP's levels round the last filled one were these, in eV.

```
 spin component 1
 k-point     1 :       0.2300   -0.0630    0.0000
  band No.  band energies     occupation
    278       2.4196      1.00000
    279       2.5622      1.00000
    280       2.7523      1.00000
    281       2.8824      1.00000
    282       3.2014      1.00000
    283       3.2701      1.00000
    284       3.6835      0.00000
    285       3.7787      0.00000
    286       3.7988      0.00000
    287       3.8539      0.00000
    288       3.8688      0.00000
    289       3.9243      0.00000
 spin component 2
 k-point     1 :       0.2300   -0.0630    0.0000
  band No.  band energies     occupation
    279       2.4959      1.00000
    280       2.7753      1.00000
    281       2.9607      1.00000
    282       3.0223      1.00000
    283       3.4118      1.00000
    284       3.5600      0.89783
    285       3.5959      0.10216
    286       3.6369      0.00002
    287       3.7436      0.00000
    288       3.7465      0.00000
    289       3.8295      0.00000
    290       3.8727      0.00000
```

The mean potential at the atoms differs from the perfect cell's so that +0.115 eV is added to each, and the perfect cell's highest filled level, 2.339 eV, is taken away. The shares are from VASP's projections on the atoms.

| Spin | Band | Level (eV) | Filling | Atoms spanned | Largest shares |
|---|---|---|---|---|---|
| up | 278 | 0.20 | 1.00 | 11.5 | Se65 14%, Se38 14%, Zr87 10% |
| up | 279 | 0.34 | 1.00 | 10.8 | Se55 19%, Se38 13%, Se65 12% |
| up | 280 | 0.53 | 1.00 | 10.8 | Se39 16%, Se66 16%, Se67 13% |
| up | 281 | 0.66 | 1.00 | 7.1 | Se41 33%, Se40 10%, Se67 10% |
| up | 282 | 0.98 | 1.00 | 9.5 | Se40 16%, Se67 16%, Se39 14% |
| up | 283 | 1.05 | 1.00 | 6.5 | Se39 21%, Se66 21%, Se40 18% |
| up | 284 | 1.46 | 0.00 | 8.4 | Zr79 20%, Zr84 20%, Zr80 13% |
| up | 285 | 1.55 | 0.00 | 4.8 | Zr80 32%, Zr85 32%, Zr84 3% |
| up | 286 | 1.57 | 0.00 | 15.5 | Zr83 10%, Zr89 10%, Zr84 9% |
| down | 279 | 0.27 | 1.00 | 12.4 | Se55 16%, Se68 12%, Se40 10% |
| down | 280 | 0.55 | 1.00 | 11.9 | Se39 14%, Se66 14%, Se67 12% |
| down | 281 | 0.74 | 1.00 | 12 | Se41 19%, Se40 11%, Se67 11% |
| down | 282 | 0.80 | 1.00 | 9.1 | Se65 18%, Se38 18%, Se41 16% |
| down | 283 | 1.19 | 1.00 | 6.4 | Se39 24%, Se66 24%, Se65 12% |
| down | 284 | 1.34 | 0.90 | 17.3 | Zr82 14%, Zr88 14%, Se40 6% |
| down | 285 | 1.37 | 0.10 | 12.9 | Zr79 16%, Zr84 15%, Zr85 8% |
| down | 286 | 1.41 | 0.00 | 10.5 | Zr82 19%, Zr88 18%, Se40 10% |
| down | 287 | 1.52 | 0.00 | 9.3 | Zr85 24%, Zr80 15%, Zr84 12% |
| down | 288 | 1.52 | 0.00 | 5.2 | Zr80 35%, Zr85 25%, Zr79 5% |

The defect, or an ion beside it, has given up one or more of the electrons that its nominal charge would keep. The orbital that holds the electron, or part of it, spans 17.3 atoms and lies near the conduction band's edge, so the electron has gone to the band. From this start the defect doesn't localise that carrier, so this isn't counted as a charge state of its own. The carrier is taken as free, which leaves out any weaker binding.

##### Charge −4

VASP printed this energy after each step of the relaxation, in eV, and then these last iterations.

```
   1 F= -.12826683E+04 E0= -.12826604E+04  d E =-.158810E-01
   1 F= -.12830397E+04 E0= -.12830335E+04  d E =-.128304E+04
   2 F= -.12832599E+04 E0= -.12832540E+04  d E =-.128326E+04
   3 F= -.12832586E+04 E0= -.12832528E+04  d E =-.128326E+04
   4 F= -.12833262E+04 E0= -.12833207E+04  d E =-.128333E+04
   5 F= -.12833160E+04 E0= -.12833103E+04  d E =-.128332E+04
   6 F= -.12833457E+04 E0= -.12833404E+04  d E =-.128335E+04
   7 F= -.12833440E+04 E0= -.12833385E+04  d E =-.128334E+04
   8 F= -.12833510E+04 E0= -.12833456E+04  d E =-.128335E+04
   9 F= -.12833514E+04 E0= -.12833460E+04  d E =-.128335E+04
  10 F= -.12833527E+04 E0= -.12833473E+04  d E =-.128335E+04
   1 F= -.12833532E+04 E0= -.12833477E+04  d E =-.109729E-01

       N       E                     dE             d eps       ncg     rms          rms(c)
...
DAV:   9    -0.128334837419E+04    0.25327E-01   -0.33111E-01   696   0.377E-01    0.644E-01
DAV:  10    -0.128336266655E+04   -0.14292E-01   -0.53693E-02   624   0.272E-01    0.106E+00
DAV:  11    -0.128334971417E+04    0.12952E-01   -0.15530E-01   632   0.200E-01    0.444E-01
DAV:  12    -0.128335236959E+04   -0.26554E-02   -0.32072E-02   656   0.213E-01    0.110E-01
DAV:  13    -0.128335313690E+04   -0.76731E-03   -0.33074E-03   616   0.845E-02    0.613E-02
DAV:  14    -0.128335318217E+04   -0.45273E-04   -0.47337E-04   328   0.270E-02
   1 F= -.12833532E+04 E0= -.12833477E+04  d E =-.109729E-01

  free  energy   TOTEN  =     -1283.35318217 eV
  energy  without entropy=    -1283.34220925  energy(sigma->0) =    -1283.34769571
```

It started from the perfect crystal's positions, slightly shaken. In 12 steps F fell by 0.68 eV, E0 ended at −1283.3477 eV, and the largest force ended at 0.031 eV/Å. Its electrons are even in number, and this run had no unpaired spins. The relaxation and the second sampling of k took 42 min of wall time on 16 CPU cores.

Its atoms are O 1 to 6, Si 7 to 24, Se 25 to 78 and Zr 79 to 89. These are the relaxed atoms nearest to the defect, and any others that moved far.

| Atom | From the defect (Å) | Offset x, y, z (Å) | Moved (Å) |
|---|---|---|---|
| Se40 | 2.55 | −1.67 −1.74 0.83 | 0.09 |
| Se67 | 2.56 | −1.67 1.75 0.83 | 0.09 |
| Se66 | 2.90 | 2.24 1.84 0.17 | 0.08 |
| Se39 | 2.92 | 2.25 −1.85 0.17 | 0.10 |
| Se41 | 2.94 | 0.63 0.01 2.87 | 0.14 |
| Se38 | 3.02 | −0.27 −1.99 −2.26 | 0.22 |
| Se65 | 3.05 | −0.27 2.01 −2.28 | 0.24 |
| Si21 | 3.36 | 1.96 1.82 −2.04 | 0.06 |
| Si12 | 3.36 | 1.97 −1.82 −2.03 | 0.06 |
| Zr87 | 3.58 | 0.02 −3.58 0.04 | 0.05 |
| Zr81 | 4.00 | −1.18 −1.77 3.39 | 0.19 |
| Zr86 | 4.01 | −1.18 1.78 3.39 | 0.18 |
| Se42 | 4.01 | −3.85 0.00 −1.12 | 0.07 |
| Se28 | 4.27 | 2.86 0.00 −3.17 | 0.09 |

VASP's levels round the last filled one were these, in eV.

```
 k-point     1 :       0.2300   -0.0630    0.0000
  band No.  band energies     occupation
    279       2.6442      2.00000
    280       2.7675      2.00000
    281       2.9777      2.00000
    282       3.1040      2.00000
    283       3.3831      2.00000
    284       3.6401      1.77069
    285       3.6741      0.22885
    286       3.7067      0.00045
    287       3.8051      0.00000
    288       3.8190      0.00000
    289       3.8427      0.00000
    290       3.9010      0.00000
```

The mean potential at the atoms differs from the perfect cell's so that +0.098 eV is added to each, and the perfect cell's highest filled level, 2.339 eV, is taken away. The shares are from VASP's projections on the atoms.

| Band | Level (eV) | Filling | Atoms spanned | Largest shares |
|---|---|---|---|---|
| 279 | 0.40 | 1.00 | 11.7 | Se55 18%, Se65 11%, Se38 11% |
| 280 | 0.53 | 1.00 | 14.2 | Se40 12%, Se67 12%, Se39 11% |
| 281 | 0.74 | 1.00 | 9.2 | Se41 25%, Se40 12%, Se67 12% |
| 282 | 0.86 | 1.00 | 9.2 | Se38 15%, Se65 15%, Se66 15% |
| 283 | 1.14 | 1.00 | 6.7 | Se40 24%, Se67 24%, Se66 12% |
| 284 | 1.40 | 0.89 | 19.2 | Zr82 9%, Zr88 9%, Se65 8% |
| 285 | 1.43 | 0.11 | 14.2 | Se38 14%, Se65 14%, Zr79 8% |
| 286 | 1.47 | 0.00 | 10.1 | Zr82 20%, Zr88 19%, Zr84 9% |
| 287 | 1.56 | 0.00 | 9.3 | Zr80 20%, Zr85 19%, Zr89 13% |
| 288 | 1.58 | 0.00 | 13 | Zr83 15%, Zr89 15%, Zr85 9% |

The defect, or an ion beside it, has given up one or more of the electrons that its nominal charge would keep. The orbital that holds the electron, or part of it, spans 19.2 atoms and lies near the conduction band's edge, so the electron has gone to the band. From this start the defect doesn't localise that carrier, so this isn't counted as a charge state of its own. The carrier is taken as free, which leaves out any weaker binding.

##### Its transition levels

Its lowest states cross where E_F = (8.20 − (6.11))/2 = 1.05 eV, from 0 to −2.

#### The Zr interstitial, from void 6

##### Charge +4

VASP printed this energy after each step of the relaxation, in eV, and then these last iterations.

```
   1 F= -.13610661E+04 E0= -.13610583E+04  d E =-.156249E-01
   1 F= -.13614717E+04 E0= -.13614666E+04  d E =-.136147E+04
   2 F= -.13617233E+04 E0= -.13617197E+04  d E =-.136172E+04
   3 F= -.13616238E+04 E0= -.13616204E+04  d E =-.136162E+04
   4 F= -.13618485E+04 E0= -.13618439E+04  d E =-.136185E+04
   5 F= -.13602607E+04 E0= -.13602538E+04  d E =-.136026E+04
   6 F= -.13616654E+04 E0= -.13616617E+04  d E =-.136167E+04
   7 F= -.13618428E+04 E0= -.13618391E+04  d E =-.136184E+04
   8 F= -.13616653E+04 E0= -.13616615E+04  d E =-.136167E+04
   9 F= -.13618711E+04 E0= -.13618667E+04  d E =-.136187E+04
  10 F= -.13618201E+04 E0= -.13618159E+04  d E =-.136182E+04
  11 F= -.13618920E+04 E0= -.13618875E+04  d E =-.136189E+04
  12 F= -.13618542E+04 E0= -.13618500E+04  d E =-.136185E+04
  13 F= -.13619186E+04 E0= -.13619145E+04  d E =-.136192E+04
  14 F= -.13619141E+04 E0= -.13619111E+04  d E =-.136191E+04
  15 F= -.13619082E+04 E0= -.13619051E+04  d E =-.136191E+04
  16 F= -.13618390E+04 E0= -.13618355E+04  d E =-.136184E+04
  17 F= -.13619112E+04 E0= -.13619083E+04  d E =-.136191E+04
  18 F= -.13618511E+04 E0= -.13618479E+04  d E =-.136185E+04
  19 F= -.13614493E+04 E0= -.13614456E+04  d E =-.136145E+04
  20 F= -.13618053E+04 E0= -.13618017E+04  d E =-.136181E+04
   1 F= -.13618596E+04 E0= -.13618560E+04  d E =-.724187E-02
   1 F= -.13619324E+04 E0= -.13619271E+04  d E =-.105367E-01

       N       E                     dE             d eps       ncg     rms          rms(c)
DAV:   1    -0.136194191600E+04   -0.13619E+04   -0.59502E-02   376   0.108E-01    0.181E+00
DAV:   2    -0.136192236594E+04    0.19550E-01   -0.37163E-02   400   0.156E-01    0.561E-01
DAV:   3    -0.136193241383E+04   -0.10048E-01   -0.27435E-03   352   0.937E-02    0.452E-01
DAV:   4    -0.136193240113E+04    0.12699E-04   -0.80348E-04   344   0.286E-02
   1 F= -.13619324E+04 E0= -.13619271E+04  d E =-.105367E-01

  free  energy   TOTEN  =     -1361.93240113 eV
  energy  without entropy=    -1361.92186443  energy(sigma->0) =    -1361.92713278
```

At this charge every ion could keep its nominal one. It started from PET-MAD's structure, slightly shaken. In 23 steps F fell by 0.87 eV, E0 ended at −1361.9271 eV, and the largest force ended at 0.171 eV/Å. Its electrons are even in number, and this run had no unpaired spins. The relaxation and the second sampling of k took 207 min of wall time on 16 CPU cores.

Its atoms are O 1 to 6, Si 7 to 24, Se 25 to 78 and Zr 79 to 91. These are the relaxed atoms nearest to the defect, and any others that moved far.

| Atom | From the defect (Å) | Offset x, y, z (Å) | Moved (Å) |
|---|---|---|---|
| Zr91 (the defect's) | 0.00 | 0.00 0.00 0.00 |  |
| Se67 | 2.55 | 2.48 −0.01 −0.55 | 0.20 |
| Se63 | 2.66 | 0.87 1.90 1.64 | 0.22 |
| Se36 | 2.66 | 0.87 −1.91 1.64 | 0.20 |
| Se69 | 2.95 | 0.01 1.70 −2.41 | 0.31 |
| Se42 | 2.96 | 0.01 −1.73 −2.41 | 0.31 |
| Se35 | 3.25 | −1.99 0.00 2.57 | 0.65 |
| Si10 | 3.71 | −1.12 −0.02 −3.54 | 0.14 |
| Zr87 | 3.77 | 3.08 0.00 2.17 | 0.29 |
| Si20 | 3.84 | −0.72 1.82 3.31 | 0.07 |
| Si11 | 3.84 | −0.73 −1.83 3.30 | 0.06 |
| O2 | 3.96 | −2.63 −0.02 −2.97 | 0.12 |
| Se40 | 4.43 | 2.54 3.57 −0.61 | 0.23 |
| Zr88 | 4.92 | 4.30 1.82 −1.55 | 0.24 |
| Zr81 | 5.25 | 3.26 3.58 2.02 | 0.44 |

VASP's levels round the last filled one were these, in eV.

```
 k-point     1 :       0.2300   -0.0630    0.0000
  band No.  band energies     occupation
    287       2.4773      2.00000
    288       2.5046      2.00000
    289       2.6475      2.00000
    290       2.6806      2.00000
    291       2.7043      2.00000
    292       2.8773      1.78288
    293       2.9122      0.21712
    294       3.1183      0.00000
    295       3.3295      0.00000
    296       3.3613      0.00000
    297       3.5989      0.00000
    298       3.7392      0.00000
```

The mean potential at the atoms differs from the perfect cell's so that −0.114 eV is added to each, and the perfect cell's highest filled level, 2.339 eV, is taken away. The shares are from VASP's projections on the atoms.

| Band | Level (eV) | Filling | Atoms spanned | Largest shares |
|---|---|---|---|---|
| 289 | 0.19 | 1.00 | 18.2 | Se77 12%, Se50 12%, Se76 7% |
| 290 | 0.23 | 1.00 | 22.3 | Se49 10%, Se76 10%, Se50 6% |
| 291 | 0.25 | 1.00 | 15.3 | Se32 12%, Se59 12%, Se56 10% |
| 292 | 0.42 | 0.89 | 13.5 | Se49 11%, Se76 11%, Se52 11% |
| 293 | 0.46 | 0.11 | 2.2 | Zr91 66%, Zr82 4%, Zr88 4% |
| 294 | 0.66 | 0.00 | 2 | Zr91 70%, Zr87 4%, Si19 3% |
| 295 | 0.88 | 0.00 | 5.3 | Zr87 32%, Zr81 22%, Zr91 18% |
| 296 | 0.91 | 0.00 | 2.3 | Zr91 65%, Zr81 6%, Se63 4% |
| 297 | 1.15 | 0.00 | 5.7 | Zr82 27%, Zr88 27%, Zr91 14% |
| 298 | 1.29 | 0.00 | 4 | Zr82 35%, Zr88 35%, Zr91 4% |

VASP's potentials at the atoms were these, in eV.

```
       1 -76.6548       2 -77.4500       3 -78.0255       4 -76.6544       5 -77.4959
       6 -78.0345       7 -89.8554       8 -90.3601       9 -89.7992      10 -90.7884
      11 -91.5540      12 -90.5741      13 -90.9010      14 -89.8115      15 -89.9104
      16 -89.8533      17 -90.3767      18 -89.7997      19 -90.9760      20 -91.5523
      21 -90.5581      22 -90.9042      23 -89.8121      24 -89.9068      25 -58.6180
      26 -59.2335      27 -58.9681      28 -59.6117      29 -58.6524      30 -58.7399
      31 -58.5072      32 -58.3033      33 -58.7474      34 -59.1883      35 -60.8498
      36 -60.6961      37 -59.0889      38 -59.6374      39 -59.7187      40 -59.4639
      41 -59.3977      42 -60.3050      43 -59.6983      44 -58.6906      45 -58.6495
      46 -58.9811      47 -58.8673      48 -58.8242      49 -58.2701      50 -58.2354
      51 -59.5896      52 -58.6145      53 -59.2260      54 -58.9628      55 -59.6148
      56 -58.6516      57 -58.7403      58 -58.4645      59 -58.3027      60 -58.7460
      61 -59.2167      62 -60.3458      63 -60.7057      64 -59.0890      65 -59.6330
      66 -59.6171      67 -60.3073      68 -59.4052      69 -60.3135      70 -59.7029
      71 -58.6868      72 -58.6496      73 -58.9526      74 -58.8289      75 -58.8107
      76 -58.2648      77 -58.2458      78 -59.5601      79 -86.5209      80 -86.2190
      81 -87.3014      82 -87.2351      83 -86.1943      84 -86.2074      85 -86.5198
      86 -86.2033      87 -87.5001      88 -87.2316      89 -86.1995      90 -86.2107
      91 -88.6021
```

The point-charge model gives −0.699 eV for the images. Beyond 3.58 Å the 84 far atoms' potentials differ from the model's by +0.013 V, with a scatter of 0.291 V. So E_corr = −0.699 − (+4)(0.013) = −0.750 eV.

E_defect − E_perfect = −1361.9271 − (−1326.7909) = −35.136 eV.

With the second sampling of k the same atoms gave this.

```
   1 F= -.13656032E+04 E0= -.13655992E+04  d E =-.803000E-02
```

There the difference is −1365.5992 − (−1330.6538) = −34.945 eV. The error bar is √(0.191² + 1.165² + 0.032²), which is rounded to 1.18 eV.

Against the pure elements, with E_F = 0, E_f = −35.136 + (−0.750) − (−22.533) + (+4)(2.708) = −2.52 ± 1.18 eV. It becomes −2.52 − (−4.18) = 1.66 eV when O-rich and −2.52 − (−3.16) = 0.64 eV when O-poor.

##### Charge +3

VASP printed this energy after each step of the relaxation, in eV, and then these last iterations.

```
   1 F= -.13582516E+04 E0= -.13582513E+04  d E =-.554453E-03  mag=     1.0031
   1 F= -.13589580E+04 E0= -.13589580E+04  d E =-.135896E+04  mag=     1.0007
   2 F= -.13591374E+04 E0= -.13591374E+04  d E =-.135914E+04  mag=     0.9998
   3 F= -.13592369E+04 E0= -.13592369E+04  d E =-.135924E+04  mag=     0.9994
   4 F= -.13592783E+04 E0= -.13592783E+04  d E =-.135928E+04  mag=     0.9999
   5 F= -.13593156E+04 E0= -.13593156E+04  d E =-.135932E+04  mag=     1.0009
   6 F= -.13593368E+04 E0= -.13593368E+04  d E =-.135934E+04  mag=     0.9998
   7 F= -.13593495E+04 E0= -.13593495E+04  d E =-.135935E+04  mag=     1.0001
   8 F= -.13593545E+04 E0= -.13593545E+04  d E =-.135935E+04  mag=     1.0003
   9 F= -.13593603E+04 E0= -.13593603E+04  d E =-.135936E+04  mag=     0.9998
  10 F= -.13593622E+04 E0= -.13593622E+04  d E =-.135936E+04  mag=     1.0001
  11 F= -.13593642E+04 E0= -.13593642E+04  d E =-.135936E+04  mag=     0.9999
   1 F= -.13593649E+04 E0= -.13593649E+04  d E =-.201825E-13  mag=     1.0000

       N       E                     dE             d eps       ncg     rms          rms(c)
...
DAV:   5    -0.135937955602E+04    0.66062E-02   -0.50467E-02  1504   0.394E-01    0.334E-01
DAV:   6    -0.135937151738E+04    0.80386E-02   -0.13197E-02  1656   0.265E-01    0.161E-01
DAV:   7    -0.135936609985E+04    0.54175E-02   -0.10864E-02  1800   0.281E-01    0.125E-01
DAV:   8    -0.135936466497E+04    0.14349E-02   -0.10796E-02  1616   0.237E-01    0.102E-01
DAV:   9    -0.135936496150E+04   -0.29653E-03   -0.46963E-03  1216   0.103E-01    0.112E-01
DAV:  10    -0.135936488652E+04    0.74976E-04   -0.38404E-04   800   0.348E-02
   1 F= -.13593649E+04 E0= -.13593649E+04  d E =-.201825E-13  mag=     1.0000

  free  energy   TOTEN  =     -1359.36488652 eV
  energy  without entropy=    -1359.36488652  energy(sigma->0) =    -1359.36488652
```

It has 1 electron more than the nominal charges would give. It started from PET-MAD's structure, with the bonds round one or two ions bent to hold the extra charge, slightly shaken. In 13 steps F fell by 1.11 eV, E0 ended at −1359.3649 eV, and the largest force ended at 0.034 eV/Å. The cell's moment is 1.00 μB. The relaxation and the second sampling of k took 51 min of wall time on 16 CPU cores.

Its atoms are O 1 to 6, Si 7 to 24, Se 25 to 78 and Zr 79 to 91. These are the relaxed atoms nearest to the defect, and any others that moved far or hold much spin, with the moments that VASP found in their spheres.

| Atom | From the defect (Å) | Offset x, y, z (Å) | Moved (Å) | Moment (μB) |
|---|---|---|---|---|
| Zr91 (the defect's) | 0.00 | 0.00 0.00 0.00 |  | 0.64 |
| Se67 | 2.65 | 2.58 0.00 −0.60 | 0.11 | −0.01 |
| Se63 | 2.67 | 0.99 1.90 1.59 | 0.17 | −0.01 |
| Se36 | 2.67 | 0.99 −1.90 1.58 | 0.17 | −0.01 |
| Se69 | 2.95 | 0.16 1.72 −2.38 | 0.30 | −0.01 |
| Se42 | 2.95 | 0.17 −1.73 −2.38 | 0.30 | −0.01 |
| Se35 | 3.05 | −1.83 0.00 2.44 | 0.80 | −0.01 |
| Si10 | 3.61 | −0.96 −0.01 −3.48 | 0.15 | 0.00 |
| Si11 | 3.77 | −0.59 −1.83 3.24 | 0.15 | 0.01 |
| Si20 | 3.77 | −0.59 1.82 3.25 | 0.15 | 0.01 |
| O2 | 3.79 | −2.47 −0.02 −2.87 | 0.16 | 0.00 |
| Zr87 | 3.82 | 3.19 0.01 2.11 | 0.20 | 0.02 |
| Se40 | 4.48 | 2.61 −3.58 −0.65 | 0.13 | 0.00 |
| O6 | 4.94 | 0.14 1.62 4.67 | 0.24 | 0.00 |
| Zr81 | 5.26 | 3.32 −3.58 1.98 | 0.34 | 0.00 |

VASP's levels round the last filled one were these, in eV.

```
 spin component 1
 k-point     1 :       0.2300   -0.0630    0.0000
  band No.  band energies     occupation
    288       2.5088      1.00000
    289       2.5828      1.00000
    290       2.6239      1.00000
    291       2.6648      1.00000
    292       2.7171      1.00000
    293       2.9222      1.00000
    294       3.3495      0.00000
    295       3.4528      0.00000
    296       3.6642      0.00000
    297       3.7509      0.00000
    298       3.8611      0.00000
    299       4.0956      0.00000
 spin component 2
 k-point     1 :       0.2300   -0.0630    0.0000
  band No.  band energies     occupation
    287       2.3872      1.00000
    288       2.5112      1.00000
    289       2.5873      1.00000
    290       2.6579      1.00000
    291       2.7174      1.00000
    292       2.9218      1.00000
    293       3.4544      0.00000
    294       3.6584      0.00000
    295       3.7152      0.00000
    296       3.8643      0.00000
    297       3.9458      0.00000
    298       4.1401      0.00000
```

The mean potential at the atoms differs from the perfect cell's so that −0.125 eV is added to each, and the perfect cell's highest filled level, 2.339 eV, is taken away. The shares are from VASP's projections on the atoms.

| Spin | Band | Level (eV) | Filling | Atoms spanned | Largest shares |
|---|---|---|---|---|---|
| up | 289 | 0.12 | 1.00 | 13.9 | Se29 11%, Se56 11%, Se32 11% |
| up | 290 | 0.16 | 1.00 | 3.2 | Zr91 55%, Se77 4% |
| up | 291 | 0.20 | 1.00 | 15.5 | Zr91 14%, Se50 12%, Se77 11% |
| up | 292 | 0.25 | 1.00 | 16.4 | Se49 11%, Se76 11%, Se74 9% |
| up | 293 | 0.46 | 1.00 | 11.9 | Se49 12%, Se76 12%, Se52 11% |
| up | 294 | 0.89 | 0.00 | 2.9 | Zr91 57%, Zr87 7%, Zr81 5% |
| up | 295 | 0.99 | 0.00 | 5.7 | Zr87 30%, Zr81 25%, Zr91 13% |
| up | 296 | 1.20 | 0.00 | 3 | Zr91 56%, Zr88 9%, Zr82 8% |
| up | 297 | 1.29 | 0.00 | 5.7 | Zr82 26%, Zr88 26%, Zr91 18% |
| up | 298 | 1.40 | 0.00 | 5.2 | Zr82 30%, Zr88 29%, Zr91 14% |
| down | 289 | 0.12 | 1.00 | 11.7 | Se29 13%, Se56 13%, Se32 12% |
| down | 290 | 0.19 | 1.00 | 14.1 | Se77 15%, Se50 14%, Se76 9% |
| down | 291 | 0.25 | 1.00 | 16.4 | Se49 11%, Se76 11%, Se74 9% |
| down | 292 | 0.46 | 1.00 | 11.9 | Se49 12%, Se76 12%, Se52 11% |
| down | 293 | 0.99 | 0.00 | 4.7 | Zr87 35%, Zr81 29%, Zr91 4% |
| down | 294 | 1.19 | 0.00 | 6.5 | Zr91 30%, Zr82 17%, Zr88 17% |
| down | 295 | 1.25 | 0.00 | 6.1 | Zr88 25%, Zr82 25%, Zr91 19% |
| down | 296 | 1.40 | 0.00 | 5.7 | Zr91 33%, Zr82 18%, Zr88 18% |
| down | 297 | 1.48 | 0.00 | 5.4 | Zr91 32%, Zr87 24%, Zr81 13% |

VASP's potentials at the atoms were these, in eV.

```
       1 -76.7039       2 -77.5823       3 -77.9577       4 -76.7049       5 -77.5716
       6 -77.9586       7 -89.9001       8 -90.4946       9 -89.8954      10 -90.8525
      11 -91.4005      12 -90.5446      13 -90.8754      14 -89.8882      15 -89.8631
      16 -89.8984      17 -90.4959      18 -89.8967      19 -90.9992      20 -91.4041
      21 -90.5394      22 -90.8758      23 -89.8899      24 -89.8619      25 -58.5550
      26 -59.3465      27 -59.0995      28 -59.6025      29 -58.7529      30 -58.8403
      31 -58.6034      32 -58.4140      33 -58.7888      34 -59.3105      35 -60.7086
      36 -60.4913      37 -59.0391      38 -59.5713      39 -59.5966      40 -59.3519
      41 -59.2594      42 -60.2796      43 -59.6130      44 -58.7894      45 -58.6420
      46 -59.0596      47 -58.7171      48 -58.7646      49 -58.1873      50 -58.1429
      51 -59.5773      52 -58.5546      53 -59.3470      54 -59.0862      55 -59.6058
      56 -58.7554      57 -58.8420      58 -58.5881      59 -58.4167      60 -58.7877
      61 -59.2946      62 -60.2300      63 -60.4913      64 -59.0355      65 -59.5744
      66 -59.5561      67 -59.8900      68 -59.2596      69 -60.2778      70 -59.6132
      71 -58.7911      72 -58.6439      73 -59.0425      74 -58.7088      75 -58.7603
      76 -58.1831      77 -58.1451      78 -59.5507      79 -86.6028      80 -86.3079
      81 -87.2181      82 -87.1147      83 -86.1693      84 -86.1305      85 -86.6061
      86 -86.2889      87 -87.3507      88 -87.1112      89 -86.1732      90 -86.1401
      91 -87.5580
```

The point-charge model gives −0.393 eV for the images. Beyond 3.58 Å the 84 far atoms' potentials differ from the model's by −0.049 V, with a scatter of 0.246 V. So E_corr = −0.393 − (+3)(−0.049) = −0.245 eV.

E_defect − E_perfect = −1359.3649 − (−1326.7909) = −32.574 eV.

With the second sampling of k the same atoms gave this.

```
   1 F= -.13630833E+04 E0= -.13630833E+04  d E =-.195787E-29  mag=     1.0002
```

There the difference is −1363.0833 − (−1330.6538) = −32.429 eV. The error bar is √(0.145² + 0.739² + 0.002²), which is rounded to 0.76 eV.

Against the pure elements, with E_F = 0, E_f = −32.574 + (−0.245) − (−22.533) + (+3)(2.708) = −2.16 ± 0.76 eV. It becomes −2.16 − (−4.18) = 2.02 eV when O-rich and −2.16 − (−3.16) = 0.99 eV when O-poor.

##### Charge +2

VASP printed this energy after each step of the relaxation, in eV, and then these last iterations.

```
   1 F= -.13543898E+04 E0= -.13543898E+04  d E =-.117209E-27  mag=     2.0008
   1 F= -.13553927E+04 E0= -.13553927E+04  d E =-.135539E+04  mag=     2.0002
   2 F= -.13556835E+04 E0= -.13556835E+04  d E =-.135568E+04  mag=     2.0005
   3 F= -.13558943E+04 E0= -.13558943E+04  d E =-.135589E+04  mag=     2.0006
   4 F= -.13559338E+04 E0= -.13559338E+04  d E =-.135593E+04  mag=     2.0016
   5 F= -.13559710E+04 E0= -.13559710E+04  d E =-.135597E+04  mag=     1.9989
   6 F= -.13559791E+04 E0= -.13559791E+04  d E =-.135598E+04  mag=     2.0005
   7 F= -.13559913E+04 E0= -.13559913E+04  d E =-.135599E+04  mag=     1.9997
   8 F= -.13559918E+04 E0= -.13559918E+04  d E =-.135599E+04  mag=     2.0002
   9 F= -.13559963E+04 E0= -.13559963E+04  d E =-.135600E+04  mag=     2.0008
  10 F= -.13559971E+04 E0= -.13559971E+04  d E =-.135600E+04  mag=     2.0000
  11 F= -.13559989E+04 E0= -.13559989E+04  d E =-.135600E+04  mag=     1.9998
   1 F= -.13559998E+04 E0= -.13559998E+04  d E =-.232239E-32  mag=     2.0000

       N       E                     dE             d eps       ncg     rms          rms(c)
...
DAV:   7    -0.135600364205E+04    0.89806E-02   -0.19114E-02  1736   0.349E-01    0.191E-01
DAV:   8    -0.135599992972E+04    0.37123E-02   -0.20596E-02  1656   0.350E-01    0.136E-01
DAV:   9    -0.135600026115E+04   -0.33143E-03   -0.10836E-02  1264   0.161E-01    0.149E-01
DAV:  10    -0.135600016113E+04    0.10001E-03   -0.18876E-03  1352   0.701E-02    0.958E-02
DAV:  11    -0.135599984012E+04    0.32102E-03   -0.97021E-04  1040   0.948E-02    0.332E-02
DAV:  12    -0.135599981763E+04    0.22485E-04   -0.10132E-03  1104   0.574E-02
   1 F= -.13559998E+04 E0= -.13559998E+04  d E =-.232239E-32  mag=     2.0000

  free  energy   TOTEN  =     -1355.99981763 eV
  energy  without entropy=    -1355.99981763  energy(sigma->0) =    -1355.99981763
```

It has 2 electrons more than the nominal charges would give. It started from PET-MAD's structure, with the bonds round one or two ions bent to hold the extra charge, slightly shaken. In 13 steps F fell by 1.61 eV, E0 ended at −1355.9998 eV, and the largest force ended at 0.053 eV/Å. The cell's moment is 2.00 μB. The relaxation and the second sampling of k took 84 min of wall time on 16 CPU cores.

Its atoms are O 1 to 6, Si 7 to 24, Se 25 to 78 and Zr 79 to 91. These are the relaxed atoms nearest to the defect, and any others that moved far or hold much spin, with the moments that VASP found in their spheres.

| Atom | From the defect (Å) | Offset x, y, z (Å) | Moved (Å) | Moment (μB) |
|---|---|---|---|---|
| Zr91 (the defect's) | 0.00 | 0.00 0.00 0.00 |  | 1.07 |
| Se67 | 2.68 | 2.63 0.00 −0.49 | 0.09 | −0.01 |
| Se36 | 2.72 | 1.02 −1.84 1.73 | 0.09 | −0.01 |
| Se63 | 2.73 | 1.02 1.84 1.73 | 0.09 | −0.01 |
| Se69 | 2.92 | 0.26 1.73 −2.33 | 0.24 | −0.01 |
| Se42 | 2.92 | 0.26 −1.74 −2.33 | 0.24 | −0.01 |
| Se35 | 3.36 | −1.85 0.00 2.80 | 0.54 | −0.01 |
| Si10 | 3.50 | −0.86 −0.01 −3.40 | 0.11 | 0.01 |
| O2 | 3.66 | −2.37 −0.01 −2.79 | 0.12 | 0.00 |
| Zr87 | 3.90 | 3.20 0.00 2.22 | 0.15 | 0.06 |
| Si20 | 3.90 | −0.52 1.80 3.42 | 0.09 | 0.01 |
| Si11 | 3.90 | −0.52 −1.80 3.42 | 0.09 | 0.01 |
| Se40 | 4.47 | 2.62 −3.58 −0.55 | 0.07 | 0.00 |
| Si19 | 4.91 | −0.89 3.58 −3.25 | 0.22 | 0.03 |

VASP's levels round the last filled one were these, in eV.

```
 spin component 1
 k-point     1 :       0.2300   -0.0630    0.0000
  band No.  band energies     occupation
    289       2.4927      1.00000
    290       2.5299      1.00000
    291       2.5840      1.00000
    292       2.7587      1.00000
    293       3.2230      1.00000
    294       3.3847      1.00000
    295       3.7262      0.00000
    296       3.9133      0.00000
    297       3.9767      0.00000
    298       4.1502      0.00000
    299       4.2031      0.00000
    300       4.4431      0.00000
 spin component 2
 k-point     1 :       0.2300   -0.0630    0.0000
  band No.  band energies     occupation
    287       2.3327      1.00000
    288       2.3761      1.00000
    289       2.4958      1.00000
    290       2.5315      1.00000
    291       2.5849      1.00000
    292       2.7590      1.00000
    293       3.7657      0.00000
    294       3.9627      0.00000
    295       4.0152      0.00000
    296       4.1877      0.00000
    297       4.2312      0.00000
    298       4.4298      0.00000
```

The mean potential at the atoms differs from the perfect cell's so that −0.137 eV is added to each, and the perfect cell's highest filled level, 2.339 eV, is taken away. The shares are from VASP's projections on the atoms.

| Spin | Band | Level (eV) | Filling | Atoms spanned | Largest shares |
|---|---|---|---|---|---|
| up | 291 | 0.11 | 1.00 | 18.1 | Se49 10%, Se76 10%, Se77 8% |
| up | 292 | 0.28 | 1.00 | 12.1 | Se49 12%, Se76 12%, Se52 10% |
| up | 293 | 0.75 | 1.00 | 1.6 | Zr91 78%, Zr82 3%, Zr88 3% |
| up | 294 | 0.91 | 1.00 | 2.3 | Zr91 65%, Zr87 5%, Zr82 3% |
| up | 295 | 1.25 | 0.00 | 5.8 | Zr87 29%, Zr81 26%, Zr91 10% |
| up | 296 | 1.44 | 0.00 | 5.6 | Zr82 28%, Zr88 28%, Zr91 8% |
| up | 297 | 1.50 | 0.00 | 4.7 | Zr82 32%, Zr88 32%, Zr91 7% |
| down | 291 | 0.11 | 1.00 | 18 | Se49 10%, Se76 10%, Se77 8% |
| down | 292 | 0.28 | 1.00 | 12.2 | Se49 12%, Se76 12%, Se52 10% |
| down | 293 | 1.29 | 0.00 | 5.4 | Zr87 31%, Zr81 28%, Zr88 5% |
| down | 294 | 1.49 | 0.00 | 4.6 | Zr82 32%, Zr88 32%, Zr81 5% |
| down | 295 | 1.54 | 0.00 | 5 | Zr88 31%, Zr82 31%, Zr87 7% |

VASP's potentials at the atoms were these, in eV.

```
       1 -76.9008       2 -77.5445       3 -77.7434       4 -76.9004       5 -77.5046
       6 -77.7450       7 -90.0845       8 -90.5343       9 -90.0396      10 -90.7260
      11 -91.0851      12 -90.4280      13 -90.7319      14 -90.0900      15 -89.9837
      16 -90.0837      17 -90.5247      18 -90.0395      19 -90.7887      20 -91.0858
      21 -90.4211      22 -90.7322      23 -90.0910      24 -89.9844      25 -58.7411
      26 -59.3846      27 -59.1671      28 -59.5068      29 -58.8786      30 -58.9671
      31 -58.6457      32 -58.5017      33 -58.9526      34 -59.2932      35 -60.2312
      36 -60.0483      37 -59.1434      38 -59.4158      39 -59.4231      40 -59.1004
      41 -59.0218      42 -60.0454      43 -59.4478      44 -58.9920      45 -58.8301
      46 -59.1997      47 -58.8217      48 -58.8817      49 -58.3504      50 -58.2985
      51 -59.4687      52 -58.7406      53 -59.3839      54 -59.1577      55 -59.5087
      56 -58.8786      57 -58.9677      58 -58.6405      59 -58.5006      60 -58.9515
      61 -59.2567      62 -59.9126      63 -60.0459      64 -59.1385      65 -59.4034
      66 -59.3847      67 -59.5394      68 -59.0189      69 -60.0470      70 -59.4441
      71 -58.9907      72 -58.8327      73 -59.1834      74 -58.8223      75 -58.8820
      76 -58.3493      77 -58.2995      78 -59.4596      79 -86.6479      80 -86.3935
      81 -86.9727      82 -86.8888      83 -86.3382      84 -86.2551      85 -86.6469
      86 -86.3790      87 -87.0152      88 -86.8856      89 -86.3399      90 -86.2612
      91 -86.2862
```

The point-charge model gives −0.175 eV for the images. Beyond 3.58 Å the 83 far atoms' potentials differ from the model's by −0.086 V, with a scatter of 0.164 V. So E_corr = −0.175 − (+2)(−0.086) = −0.004 eV.

E_defect − E_perfect = −1355.9998 − (−1326.7909) = −29.209 eV.

With the second sampling of k the same atoms gave this.

```
   1 F= -.13597517E+04 E0= -.13597517E+04  d E =-.227810E-33  mag=     2.0007
```

There the difference is −1359.7517 − (−1330.6538) = −29.098 eV. The error bar is √(0.111² + 0.327² + 0.002²), which is rounded to 0.35 eV.

Against the pure elements, with E_F = 0, E_f = −29.209 + (−0.004) − (−22.533) + (+2)(2.708) = −1.26 ± 0.35 eV. It becomes −1.26 − (−4.18) = 2.92 eV when O-rich and −1.26 − (−3.16) = 1.89 eV when O-poor.

##### Its transition levels

Its lowest states cross where E_F = (−2.16 − (−2.52))/1 = 0.36 eV, from +4 to +3 and E_F = (−1.26 − (−2.16))/1 = 0.90 eV, from +3 to +2.

#### The Zr-on-Si antisite, on site Si6

##### Charge 0

VASP printed this energy after each step of the relaxation, in eV, and then these last iterations.

```
   1 F= -.13420779E+04 E0= -.13420779E+04  d E =-.512217E-12
   1 F= -.13418945E+04 E0= -.13418945E+04  d E =-.134189E+04
   2 F= -.13421795E+04 E0= -.13421795E+04  d E =-.134218E+04
   3 F= -.13422076E+04 E0= -.13422076E+04  d E =-.134221E+04
   4 F= -.13422560E+04 E0= -.13422560E+04  d E =-.134226E+04
   5 F= -.13422591E+04 E0= -.13422591E+04  d E =-.134226E+04
   6 F= -.13422736E+04 E0= -.13422736E+04  d E =-.134227E+04
   7 F= -.13422780E+04 E0= -.13422780E+04  d E =-.134228E+04
   8 F= -.13422859E+04 E0= -.13422859E+04  d E =-.134229E+04
   9 F= -.13422843E+04 E0= -.13422843E+04  d E =-.134228E+04
  10 F= -.13422898E+04 E0= -.13422898E+04  d E =-.134229E+04
  11 F= -.13422894E+04 E0= -.13422894E+04  d E =-.134229E+04
  12 F= -.13422914E+04 E0= -.13422914E+04  d E =-.134229E+04
  13 F= -.13422910E+04 E0= -.13422910E+04  d E =-.134229E+04
  14 F= -.13422919E+04 E0= -.13422919E+04  d E =-.134229E+04
   1 F= -.13422916E+04 E0= -.13422916E+04  d E =-.825349E-13

       N       E                     dE             d eps       ncg     rms          rms(c)
...
DAV:   2    -0.134234898086E+04    0.12111E+00   -0.58857E-01   624   0.182E+00    0.118E+00
DAV:   3    -0.134229049078E+04    0.58490E-01   -0.18012E-01   688   0.113E+00    0.483E-01
DAV:   4    -0.134229200714E+04   -0.15164E-02   -0.12062E-01   688   0.579E-01    0.281E-01
DAV:   5    -0.134229220832E+04   -0.20118E-03   -0.12637E-02   728   0.181E-01    0.228E-01
DAV:   6    -0.134229173955E+04    0.46877E-03   -0.45881E-03   664   0.114E-01    0.106E-01
DAV:   7    -0.134229163234E+04    0.10721E-03   -0.77889E-04   536   0.555E-02
   1 F= -.13422916E+04 E0= -.13422916E+04  d E =-.825349E-13

  free  energy   TOTEN  =     -1342.29163234 eV
  energy  without entropy=    -1342.29163234  energy(sigma->0) =    -1342.29163234
```

At this charge every ion could keep its nominal one. It started from PET-MAD's structure, slightly shaken. In 16 steps F fell by 0.21 eV, E0 ended at −1342.2916 eV, and the largest force ended at 0.027 eV/Å. Its electrons are even in number, and this run had no unpaired spins. The relaxation and the second sampling of k took 22 min of wall time on 16 CPU cores.

Its atoms are O 1 to 6, Si 7 to 23, Se 24 to 77 and Zr 78 to 90. These are the relaxed atoms nearest to the defect, and any others that moved far.

| Atom | From the defect (Å) | Offset x, y, z (Å) | Moved (Å) |
|---|---|---|---|
| Zr78 (the defect's) | 0.00 | 0.00 0.00 0.00 | 0.77 |
| Se27 | 2.51 | 0.30 1.95 −1.55 | 0.27 |
| Se54 | 2.51 | 0.29 −1.95 −1.55 | 0.27 |
| Se38 | 2.57 | −0.50 0.00 2.52 | 0.50 |
| Se37 | 2.60 | −2.59 0.00 −0.18 | 0.44 |
| Se25 | 3.05 | 2.91 −0.01 0.92 | 0.22 |
| Si20 | 3.66 | −0.68 −3.58 −0.32 | 0.08 |
| Zr82 | 3.68 | −2.59 1.77 1.92 | 0.17 |
| Zr88 | 3.68 | −2.59 −1.77 1.92 | 0.17 |
| Se65 | 4.10 | −0.38 3.58 1.96 | 0.18 |
| Si8 | 4.42 | 4.04 1.79 −0.06 | 0.11 |
| Si16 | 4.43 | 4.04 −1.80 −0.07 | 0.12 |
| Se64 | 4.65 | −2.95 3.58 −0.26 | 0.10 |
| Se26 | 4.80 | 3.81 1.79 −2.31 | 0.07 |

VASP's levels round the last filled one were these, in eV.

```
 k-point     1 :       0.2300   -0.0630    0.0000
  band No.  band energies     occupation
    287       2.1682      2.00000
    288       2.2143      2.00000
    289       2.2368      2.00000
    290       2.3572      2.00000
    291       2.4821      2.00000
    292       2.5185      2.00000
    293       3.9579      0.00000
    294       4.1104      0.00000
    295       4.1418      0.00000
    296       4.1666      0.00000
    297       4.1976      0.00000
    298       4.2263      0.00000
```

The mean potential at the atoms differs from the perfect cell's so that −0.059 eV is added to each, and the perfect cell's highest filled level, 2.339 eV, is taken away. The shares are from VASP's projections on the atoms.

| Band | Level (eV) | Filling | Atoms spanned | Largest shares |
|---|---|---|---|---|
| 292 | 0.12 | 1.00 | 17 | Se38 13%, Se40 8%, Se67 8% |
| 293 | 1.56 | 0.00 | 5.2 | Zr85 33%, Zr79 27%, Se57 5% |

E_defect − E_perfect = −1342.2916 − (−1326.7909) = −15.501 eV.

With the second sampling of k the same atoms gave this.

```
   1 F= -.13459171E+04 E0= -.13459171E+04  d E =-.271703E-12
```

There the difference is −1345.9171 − (−1330.6538) = −15.263 eV. The error bar is √(0.237² + 0.001²), which is rounded to 0.24 eV.

Against the pure elements, with E_F = 0, E_f = −15.501 − (−22.533) + (−8.703) = −1.67 ± 0.24 eV. It becomes −1.67 − (−4.18) + (−0.97) = 1.54 eV when O-rich and −1.67 − (−3.16) + (0.06) = 1.54 eV when O-poor.

##### Its transition levels

Only charge 0 counts as a state of its own, so no level is found.

#### The Si vacancy, on site Si9

##### Charge 0

VASP printed this energy after each step of the relaxation, in eV, and then these last iterations.

```
   1 F= -.13155109E+04 E0= -.13155109E+04  d E =-.188066E-15  mag=     0.0004
   1 F= -.13154991E+04 E0= -.13154991E+04  d E =-.131550E+04  mag=    -0.0000
   2 F= -.13155444E+04 E0= -.13155444E+04  d E =-.131554E+04  mag=     0.0000
   3 F= -.13155230E+04 E0= -.13155230E+04  d E =-.131552E+04  mag=     0.0000
   4 F= -.13155587E+04 E0= -.13155587E+04  d E =-.131556E+04  mag=     0.0000
   5 F= -.13155598E+04 E0= -.13155598E+04  d E =-.131556E+04  mag=     0.0000
   6 F= -.13155623E+04 E0= -.13155623E+04  d E =-.131556E+04  mag=    -0.0000
   1 F= -.13155626E+04 E0= -.13155626E+04  d E =-.211451E-15  mag=     0.0000

       N       E                     dE             d eps       ncg     rms          rms(c)
...
DAV:   5    -0.131557377622E+04    0.76902E-02   -0.31879E-02  1424   0.315E-01    0.301E-01
DAV:   6    -0.131556685571E+04    0.69205E-02   -0.92465E-03  1680   0.214E-01    0.155E-01
DAV:   7    -0.131556248199E+04    0.43737E-02   -0.10916E-02  1600   0.256E-01    0.112E-01
DAV:   8    -0.131556232798E+04    0.15401E-03   -0.86145E-03  1440   0.172E-01    0.117E-01
DAV:   9    -0.131556257661E+04   -0.24863E-03   -0.22295E-03  1200   0.718E-02    0.107E-01
DAV:  10    -0.131556255060E+04    0.26014E-04   -0.26364E-04   696   0.334E-02
   1 F= -.13155626E+04 E0= -.13155626E+04  d E =-.211451E-15  mag=     0.0000

  free  energy   TOTEN  =     -1315.56255060 eV
  energy  without entropy=    -1315.56255060  energy(sigma->0) =    -1315.56255060
```

It has 4 holes more than the nominal charges would give. It started from PET-MAD's structure, slightly shaken. In 8 steps F fell by 0.05 eV, E0 ended at −1315.5626 eV, and the largest force ended at 0.046 eV/Å. The cell's moment is 0.00 μB. The relaxation and the second sampling of k took 43 min of wall time on 16 CPU cores.

Its atoms are O 1 to 6, Si 7 to 23, Se 24 to 77 and Zr 78 to 89. These are the relaxed atoms nearest to the defect, and any others that moved far or hold much spin, with the moments that VASP found in their spheres.

| Atom | From the defect (Å) | Offset x, y, z (Å) | Moved (Å) | Moment (μB) |
|---|---|---|---|---|
| Se47 | 1.31 | 0.66 0.00 1.13 | 1.02 | 0.00 |
| Se46 | 2.14 | −1.68 0.00 1.32 | 0.18 | 0.00 |
| Se36 | 2.96 | 0.48 2.35 −1.74 | 0.68 | 0.00 |
| Se63 | 2.98 | 0.48 −2.36 −1.75 | 0.69 | 0.00 |
| Zr89 | 3.47 | −0.43 −1.80 2.94 | 0.08 | 0.00 |
| Zr83 | 3.48 | −0.43 1.81 2.94 | 0.08 | 0.00 |
| Si23 | 3.58 | 0.12 −3.58 0.10 | 0.15 | 0.00 |
| Se73 | 4.20 | −1.83 −3.58 1.23 | 0.07 | 0.00 |
| Se74 | 4.31 | 1.50 −3.58 1.89 | 0.15 | 0.00 |
| Se67 | 4.56 | −3.84 −1.79 −1.69 | 0.01 | 0.00 |
| Se40 | 4.56 | −3.83 1.79 −1.69 | 0.01 | 0.00 |
| Se34 | 4.77 | 4.41 1.78 0.29 | 0.01 | 0.00 |
| Se61 | 4.77 | 4.41 −1.79 0.29 | 0.02 | 0.00 |
| Se38 | 4.80 | −2.24 0.01 −4.24 | 0.01 | 0.00 |

These pairs are much closer than any of their kind in the perfect crystal: Se–Se at 2.35 Å and Se–Se at 2.46 Å.

VASP's levels round the last filled one were these, in eV. The second spin's were the same.

```
 spin component 1
 k-point     1 :       0.2300   -0.0630    0.0000
  band No.  band energies     occupation
    281       2.0060      1.00000
    282       2.1131      1.00000
    283       2.1419      1.00000
    284       2.1892      1.00000
    285       2.2321      1.00000
    286       2.6656      1.00000
    287       3.9029      0.00000
    288       3.9299      0.00000
    289       4.0211      0.00000
    290       4.0775      0.00000
    291       4.1163      0.00000
    292       4.1185      0.00000
```

The mean potential at the atoms differs from the perfect cell's so that +0.110 eV is added to each, and the perfect cell's highest filled level, 2.339 eV, is taken away. The shares are from VASP's projections on the atoms.

| Band | Level (eV) | Filling | Atoms spanned | Largest shares |
|---|---|---|---|---|
| 286 | 0.44 | 1.00 | 2.3 | Se36 47%, Se63 47% |
| 287 | 1.67 | 0.00 | 5.7 | Zr82 30%, Zr88 28%, Se75 4% |

E_defect − E_perfect = −1315.5626 − (−1326.7909) = 11.228 eV.

With the second sampling of k the same atoms gave this.

```
   1 F= -.13191418E+04 E0= -.13191418E+04  d E =-.664968E-19  mag=     0.0001
```

There the difference is −1319.1418 − (−1330.6538) = 11.512 eV. The error bar is √(0.284² + 0.003²), which is rounded to 0.29 eV.

Against the pure elements, with E_F = 0, E_f = 11.228 + (−8.703) = 2.53 ± 0.29 eV. It becomes 2.53 + (−0.97) = 1.56 eV when O-rich and 2.53 + (0.06) = 2.58 eV when O-poor.

##### Charge −1

VASP printed this energy after each step of the relaxation, in eV, and then these last iterations.

```
   1 F= -.13085164E+04 E0= -.13085164E+04  d E =-.141069E-16  mag=     3.0001
   1 F= -.13102652E+04 E0= -.13102652E+04  d E =-.131027E+04  mag=     0.9984
   2 F= -.13107878E+04 E0= -.13107878E+04  d E =-.131079E+04  mag=     1.0066
   3 F= -.13113171E+04 E0= -.13113171E+04  d E =-.131132E+04  mag=     1.0006
   4 F= -.13111221E+04 E0= -.13111221E+04  d E =-.131112E+04  mag=     0.9574
   5 F= -.13114634E+04 E0= -.13114634E+04  d E =-.131146E+04  mag=     0.9761
   6 F= -.13114479E+04 E0= -.13114479E+04  d E =-.131145E+04  mag=     0.9727
   7 F= -.13116499E+04 E0= -.13116499E+04  d E =-.131165E+04  mag=     0.9639
   8 F= -.13116549E+04 E0= -.13116549E+04  d E =-.131165E+04  mag=     0.9673
   9 F= -.13116717E+04 E0= -.13116717E+04  d E =-.131167E+04  mag=     0.9768
  10 F= -.13116698E+04 E0= -.13116698E+04  d E =-.131167E+04  mag=     0.9963
  11 F= -.13116812E+04 E0= -.13116812E+04  d E =-.131168E+04  mag=     0.9988
  12 F= -.13116807E+04 E0= -.13116807E+04  d E =-.131168E+04  mag=     0.9994
  13 F= -.13116862E+04 E0= -.13116862E+04  d E =-.131169E+04  mag=     1.0005
  14 F= -.13116856E+04 E0= -.13116856E+04  d E =-.131169E+04  mag=     1.0008
  15 F= -.13116879E+04 E0= -.13116879E+04  d E =-.131169E+04  mag=     1.0002
   1 F= -.13116879E+04 E0= -.13116879E+04  d E =-.335578E-14  mag=     1.0000

       N       E                     dE             d eps       ncg     rms          rms(c)
...
DAV:   4    -0.131169347373E+04    0.16386E-02   -0.77024E-02  1368   0.453E-01    0.304E-01
DAV:   5    -0.131169085859E+04    0.26151E-02   -0.11464E-02  1408   0.192E-01    0.167E-01
DAV:   6    -0.131168922618E+04    0.16324E-02   -0.33325E-03  1496   0.123E-01    0.916E-02
DAV:   7    -0.131168809085E+04    0.11353E-02   -0.21225E-03  1376   0.130E-01    0.520E-02
DAV:   8    -0.131168789030E+04    0.20054E-03   -0.22473E-03  1352   0.927E-02    0.539E-02
DAV:   9    -0.131168790370E+04   -0.13395E-04   -0.74937E-04   992   0.406E-02
   1 F= -.13116879E+04 E0= -.13116879E+04  d E =-.335578E-14  mag=     1.0000

  free  energy   TOTEN  =     -1311.68790370 eV
  energy  without entropy=    -1311.68790370  energy(sigma->0) =    -1311.68790370
```

It has 3 holes more than the nominal charges would give. It started from the perfect crystal's positions, with the bonds round one or two ions bent to hold the extra charge, slightly shaken. In 17 steps F fell by 3.17 eV, E0 ended at −1311.6879 eV, and the largest force ended at 0.035 eV/Å. The cell's moment is 1.00 μB. The relaxation and the second sampling of k took 61 min of wall time on 16 CPU cores.

Its atoms are O 1 to 6, Si 7 to 23, Se 24 to 77 and Zr 78 to 89. These are the relaxed atoms nearest to the defect, and any others that moved far or hold much spin, with the moments that VASP found in their spheres.

| Atom | From the defect (Å) | Offset x, y, z (Å) | Moved (Å) | Moment (μB) |
|---|---|---|---|---|
| Se47 | 1.55 | 0.85 0.02 1.30 | 0.78 | 0.01 |
| Se46 | 1.95 | −1.51 0.02 1.24 | 0.36 | 0.01 |
| Se63 | 2.51 | 0.19 −1.94 −1.59 | 0.22 | 0.31 |
| Se36 | 2.53 | 0.23 1.97 −1.58 | 0.23 | 0.32 |
| Zr89 | 3.45 | −0.39 −1.81 2.92 | 0.04 | 0.01 |
| Zr83 | 3.47 | −0.39 1.84 2.92 | 0.06 | 0.00 |
| Si23 | 3.57 | 0.02 −3.57 −0.13 | 0.14 | −0.01 |
| Se73 | 4.22 | −1.84 −3.57 1.30 | 0.02 | 0.00 |
| Se74 | 4.24 | 1.44 −3.57 1.78 | 0.04 | 0.00 |
| Se40 | 4.53 | −3.81 1.79 −1.67 | 0.03 | 0.00 |
| Se67 | 4.53 | −3.81 −1.79 −1.67 | 0.03 | 0.00 |
| Se38 | 4.76 | −2.21 0.00 −4.22 | 0.03 | 0.00 |
| Se34 | 4.77 | 4.42 1.78 0.30 | 0.02 | 0.00 |
| Se61 | 4.78 | 4.42 −1.79 0.30 | 0.01 | 0.00 |

These pairs are much closer than any of their kind in the perfect crystal: Se–Se at 2.36 Å.

VASP's levels round the last filled one were these, in eV.

```
 spin component 1
 k-point     1 :       0.2300   -0.0630    0.0000
  band No.  band energies     occupation
    282       2.1725      1.00000
    283       2.2984      1.00000
    284       2.4108      1.00000
    285       2.4927      1.00000
    286       2.9611      1.00000
    287       3.2298      1.00000
    288       3.7739      0.00000
    289       3.9519      0.00000
    290       3.9598      0.00000
    291       3.9734      0.00000
    292       3.9796      0.00000
    293       4.0151      0.00000
 spin component 2
 k-point     1 :       0.2300   -0.0630    0.0000
  band No.  band energies     occupation
    281       2.1013      1.00000
    282       2.1950      1.00000
    283       2.4118      1.00000
    284       2.5788      1.00000
    285       2.6660      1.00000
    286       3.1284      1.00000
    287       3.7742      0.00000
    288       3.9519      0.00000
    289       3.9583      0.00000
    290       3.9732      0.00000
    291       3.9777      0.00000
    292       4.0156      0.00000
```

The mean potential at the atoms differs from the perfect cell's so that +0.106 eV is added to each, and the perfect cell's highest filled level, 2.339 eV, is taken away. The shares are from VASP's projections on the atoms.

| Spin | Band | Level (eV) | Filling | Atoms spanned | Largest shares |
|---|---|---|---|---|---|
| up | 284 | 0.18 | 1.00 | 13.3 | Se73 16%, Se46 12%, Se75 7% |
| up | 285 | 0.26 | 1.00 | 6.3 | Se36 27%, Se63 26%, Se74 10% |
| up | 286 | 0.73 | 1.00 | 2.6 | Se63 44%, Se36 44% |
| up | 287 | 1.00 | 1.00 | 2.4 | Se36 45%, Se63 45%, Se47 4% |
| up | 288 | 1.54 | 0.00 | 5.7 | Zr78 29%, Zr84 29%, Zr79 4% |
| down | 283 | 0.18 | 1.00 | 12.8 | Se73 14%, Se46 12%, Se76 10% |
| down | 284 | 0.35 | 1.00 | 5.1 | Se36 30%, Se63 29%, Se73 13% |
| down | 285 | 0.43 | 1.00 | 5.4 | Se63 29%, Se36 29%, Se74 8% |
| down | 286 | 0.90 | 1.00 | 2.5 | Se63 44%, Se36 44% |
| down | 287 | 1.54 | 0.00 | 5.8 | Zr84 29%, Zr78 28%, Zr79 4% |

VASP's potentials at the atoms were these, in eV.

```
       1 -77.6125       2 -77.7043       3 -77.6667       4 -77.6137       5 -77.7037
       6 -77.6742       7 -90.7723       8 -90.8952       9 -90.6588      10 -90.8409
      11 -90.7602      12 -90.5864      13 -90.8751      14 -90.8023      15 -90.7735
      16 -90.8951      17 -90.6917      18 -90.8430      19 -90.8053      20 -90.5704
      21 -90.8798      22 -90.8043      23 -89.2790      24 -59.3564      25 -59.7386
      26 -59.6639      27 -59.7273      28 -59.5087      29 -59.6078      30 -59.1420
      31 -59.0664      32 -59.6307      33 -59.5903      34 -59.6178      35 -59.3996
      36 -58.0498      37 -59.5008      38 -59.4411      39 -59.0441      40 -58.9517
      41 -59.7388      42 -59.5591      43 -59.7247      44 -59.4454      45 -59.8088
      46 -59.6346      47 -59.6565      48 -58.8636      49 -58.6408      50 -59.7306
      51 -59.3586      52 -59.7241      53 -59.6643      54 -59.7255      55 -59.5131
      56 -59.6087      57 -59.1417      58 -59.0717      59 -59.6291      60 -59.5900
      61 -59.6168      62 -59.3933      63 -58.0484      64 -59.4954      65 -59.4098
      66 -59.0508      67 -58.9541      68 -59.7372      69 -59.5581      70 -59.7291
      71 -59.4469      72 -59.8110      73 -58.7588      74 -58.8373      75 -58.8656
      76 -58.6112      77 -59.7219      78 -87.0961      79 -86.9419      80 -86.8869
      81 -86.8783      82 -86.8890      83 -86.3134      84 -87.1010      85 -86.9413
      86 -86.9147      87 -86.8781      88 -86.8497      89 -86.3224
```

The point-charge model gives −0.044 eV for the images. Beyond 3.58 Å the 82 far atoms' potentials differ from the model's by +0.100 V, with a scatter of 0.103 V. So E_corr = −0.044 − (−1)(0.100) = +0.057 eV.

E_defect − E_perfect = −1311.6879 − (−1326.7909) = 15.103 eV.

With the second sampling of k the same atoms gave this.

```
   1 F= -.13153546E+04 E0= -.13153546E+04  d E =-.597264E-12  mag=     1.0004
```

There the difference is −1315.3546 − (−1330.6538) = 15.299 eV. The error bar is √(0.196² + 0.103² + 0.001²), which is rounded to 0.22 eV.

Against the pure elements, with E_F = 0, E_f = 15.103 + (0.057) + (−8.703) + (−1)(2.708) = 3.75 ± 0.22 eV. It becomes 3.75 + (−0.97) = 2.78 eV when O-rich and 3.75 + (0.06) = 3.81 eV when O-poor.

##### Charge −2

VASP printed this energy after each step of the relaxation, in eV, and then these last iterations.

```
   1 F= -.13052303E+04 E0= -.13052302E+04  d E =-.112780E-03  mag=     2.0000
   1 F= -.13072840E+04 E0= -.13072840E+04  d E =-.130728E+04  mag=     1.9991
   2 F= -.13074284E+04 E0= -.13074284E+04  d E =-.130743E+04  mag=     1.9941
   3 F= -.13074686E+04 E0= -.13074686E+04  d E =-.130747E+04  mag=     2.0030
   4 F= -.13075772E+04 E0= -.13075772E+04  d E =-.130758E+04  mag=     1.9995
   5 F= -.13075743E+04 E0= -.13075743E+04  d E =-.130757E+04  mag=     2.0004
   6 F= -.13075887E+04 E0= -.13075887E+04  d E =-.130759E+04  mag=     2.0046
   7 F= -.13076011E+04 E0= -.13076011E+04  d E =-.130760E+04  mag=     1.9999
   8 F= -.13076142E+04 E0= -.13076142E+04  d E =-.130761E+04  mag=     2.0010
   9 F= -.13076126E+04 E0= -.13076126E+04  d E =-.130761E+04  mag=     1.9992
  10 F= -.13076177E+04 E0= -.13076177E+04  d E =-.130762E+04  mag=     1.9984
  11 F= -.13076171E+04 E0= -.13076171E+04  d E =-.130762E+04  mag=     1.9991
  12 F= -.13076199E+04 E0= -.13076199E+04  d E =-.130762E+04  mag=     1.9996
   1 F= -.13076194E+04 E0= -.13076194E+04  d E =-.264987E-09  mag=     2.0000

       N       E                     dE             d eps       ncg     rms          rms(c)
...
DAV:   4    -0.130762495085E+04    0.26094E-02   -0.15063E-01  1384   0.603E-01    0.443E-01
DAV:   5    -0.130762291761E+04    0.20332E-02   -0.15873E-02  1448   0.199E-01    0.286E-01
DAV:   6    -0.130762063953E+04    0.22781E-02   -0.44192E-03  1376   0.119E-01    0.140E-01
DAV:   7    -0.130761948361E+04    0.11559E-02   -0.35797E-03  1384   0.129E-01    0.831E-02
DAV:   8    -0.130761938176E+04    0.10185E-03   -0.22016E-03  1376   0.876E-02    0.728E-02
DAV:   9    -0.130761943197E+04   -0.50208E-04   -0.58360E-04   976   0.387E-02
   1 F= -.13076194E+04 E0= -.13076194E+04  d E =-.264987E-09  mag=     2.0000

  free  energy   TOTEN  =     -1307.61943197 eV
  energy  without entropy=    -1307.61943197  energy(sigma->0) =    -1307.61943197
```

It has 2 holes more than the nominal charges would give. It started from the perfect crystal's positions, with the bonds round one or two ions bent to hold the extra charge, slightly shaken. In 14 steps F fell by 2.39 eV, E0 ended at −1307.6194 eV, and the largest force ended at 0.054 eV/Å. The cell's moment is 2.00 μB. The relaxation and the second sampling of k took 54 min of wall time on 16 CPU cores.

Its atoms are O 1 to 6, Si 7 to 23, Se 24 to 77 and Zr 78 to 89. These are the relaxed atoms nearest to the defect, and any others that moved far or hold much spin, with the moments that VASP found in their spheres.

| Atom | From the defect (Å) | Offset x, y, z (Å) | Moved (Å) | Moment (μB) |
|---|---|---|---|---|
| Se47 | 2.03 | 1.22 0.00 1.63 | 0.28 | 0.24 |
| Se46 | 2.10 | −1.65 0.01 1.29 | 0.21 | 0.31 |
| Se63 | 2.49 | 0.16 −1.92 −1.59 | 0.21 | 0.32 |
| Se36 | 2.50 | 0.17 1.93 −1.58 | 0.22 | 0.32 |
| Zr89 | 3.36 | −0.37 −1.77 2.83 | 0.11 | 0.00 |
| Zr83 | 3.36 | −0.37 1.78 2.83 | 0.10 | −0.01 |
| Si23 | 3.58 | −0.01 −3.58 −0.16 | 0.17 | −0.01 |
| Se74 | 4.22 | 1.43 3.58 1.70 | 0.07 | 0.00 |
| Se73 | 4.22 | −1.85 −3.58 1.27 | 0.04 | 0.00 |
| Se67 | 4.52 | −3.80 −1.79 −1.67 | 0.04 | 0.00 |
| Se40 | 4.52 | −3.80 1.79 −1.67 | 0.04 | 0.00 |
| Se38 | 4.75 | −2.20 0.00 −4.22 | 0.04 | 0.00 |
| Se61 | 4.77 | 4.41 −1.79 0.31 | 0.02 | 0.00 |
| Se34 | 4.77 | 4.42 1.79 0.31 | 0.01 | 0.00 |

VASP's levels round the last filled one were these, in eV.

```
 spin component 1
 k-point     1 :       0.2300   -0.0630    0.0000
  band No.  band energies     occupation
    283       2.5396      1.00000
    284       2.6336      1.00000
    285       2.7307      1.00000
    286       3.0400      1.00000
    287       3.3288      1.00000
    288       3.4322      1.00000
    289       3.6010      0.00000
    290       3.8228      0.00000
    291       3.8585      0.00000
    292       3.8661      0.00000
    293       3.8954      0.00000
    294       3.9037      0.00000
 spin component 2
 k-point     1 :       0.2300   -0.0630    0.0000
  band No.  band energies     occupation
    281       2.3455      1.00000
    282       2.5210      1.00000
    283       2.7612      1.00000
    284       2.7999      1.00000
    285       2.9183      1.00000
    286       3.2360      1.00000
    287       3.6022      0.00000
    288       3.8170      0.00000
    289       3.8564      0.00000
    290       3.8705      0.00000
    291       3.8984      0.00000
    292       3.9035      0.00000
```

The mean potential at the atoms differs from the perfect cell's so that +0.092 eV is added to each, and the perfect cell's highest filled level, 2.339 eV, is taken away. The shares are from VASP's projections on the atoms.

| Spin | Band | Level (eV) | Filling | Atoms spanned | Largest shares |
|---|---|---|---|---|---|
| up | 283 | 0.29 | 1.00 | 15.2 | Se46 11%, Se49 11%, Se76 10% |
| up | 284 | 0.39 | 1.00 | 6 | Se36 26%, Se63 26%, Se73 12% |
| up | 285 | 0.48 | 1.00 | 12.5 | Se76 14%, Se49 12%, Se73 11% |
| up | 286 | 0.79 | 1.00 | 3.3 | Se36 39%, Se63 38%, Se46 4% |
| up | 287 | 1.08 | 1.00 | 2.6 | Se63 44%, Se36 44%, Se47 5% |
| up | 288 | 1.18 | 1.00 | 4 | Se46 38%, Se47 31%, Se36 4% |
| up | 289 | 1.35 | 0.00 | 5 | Zr84 31%, Zr78 31%, Se57 5% |
| up | 290 | 1.58 | 0.00 | 5.1 | Zr78 30%, Zr84 30%, Zr85 8% |
| down | 282 | 0.27 | 1.00 | 10.5 | Se73 19%, Se46 15%, Se74 10% |
| down | 283 | 0.51 | 1.00 | 8.2 | Se63 21%, Se36 21%, Se73 14% |
| down | 284 | 0.55 | 1.00 | 12.1 | Se76 12%, Se46 11%, Se73 11% |
| down | 285 | 0.67 | 1.00 | 6.7 | Se36 26%, Se63 26%, Se47 9% |
| down | 286 | 0.99 | 1.00 | 2.6 | Se36 44%, Se63 43% |
| down | 287 | 1.35 | 0.00 | 4.9 | Zr84 31%, Zr78 31%, Se57 5% |
| down | 288 | 1.57 | 0.00 | 5.4 | Zr84 28%, Zr78 28%, Zr85 11% |

VASP's potentials at the atoms were these, in eV.

```
       1 -77.5467       2 -77.9202       3 -77.6839       4 -77.5440       5 -77.9207
       6 -77.6875       7 -90.6937       8 -91.0985       9 -90.7450      10 -91.0604
      11 -90.7686      12 -90.7190      13 -90.8947      14 -90.7221      15 -90.6926
      16 -91.0986      17 -90.7397      18 -91.0602      19 -90.7845      20 -90.6995
      21 -90.8974      22 -90.7204      23 -89.0620      24 -59.1886      25 -59.9380
      26 -59.8468      27 -59.8636      28 -59.6095      29 -59.7171      30 -59.3067
      31 -59.2088      32 -59.5764      33 -59.7907      34 -59.6125      35 -59.4392
      36 -57.8930      37 -59.6317      38 -59.5549      39 -59.1505      40 -59.0020
      41 -59.9548      42 -59.5668      43 -59.6751      44 -59.2738      45 -59.8547
      46 -58.4031      47 -58.3227      48 -58.6221      49 -58.2930      50 -59.7481
      51 -59.1864      52 -59.9247      53 -59.8477      54 -59.8642      55 -59.6071
      56 -59.7191      57 -59.3068      58 -59.2089      59 -59.5757      60 -59.7908
      61 -59.6096      62 -59.4361      63 -57.8949      64 -59.6228      65 -59.5243
      66 -59.1513      67 -59.0030      68 -59.9553      69 -59.5679      70 -59.6756
      71 -59.2718      72 -59.8553      73 -58.4406      74 -58.5132      75 -58.6205
      76 -58.2580      77 -59.7499      78 -87.2632      79 -87.0462      80 -86.9175
      81 -86.9732      82 -86.5849      83 -85.8844      84 -87.2626      85 -87.0492
      86 -86.9231      87 -86.9709      88 -86.6320      89 -85.8790
```

The point-charge model gives −0.175 eV for the images. Beyond 3.58 Å the 82 far atoms' potentials differ from the model's by +0.069 V, with a scatter of 0.235 V. So E_corr = −0.175 − (−2)(0.069) = −0.038 eV.

E_defect − E_perfect = −1307.6194 − (−1326.7909) = 19.171 eV.

With the second sampling of k the same atoms gave this.

```
   1 F= -.13112893E+04 E0= -.13112893E+04  d E =-.129828E-16  mag=     2.0008
```

There the difference is −1311.2893 − (−1330.6538) = 19.365 eV. The error bar is √(0.193² + 0.471² + 0.002²), which is rounded to 0.51 eV.

Against the pure elements, with E_F = 0, E_f = 19.171 + (−0.038) + (−8.703) + (−2)(2.708) = 5.02 ± 0.51 eV. It becomes 5.02 + (−0.97) = 4.05 eV when O-rich and 5.02 + (0.06) = 5.07 eV when O-poor.

##### Charge −3

VASP printed this energy after each step of the relaxation, in eV, and then these last iterations.

```
   1 F= -.13023766E+04 E0= -.13023700E+04  d E =-.132240E-01  mag=     1.8953
   1 F= -.13036893E+04 E0= -.13036868E+04  d E =-.130369E+04  mag=     2.7903
   2 F= -.13036720E+04 E0= -.13036720E+04  d E =-.130367E+04  mag=     2.8747
   3 F= -.13038834E+04 E0= -.13038834E+04  d E =-.130388E+04  mag=     2.9653
   4 F= -.13038325E+04 E0= -.13038325E+04  d E =-.130383E+04  mag=     2.9944
   5 F= -.13039362E+04 E0= -.13039362E+04  d E =-.130394E+04  mag=     2.9837
   6 F= -.13039288E+04 E0= -.13039288E+04  d E =-.130393E+04  mag=     3.0012
   7 F= -.13039448E+04 E0= -.13039448E+04  d E =-.130394E+04  mag=     3.0075
   8 F= -.13039400E+04 E0= -.13039400E+04  d E =-.130394E+04  mag=     3.0002
   9 F= -.13039487E+04 E0= -.13039487E+04  d E =-.130395E+04  mag=     3.0009
  10 F= -.13039491E+04 E0= -.13039491E+04  d E =-.130395E+04  mag=     3.0041
  11 F= -.13039503E+04 E0= -.13039503E+04  d E =-.130395E+04  mag=     3.0005
   1 F= -.13039507E+04 E0= -.13039507E+04  d E =-.728332E-05  mag=     3.0000

       N       E                     dE             d eps       ncg     rms          rms(c)
...
DAV:   5    -0.130395712488E+04    0.23642E-02   -0.79481E-02  1416   0.474E-01    0.485E-01
DAV:   6    -0.130395374524E+04    0.33796E-02   -0.15104E-02  1384   0.203E-01    0.289E-01
DAV:   7    -0.130395154410E+04    0.22011E-02   -0.65529E-03  1640   0.148E-01    0.160E-01
DAV:   8    -0.130395045313E+04    0.10910E-02   -0.61647E-03  1432   0.169E-01    0.893E-02
DAV:   9    -0.130395063836E+04   -0.18522E-03   -0.30495E-03  1232   0.851E-02    0.903E-02
DAV:  10    -0.130395067857E+04   -0.40219E-04   -0.34859E-04   712   0.316E-02
   1 F= -.13039507E+04 E0= -.13039507E+04  d E =-.728332E-05  mag=     3.0000

  free  energy   TOTEN  =     -1303.95067857 eV
  energy  without entropy=    -1303.95067129  energy(sigma->0) =    -1303.95067493
```

It has 1 hole more than the nominal charges would give. It started from the perfect crystal's positions, with the bonds round one or two ions bent to hold the extra charge, slightly shaken. In 13 steps F fell by 1.57 eV, E0 ended at −1303.9507 eV, and the largest force ended at 0.053 eV/Å. The cell's moment is 3.00 μB. The relaxation and the second sampling of k took 44 min of wall time on 16 CPU cores.

Its atoms are O 1 to 6, Si 7 to 23, Se 24 to 77 and Zr 78 to 89. These are the relaxed atoms nearest to the defect, and any others that moved far or hold much spin, with the moments that VASP found in their spheres.

| Atom | From the defect (Å) | Offset x, y, z (Å) | Moved (Å) | Moment (μB) |
|---|---|---|---|---|
| Se47 | 2.02 | 1.22 0.00 1.62 | 0.29 | 0.25 |
| Se46 | 2.11 | −1.67 0.01 1.29 | 0.18 | 0.32 |
| Se36 | 2.49 | 0.19 1.92 −1.58 | 0.20 | 0.32 |
| Se63 | 2.50 | 0.19 −1.93 −1.58 | 0.20 | 0.32 |
| Zr89 | 3.35 | −0.37 −1.77 2.82 | 0.11 | −0.01 |
| Zr83 | 3.35 | −0.37 1.77 2.82 | 0.11 | −0.01 |
| Si23 | 3.58 | 0.00 3.58 −0.15 | 0.16 | −0.01 |
| Se74 | 4.22 | 1.43 −3.58 1.71 | 0.06 | 0.00 |
| Se73 | 4.22 | −1.84 −3.58 1.27 | 0.04 | 0.00 |
| Se40 | 4.52 | −3.80 1.79 −1.67 | 0.04 | 0.00 |
| Se67 | 4.52 | −3.80 −1.80 −1.67 | 0.04 | 0.00 |
| Se38 | 4.76 | −2.21 −0.01 −4.22 | 0.03 | 0.00 |
| Se34 | 4.77 | 4.42 1.78 0.31 | 0.02 | 0.00 |
| Se61 | 4.78 | 4.42 −1.79 0.32 | 0.03 | 0.00 |
| Zr78 | 10.55 | 3.89 0.01 −9.81 | 0.04 | 0.20 |
| Zr84 | 11.14 | 3.89 −3.58 −9.81 | 0.04 | 0.20 |

VASP's levels round the last filled one were these, in eV.

```
 spin component 1
 k-point     1 :       0.2300   -0.0630    0.0000
  band No.  band energies     occupation
    284       2.5072      1.00000
    285       2.5918      1.00000
    286       2.9096      1.00000
    287       3.2145      1.00000
    288       3.2743      1.00000
    289       3.7052      0.99994
    290       3.8136      0.00006
    291       3.8386      0.00000
    292       3.8700      0.00000
    293       3.9943      0.00000
    294       4.0259      0.00000
    295       4.1078      0.00000
 spin component 2
 k-point     1 :       0.2300   -0.0630    0.0000
  band No.  band energies     occupation
    281       2.2364      1.00000
    282       2.3902      1.00000
    283       2.6340      1.00000
    284       2.6641      1.00000
    285       2.8062      1.00000
    286       3.1121      1.00000
    287       3.8574      0.00000
    288       3.8642      0.00000
    289       3.9403      0.00000
    290       3.9933      0.00000
    291       4.0087      0.00000
    292       4.0815      0.00000
```

The mean potential at the atoms differs from the perfect cell's so that +0.067 eV is added to each, and the perfect cell's highest filled level, 2.339 eV, is taken away. The shares are from VASP's projections on the atoms.

| Spin | Band | Level (eV) | Filling | Atoms spanned | Largest shares |
|---|---|---|---|---|---|
| up | 284 | 0.24 | 1.00 | 6.5 | Se36 25%, Se63 25%, Se73 12% |
| up | 285 | 0.32 | 1.00 | 12.8 | Se76 14%, Se49 12%, Se73 11% |
| up | 286 | 0.64 | 1.00 | 3.4 | Se63 38%, Se36 38%, Se46 5% |
| up | 287 | 0.94 | 1.00 | 2.6 | Se36 44%, Se63 44%, Se47 4% |
| up | 288 | 1.00 | 1.00 | 3.8 | Se46 38%, Se47 33%, Se36 5% |
| up | 289 | 1.43 | 1.00 | 8 | Zr78 24%, Zr84 24%, Zr87 4% |
| up | 290 | 1.54 | 0.00 | 12.1 | Zr80 15%, Zr86 15%, Zr87 12% |
| up | 291 | 1.57 | 0.00 | 3.8 | Zr81 36%, Zr87 36%, Se54 4% |
| down | 282 | 0.12 | 1.00 | 11.4 | Se73 18%, Se46 15%, Se74 9% |
| down | 283 | 0.36 | 1.00 | 10.1 | Se36 16%, Se63 16%, Se73 14% |
| down | 284 | 0.39 | 1.00 | 11.3 | Se36 15%, Se63 14%, Se73 10% |
| down | 285 | 0.53 | 1.00 | 6.5 | Se63 26%, Se36 26%, Se47 9% |
| down | 286 | 0.84 | 1.00 | 2.6 | Se36 43%, Se63 43% |
| down | 287 | 1.59 | 0.00 | 7.4 | Zr86 25%, Zr80 23%, Zr81 9% |
| down | 288 | 1.59 | 0.00 | 3.9 | Zr87 36%, Zr81 34%, Se27 4% |

VASP's potentials at the atoms were these, in eV.

```
       1 -77.6632       2 -77.6682       3 -77.8019       4 -77.6656       5 -77.6685
       6 -77.8040       7 -90.8047       8 -90.8683       9 -90.6231      10 -90.7788
      11 -90.8850      12 -90.7612      13 -91.0103      14 -90.8422      15 -90.8051
      16 -90.8685      17 -90.6204      18 -90.7786      19 -90.9007      20 -90.7413
      21 -91.0122      22 -90.8433      23 -89.1881      24 -59.3094      25 -59.7368
      26 -59.5185      27 -59.9051      28 -59.4436      29 -59.5597      30 -58.8797
      31 -58.9687      32 -59.6665      33 -59.3773      34 -59.7288      35 -59.5255
      36 -58.0083      37 -59.6668      38 -59.5890      39 -59.1686      40 -59.0728
      41 -59.7134      42 -59.6648      43 -59.7871      44 -59.4172      45 -59.7691
      46 -58.5202      47 -58.4354      48 -58.7686      49 -58.4419      50 -59.8632
      51 -59.3108      52 -59.7198      53 -59.5192      54 -59.9057      55 -59.4403
      56 -59.5602      57 -58.8797      58 -58.9648      59 -59.6679      60 -59.3766
      61 -59.7284      62 -59.5223      63 -58.0052      64 -59.6583      65 -59.5581
      66 -59.1723      67 -59.0730      68 -59.7130      69 -59.6644      70 -59.7807
      71 -59.4178      72 -59.7694      73 -58.5870      74 -58.6480      75 -58.7686
      76 -58.3943      77 -59.8661      78 -86.6698      79 -86.8387      80 -86.9685
      81 -86.9614      82 -86.7133      83 -86.0139      84 -86.6659      85 -86.8405
      86 -86.9730      87 -86.9594      88 -86.7591      89 -86.0207
```

Si23, 3.6 Å away, lies 1.6 V from the far atoms' median. So the alignment leaves out Si23, Se73 and Se74.

The point-charge model gives −0.393 eV for the images. Beyond 3.58 Å the 80 remaining far atoms' potentials differ from the model's by −0.054 V, with a scatter of 0.326 V. So E_corr = −0.393 − (−3)(−0.054) = −0.557 eV.

E_defect − E_perfect = −1303.9507 − (−1326.7909) = 22.840 eV.

With the second sampling of k the same atoms gave this.

```
   1 F= -.13075350E+04 E0= -.13075332E+04  d E =-.355263E-02  mag=     3.0008
```

There the difference is −1307.5332 − (−1330.6538) = 23.121 eV. The error bar is √(0.280² + 0.978² + 0.002²), which is rounded to 1.02 eV.

Against the pure elements, with E_F = 0, E_f = 22.840 + (−0.557) + (−8.703) + (−3)(2.708) = 5.46 ± 1.02 eV. It becomes 5.46 + (−0.97) = 4.49 eV when O-rich and 5.46 + (0.06) = 5.51 eV when O-poor.

##### Charge −4

VASP printed this energy after each step of the relaxation, in eV, and then these last iterations.

```
   1 F= -.12989712E+04 E0= -.12989600E+04  d E =-.223552E-01
   1 F= -.12996232E+04 E0= -.12996129E+04  d E =-.129962E+04
   2 F= -.12997333E+04 E0= -.12997227E+04  d E =-.129973E+04
   3 F= -.12998736E+04 E0= -.12998632E+04  d E =-.129987E+04
   4 F= -.12999387E+04 E0= -.12999288E+04  d E =-.129994E+04
   5 F= -.12999528E+04 E0= -.12999431E+04  d E =-.129995E+04
   6 F= -.12999657E+04 E0= -.12999561E+04  d E =-.129997E+04
   7 F= -.12999722E+04 E0= -.12999628E+04  d E =-.129997E+04
   8 F= -.12999824E+04 E0= -.12999734E+04  d E =-.129998E+04
   9 F= -.12999901E+04 E0= -.12999811E+04  d E =-.129999E+04
  10 F= -.12999834E+04 E0= -.12999754E+04  d E =-.129998E+04
  11 F= -.13000045E+04 E0= -.12999959E+04  d E =-.130000E+04
  12 F= -.13000119E+04 E0= -.13000032E+04  d E =-.130001E+04
  13 F= -.13000266E+04 E0= -.13000177E+04  d E =-.130003E+04
  14 F= -.13000393E+04 E0= -.13000303E+04  d E =-.130004E+04
  15 F= -.13000690E+04 E0= -.13000598E+04  d E =-.130007E+04
  16 F= -.13001913E+04 E0= -.13001826E+04  d E =-.130019E+04
  17 F= -.13003938E+04 E0= -.13003874E+04  d E =-.130039E+04
  18 F= -.13000477E+04 E0= -.13000423E+04  d E =-.130005E+04
  19 F= -.13005063E+04 E0= -.13005030E+04  d E =-.130051E+04
  20 F= -.13004880E+04 E0= -.13004875E+04  d E =-.130049E+04
  21 F= -.13005728E+04 E0= -.13005725E+04  d E =-.130057E+04
  22 F= -.13005804E+04 E0= -.13005795E+04  d E =-.130058E+04
  23 F= -.13006183E+04 E0= -.13006170E+04  d E =-.130062E+04
  24 F= -.13006240E+04 E0= -.13006216E+04  d E =-.130062E+04
  25 F= -.13006491E+04 E0= -.13006481E+04  d E =-.130065E+04
  26 F= -.13006594E+04 E0= -.13006576E+04  d E =-.130066E+04
  27 F= -.13006724E+04 E0= -.13006705E+04  d E =-.130067E+04
  28 F= -.13006747E+04 E0= -.13006733E+04  d E =-.130067E+04
  29 F= -.13006835E+04 E0= -.13006823E+04  d E =-.130068E+04
  30 F= -.13006874E+04 E0= -.13006857E+04  d E =-.130069E+04
  31 F= -.13006920E+04 E0= -.13006903E+04  d E =-.130069E+04
  32 F= -.13006971E+04 E0= -.13006958E+04  d E =-.130070E+04
  33 F= -.13007014E+04 E0= -.13007001E+04  d E =-.130070E+04
  34 F= -.13007034E+04 E0= -.13007023E+04  d E =-.130070E+04
   1 F= -.13007056E+04 E0= -.13007042E+04  d E =-.270250E-02

       N       E                     dE             d eps       ncg     rms          rms(c)
...
DAV:   8    -0.130070584584E+04    0.58616E-02   -0.29596E-02   768   0.389E-01    0.508E-01
DAV:   9    -0.130070552527E+04    0.32057E-03   -0.86801E-03   760   0.225E-01    0.279E-01
DAV:  10    -0.130070551476E+04    0.10508E-04   -0.31401E-03   680   0.125E-01    0.152E-01
DAV:  11    -0.130070570460E+04   -0.18984E-03   -0.87214E-04   512   0.653E-02    0.139E-01
DAV:  12    -0.130070547664E+04    0.22796E-03   -0.23742E-04   344   0.433E-02    0.234E-02
DAV:  13    -0.130070558690E+04   -0.11026E-03   -0.19762E-04   312   0.266E-02
   1 F= -.13007056E+04 E0= -.13007042E+04  d E =-.270250E-02

  free  energy   TOTEN  =     -1300.70558690 eV
  energy  without entropy=    -1300.70288440  energy(sigma->0) =    -1300.70423565
```

It started from the perfect crystal's positions, slightly shaken. In 36 steps F fell by 1.73 eV, E0 ended at −1300.7042 eV, and the largest force ended at 0.030 eV/Å. Its electrons are even in number, and this run had no unpaired spins. The relaxation and the second sampling of k took 254 min of wall time on 16 CPU cores.

Its atoms are O 1 to 6, Si 7 to 23, Se 24 to 77 and Zr 78 to 89. These are the relaxed atoms nearest to the defect, and any others that moved far.

| Atom | From the defect (Å) | Offset x, y, z (Å) | Moved (Å) |
|---|---|---|---|
| Se63 | 1.12 | −0.38 −0.95 −0.46 | 1.46 |
| Se46 | 2.21 | −1.78 −0.12 1.31 | 0.14 |
| Se47 | 2.74 | 1.62 0.05 2.21 | 0.51 |
| Si23 | 3.20 | 0.01 −3.20 0.01 | 0.40 |
| Zr83 | 3.33 | −0.25 1.73 2.84 | 0.14 |
| Zr89 | 3.37 | −0.27 −1.77 2.85 | 0.11 |
| Se36 | 3.81 | 0.66 3.24 −1.90 | 1.58 |
| Se73 | 4.12 | −1.80 3.47 1.32 | 0.13 |
| Se74 | 4.24 | 1.52 −3.55 1.77 | 0.08 |
| Se40 | 4.53 | −3.81 1.76 −1.73 | 0.05 |
| Se67 | 4.58 | −3.83 −1.83 −1.73 | 0.05 |
| Se34 | 4.77 | 4.41 1.77 0.36 | 0.09 |
| Se61 | 4.78 | 4.41 −1.81 0.36 | 0.10 |
| Se38 | 4.86 | −2.30 −0.03 −4.28 | 0.07 |

These pairs are much closer than any of their kind in the perfect crystal: Se–Se at 2.40 Å.

VASP's levels round the last filled one were these, in eV.

```
 k-point     1 :       0.2300   -0.0630    0.0000
  band No.  band energies     occupation
    283       2.3788      2.00000
    284       2.4772      2.00000
    285       2.7303      2.00000
    286       2.8582      2.00000
    287       3.1939      2.00000
    288       3.9024      1.96063
    289       3.9606      0.03937
    290       4.0028      0.00000
    291       4.0156      0.00000
    292       4.0795      0.00000
    293       4.1391      0.00000
    294       4.1701      0.00000
```

The mean potential at the atoms differs from the perfect cell's so that +0.044 eV is added to each, and the perfect cell's highest filled level, 2.339 eV, is taken away. The shares are from VASP's projections on the atoms.

| Band | Level (eV) | Filling | Atoms spanned | Largest shares |
|---|---|---|---|---|
| 284 | 0.18 | 1.00 | 15.4 | Se46 10%, Se36 10%, Se49 10% |
| 285 | 0.44 | 1.00 | 2.7 | Se36 60%, Se73 10%, Se46 5% |
| 286 | 0.56 | 1.00 | 3.5 | Se36 51%, Se47 13%, Se74 6% |
| 287 | 0.90 | 1.00 | 5.2 | Se47 33%, Se63 21%, Se36 17% |
| 288 | 1.61 | 0.98 | 14.2 | Zr78 14%, Zr84 14%, Zr81 8% |
| 289 | 1.67 | 0.02 | 14.7 | Zr82 15%, Zr88 14%, Zr80 9% |

The defect, or an ion beside it, has given up one or more of the electrons that its nominal charge would keep. The orbital that holds the electron, or part of it, spans 14.2 atoms and lies near the conduction band's edge, so the electron has gone to the band. From this start the defect doesn't localise that carrier, so this isn't counted as a charge state of its own. The carrier is taken as free, which leaves out any weaker binding.

##### Its transition levels

Its lowest states cross where E_F = (5.46 − (2.53))/3 = 0.98 eV, from 0 to −3.

#### The Si interstitial, from void 6

##### Charge +4

VASP printed this energy after each step of the relaxation, in eV, and then these last iterations.

```
   1 F= -.13450801E+04 E0= -.13450674E+04  d E =-.254449E-01
   1 F= -.13449180E+04 E0= -.13449064E+04  d E =-.134492E+04
   2 F= -.13453142E+04 E0= -.13453025E+04  d E =-.134531E+04
   3 F= -.13452990E+04 E0= -.13452873E+04  d E =-.134530E+04
   4 F= -.13453548E+04 E0= -.13453432E+04  d E =-.134535E+04
   5 F= -.13453524E+04 E0= -.13453409E+04  d E =-.134535E+04
   6 F= -.13453620E+04 E0= -.13453504E+04  d E =-.134536E+04
   7 F= -.13453618E+04 E0= -.13453503E+04  d E =-.134536E+04
   8 F= -.13453650E+04 E0= -.13453536E+04  d E =-.134537E+04
   1 F= -.13453651E+04 E0= -.13453538E+04  d E =-.226994E-01
   1 F= -.13453663E+04 E0= -.13453551E+04  d E =-.223882E-01

       N       E                     dE             d eps       ncg     rms          rms(c)
...
DAV:   8    -0.134536501533E+04    0.52859E-02   -0.77598E-03   616   0.127E-01    0.341E-01
DAV:   9    -0.134536586856E+04   -0.85323E-03   -0.37016E-03   640   0.952E-02    0.957E-02
DAV:  10    -0.134536760497E+04   -0.17364E-02   -0.28061E-03   584   0.888E-02    0.331E-01
DAV:  11    -0.134536589885E+04    0.17061E-02   -0.37644E-03   520   0.929E-02    0.679E-02
DAV:  12    -0.134536635081E+04   -0.45196E-03   -0.41160E-04   376   0.442E-02    0.537E-02
DAV:  13    -0.134536632658E+04    0.24224E-04   -0.11185E-04   312   0.207E-02
   1 F= -.13453663E+04 E0= -.13453551E+04  d E =-.223882E-01

  free  energy   TOTEN  =     -1345.36632658 eV
  energy  without entropy=    -1345.34393834  energy(sigma->0) =    -1345.35513246
```

It started from PET-MAD's structure, slightly shaken. In 11 steps F fell by 0.29 eV, E0 ended at −1345.3551 eV, and the largest force ended at 0.026 eV/Å. Its electrons are even in number, and this run had no unpaired spins. The relaxation and the second sampling of k took 44 min of wall time on 16 CPU cores.

Its atoms are O 1 to 6, Si 7 to 25, Se 26 to 79 and Zr 80 to 91. These are the relaxed atoms nearest to the defect, and any others that moved far.

| Atom | From the defect (Å) | Offset x, y, z (Å) | Moved (Å) |
|---|---|---|---|
| Si25 (the defect's) | 0.00 | 0.00 0.00 0.00 |  |
| Se68 | 2.43 | 2.37 0.00 −0.57 | 0.08 |
| Se64 | 2.57 | 0.78 1.79 1.68 | 0.08 |
| Se37 | 2.58 | 0.78 −1.79 1.68 | 0.08 |
| Se70 | 3.23 | 0.24 1.78 −2.69 | 0.06 |
| Se43 | 3.24 | 0.23 −1.78 −2.69 | 0.06 |
| Zr88 | 3.67 | 2.96 0.00 2.17 | 0.14 |
| Si10 | 3.69 | −0.94 0.00 −3.57 | 0.04 |
| Se36 | 3.80 | −2.17 0.00 3.12 | 0.13 |
| O2 | 3.87 | −2.45 0.00 −3.00 | 0.02 |
| Si20 | 3.92 | −0.76 1.78 3.41 | 0.11 |
| Si11 | 3.92 | −0.76 −1.79 3.41 | 0.11 |
| Se41 | 4.35 | 2.39 −3.58 −0.63 | 0.04 |
| Zr89 | 4.80 | 4.16 1.82 −1.54 | 0.07 |

VASP's levels round the last filled one were these, in eV.

```
 k-point     1 :       0.2300   -0.0630    0.0000
  band No.  band energies     occupation
    283       2.0796      2.00000
    284       2.1135      2.00000
    285       2.2156      2.00000
    286       2.2426      2.00000
    287       2.3285      1.98425
    288       2.3587      1.21831
    289       2.3663      0.79744
    290       3.7046      0.00000
    291       3.9253      0.00000
    292       4.0508      0.00000
    293       4.1181      0.00000
    294       4.1872      0.00000
```

The mean potential at the atoms differs from the perfect cell's so that −0.023 eV is added to each, and the perfect cell's highest filled level, 2.339 eV, is taken away. The shares are from VASP's projections on the atoms.

| Band | Level (eV) | Filling | Atoms spanned | Largest shares |
|---|---|---|---|---|
| 288 | 0.00 | 0.61 | 26.7 | Se51 8%, Se78 8%, Se33 5% |
| 289 | 0.00 | 0.40 | 24.7 | Se50 8%, Se77 8%, Se57 5% |
| 290 | 1.34 | 0.00 | 7.6 | Zr88 23%, Zr82 20%, Zr89 13% |
| 291 | 1.56 | 0.00 | 7.4 | Zr83 21%, Zr89 21%, Zr88 15% |

The defect, or an ion beside it, has taken one or more electrons from the host, each of which leaves a hole. The orbital that holds the hole, or part of it, spans 26.7 atoms and lies near the valence band's edge, so the hole has gone to the band. From this start the defect doesn't localise that carrier, so this isn't counted as a charge state of its own. The carrier is taken as free, which leaves out any weaker binding.

##### Charge +3

VASP printed this energy after each step of the relaxation, in eV, and then these last iterations.

```
   1 F= -.13425738E+04 E0= -.13425696E+04  d E =-.841536E-02  mag=     0.9920
   1 F= -.13423810E+04 E0= -.13423766E+04  d E =-.134238E+04  mag=     0.9961
   2 F= -.13428999E+04 E0= -.13428958E+04  d E =-.134290E+04  mag=     0.9909
   3 F= -.13428722E+04 E0= -.13428676E+04  d E =-.134287E+04  mag=     0.9981
   4 F= -.13429506E+04 E0= -.13429463E+04  d E =-.134295E+04  mag=     0.9993
   5 F= -.13429481E+04 E0= -.13429438E+04  d E =-.134295E+04  mag=     1.0041
   6 F= -.13429612E+04 E0= -.13429568E+04  d E =-.134296E+04  mag=     0.9957
   7 F= -.13429586E+04 E0= -.13429544E+04  d E =-.134296E+04  mag=     1.0022
   8 F= -.13429635E+04 E0= -.13429592E+04  d E =-.134296E+04  mag=     0.9997
   1 F= -.13429640E+04 E0= -.13429596E+04  d E =-.877598E-02  mag=     1.0002

       N       E                     dE             d eps       ncg     rms          rms(c)
...
DAV:   5    -0.134297038150E+04    0.15632E-02   -0.51953E-02  1376   0.459E-01    0.676E-01
DAV:   6    -0.134296630187E+04    0.40796E-02   -0.15671E-02  1352   0.314E-01    0.510E-01
DAV:   7    -0.134296390093E+04    0.24009E-02   -0.71893E-03  1392   0.190E-01    0.124E-01
DAV:   8    -0.134296423849E+04   -0.33756E-03   -0.40078E-03  1448   0.137E-01    0.920E-02
DAV:   9    -0.134296408456E+04    0.15393E-03   -0.18247E-03  1280   0.944E-02    0.119E-01
DAV:  10    -0.134296395753E+04    0.12703E-03   -0.88260E-04  1096   0.561E-02
   1 F= -.13429640E+04 E0= -.13429596E+04  d E =-.877598E-02  mag=     1.0002

  free  energy   TOTEN  =     -1342.96395753 eV
  energy  without entropy=    -1342.95518155  energy(sigma->0) =    -1342.95956954
```

It started from PET-MAD's structure, with the bonds round one or two ions bent to hold the extra charge, slightly shaken. In 10 steps F fell by 0.39 eV, E0 ended at −1342.9596 eV, and the largest force ended at 0.033 eV/Å. The cell's moment is 1.00 μB. The relaxation and the second sampling of k took 23 min of wall time on 16 CPU cores.

Its atoms are O 1 to 6, Si 7 to 25, Se 26 to 79 and Zr 80 to 91. These are the relaxed atoms nearest to the defect, and any others that moved far or hold much spin, with the moments that VASP found in their spheres.

| Atom | From the defect (Å) | Offset x, y, z (Å) | Moved (Å) | Moment (μB) |
|---|---|---|---|---|
| Si25 (the defect's) | 0.00 | 0.00 0.00 0.00 |  | 0.00 |
| Se68 | 2.43 | 2.38 0.00 −0.51 | 0.08 | 0.00 |
| Se64 | 2.61 | 0.79 1.79 1.72 | 0.08 | 0.00 |
| Se37 | 2.61 | 0.79 −1.79 1.73 | 0.08 | 0.00 |
| Se70 | 3.16 | 0.22 1.77 −2.60 | 0.03 | 0.00 |
| Se43 | 3.16 | 0.22 −1.78 −2.60 | 0.03 | 0.00 |
| Si10 | 3.64 | −0.95 −0.01 −3.52 | 0.04 | 0.00 |
| Zr88 | 3.70 | 2.96 0.00 2.22 | 0.14 | 0.00 |
| O2 | 3.81 | −2.45 −0.01 −2.92 | 0.02 | 0.00 |
| Se36 | 3.84 | −2.15 0.00 3.18 | 0.12 | 0.00 |
| Si20 | 3.96 | −0.74 1.78 3.46 | 0.10 | 0.00 |
| Si11 | 3.96 | −0.74 −1.79 3.46 | 0.10 | 0.00 |
| Se41 | 4.35 | 2.40 −3.58 −0.58 | 0.03 | 0.00 |
| Zr89 | 4.78 | 4.16 1.82 −1.49 | 0.07 | 0.00 |

VASP's levels round the last filled one were these, in eV.

```
 spin component 1
 k-point     1 :       0.2300   -0.0630    0.0000
  band No.  band energies     occupation
    284       2.1791      1.00000
    285       2.2791      1.00000
    286       2.3153      1.00000
    287       2.3956      1.00000
    288       2.4217      1.00000
    289       2.4507      1.00000
    290       3.5893      0.00000
    291       3.8099      0.00000
    292       3.9270      0.00000
    293       4.1178      0.00000
    294       4.2076      0.00000
    295       4.2796      0.00000
 spin component 2
 k-point     1 :       0.2300   -0.0630    0.0000
  band No.  band energies     occupation
    283       2.1933      1.00000
    284       2.2023      1.00000
    285       2.3154      1.00000
    286       2.3488      1.00000
    287       2.4306      1.00000
    288       2.5129      0.76084
    289       2.5329      0.23916
    290       3.5899      0.00000
    291       3.8103      0.00000
    292       3.9275      0.00000
    293       4.1183      0.00000
    294       4.2312      0.00000
```

The mean potential at the atoms differs from the perfect cell's so that −0.049 eV is added to each, and the perfect cell's highest filled level, 2.339 eV, is taken away. The shares are from VASP's projections on the atoms.

| Spin | Band | Level (eV) | Filling | Atoms spanned | Largest shares |
|---|---|---|---|---|---|
| up | 289 | 0.06 | 1.00 | 15.3 | Se33 10%, Se60 10%, Se32 9% |
| up | 290 | 1.20 | 0.00 | 8.2 | Zr88 20%, Zr82 17%, Zr89 15% |
| up | 291 | 1.42 | 0.00 | 7.6 | Zr83 18%, Zr89 18%, Zr88 17% |
| up | 292 | 1.54 | 0.00 | 4 | Zr89 35%, Zr83 35%, Zr88 4% |
| down | 288 | 0.13 | 0.76 | 23.9 | Se33 7%, Se60 7%, Se59 6% |
| down | 289 | 0.15 | 0.24 | 21.8 | Se50 9%, Se77 9%, Se53 6% |
| down | 290 | 1.20 | 0.00 | 8.1 | Zr88 20%, Zr82 17%, Zr89 16% |
| down | 291 | 1.42 | 0.00 | 7.6 | Zr83 18%, Zr89 18%, Zr88 17% |
| down | 292 | 1.54 | 0.00 | 4 | Zr89 35%, Zr83 35%, Zr88 4% |

The defect, or an ion beside it, has taken one or more electrons from the host, each of which leaves a hole. The orbital that holds the hole, or part of it, spans 23.9 atoms and lies near the valence band's edge, so the hole has gone to the band. From this start the defect doesn't localise that carrier, so this isn't counted as a charge state of its own. The carrier is taken as free, which leaves out any weaker binding.

##### Charge +2

VASP printed this energy after each step of the relaxation, in eV, and then these last iterations.

```
   1 F= -.13394222E+04 E0= -.13394222E+04  d E =-.103944E-19  mag=    -0.0021
   1 F= -.13397314E+04 E0= -.13397314E+04  d E =-.133973E+04  mag=    -0.0006
   2 F= -.13401012E+04 E0= -.13401012E+04  d E =-.134010E+04  mag=     0.0034
   3 F= -.13402233E+04 E0= -.13402233E+04  d E =-.134022E+04  mag=    -0.0021
   4 F= -.13403450E+04 E0= -.13403450E+04  d E =-.134034E+04  mag=    -0.0017
   5 F= -.13403427E+04 E0= -.13403427E+04  d E =-.134034E+04  mag=    -0.0001
   6 F= -.13403718E+04 E0= -.13403718E+04  d E =-.134037E+04  mag=    -0.0006
   7 F= -.13403676E+04 E0= -.13403676E+04  d E =-.134037E+04  mag=     0.0006
   8 F= -.13403759E+04 E0= -.13403759E+04  d E =-.134038E+04  mag=    -0.0000
   9 F= -.13403754E+04 E0= -.13403754E+04  d E =-.134038E+04  mag=     0.0010
  10 F= -.13403772E+04 E0= -.13403772E+04  d E =-.134038E+04  mag=     0.0004
   1 F= -.13403770E+04 E0= -.13403770E+04  d E =-.659343E-74  mag=     0.0000

       N       E                     dE             d eps       ncg     rms          rms(c)
...
DAV:   3    -0.134038114342E+04    0.56322E-01   -0.26315E-01  1408   0.102E+00    0.412E-01
DAV:   4    -0.134038053447E+04    0.60895E-03   -0.83475E-02  1424   0.468E-01    0.302E-01
DAV:   5    -0.134037898537E+04    0.15491E-02   -0.92760E-03  1424   0.163E-01    0.185E-01
DAV:   6    -0.134037774596E+04    0.12394E-02   -0.28693E-03  1568   0.986E-02    0.974E-02
DAV:   7    -0.134037706083E+04    0.68513E-03   -0.21105E-03  1328   0.106E-01    0.646E-02
DAV:   8    -0.134037703240E+04    0.28435E-04   -0.13854E-03  1248   0.686E-02
   1 F= -.13403770E+04 E0= -.13403770E+04  d E =-.659343E-74  mag=     0.0000

  free  energy   TOTEN  =     -1340.37703240 eV
  energy  without entropy=    -1340.37703240  energy(sigma->0) =    -1340.37703240
```

It has 2 electrons more than the nominal charges would give. It started from PET-MAD's structure, with the bonds round one or two ions bent to hold the extra charge, slightly shaken. In 12 steps F fell by 0.95 eV, E0 ended at −1340.3770 eV, and the largest force ended at 0.039 eV/Å. The cell's moment is 0.00 μB. The relaxation and the second sampling of k took 63 min of wall time on 16 CPU cores.

Its atoms are O 1 to 6, Si 7 to 25, Se 26 to 79 and Zr 80 to 91. These are the relaxed atoms nearest to the defect, and any others that moved far or hold much spin, with the moments that VASP found in their spheres.

| Atom | From the defect (Å) | Offset x, y, z (Å) | Moved (Å) | Moment (μB) |
|---|---|---|---|---|
| Si25 (the defect's) | 0.00 | 0.00 0.00 0.00 |  | 0.00 |
| Se68 | 2.43 | 2.38 0.00 −0.48 | 0.09 | 0.00 |
| Se64 | 2.63 | 0.80 1.78 1.76 | 0.08 | 0.00 |
| Se37 | 2.63 | 0.80 −1.79 1.76 | 0.08 | 0.00 |
| Se70 | 3.11 | 0.21 1.77 −2.56 | 0.03 | 0.00 |
| Se43 | 3.12 | 0.21 −1.77 −2.56 | 0.02 | 0.00 |
| Si10 | 3.62 | −0.96 −0.01 −3.49 | 0.05 | 0.00 |
| Zr88 | 3.73 | 2.97 0.00 2.26 | 0.15 | 0.00 |
| O2 | 3.79 | −2.46 −0.01 −2.88 | 0.02 | 0.00 |
| Se36 | 3.87 | −2.15 0.00 3.22 | 0.10 | 0.00 |
| Si20 | 3.98 | −0.73 1.78 3.49 | 0.09 | 0.00 |
| Si11 | 3.99 | −0.73 −1.79 3.49 | 0.09 | 0.00 |
| Se41 | 4.35 | 2.40 −3.58 −0.54 | 0.03 | 0.00 |
| Zr89 | 4.77 | 4.16 1.82 −1.46 | 0.07 | 0.00 |

VASP's levels round the last filled one were these, in eV. The second spin's were the same.

```
 spin component 1
 k-point     1 :       0.2300   -0.0630    0.0000
  band No.  band energies     occupation
    284       2.3253      1.00000
    285       2.3872      1.00000
    286       2.4873      1.00000
    287       2.5108      1.00000
    288       2.5641      1.00000
    289       2.6810      1.00000
    290       3.4629      0.00000
    291       3.6870      0.00000
    292       3.7815      0.00000
    293       4.0189      0.00000
    294       4.2456      0.00000
    295       4.3474      0.00000
```

The mean potential at the atoms differs from the perfect cell's so that −0.075 eV is added to each, and the perfect cell's highest filled level, 2.339 eV, is taken away. The shares are from VASP's projections on the atoms.

| Band | Level (eV) | Filling | Atoms spanned | Largest shares |
|---|---|---|---|---|
| 288 | 0.15 | 1.00 | 17.9 | Se33 10%, Se60 10%, Se57 8% |
| 289 | 0.27 | 1.00 | 12.3 | Se50 12%, Se77 12%, Se26 10% |
| 290 | 1.05 | 0.00 | 8.1 | Zr83 19%, Zr89 19%, Zr88 15% |
| 291 | 1.27 | 0.00 | 7.3 | Zr82 21%, Zr88 20%, Zr83 16% |
| 292 | 1.37 | 0.00 | 4.1 | Zr89 35%, Zr83 35%, Zr88 5% |

VASP's potentials at the atoms were these, in eV.

```
       1 -76.9733       2 -77.3932       3 -77.8089       4 -76.9710       5 -77.4030
       6 -77.8118       7 -90.1613       8 -90.4798       9 -90.0232      10 -90.6001
      11 -91.1283      12 -90.6470      13 -90.8372      14 -90.1553      15 -90.0489
      16 -90.1615      17 -90.4853      18 -90.0218      19 -90.6813      20 -91.1292
      21 -90.6284      22 -90.8392      23 -90.1551      24 -90.0494      25 -90.7490
      26 -58.8126      27 -59.3447      28 -59.1181      29 -59.7075      30 -58.8568
      31 -58.9556      32 -58.5816      33 -58.4668      34 -59.0276      35 -59.1691
      36 -60.0164      37 -60.2649      38 -59.2075      39 -59.6806      40 -59.6813
      41 -59.3513      42 -59.2255      43 -59.8001      44 -59.6337      45 -59.0458
      46 -58.9054      47 -59.1932      48 -58.8991      49 -58.9530      50 -58.4355
      51 -58.3679      52 -59.5836      53 -58.8140      54 -59.3411      55 -59.1185
      56 -59.7067      57 -58.8549      58 -58.9532      59 -58.5760      60 -58.4655
      61 -59.0273      62 -59.1630      63 -59.9199      64 -60.2715      65 -59.2056
      66 -59.6413      67 -59.6364      68 -60.0300      69 -59.2244      70 -59.8053
      71 -59.6380      72 -59.0466      73 -58.9055      74 -59.1846      75 -58.8974
      76 -58.9498      77 -58.4354      78 -58.3663      79 -59.5814      80 -86.5819
      81 -86.3498      82 -87.2080      83 -87.2171      84 -86.4130      85 -86.3230
      86 -86.5818      87 -86.3436      88 -87.2422      89 -87.2168      90 -86.4142
      91 -86.3232
```

The point-charge model gives −0.175 eV for the images. Beyond 3.58 Å the 85 far atoms' potentials differ from the model's by −0.024 V, with a scatter of 0.216 V. So E_corr = −0.175 − (+2)(−0.024) = −0.127 eV.

E_defect − E_perfect = −1340.3770 − (−1326.7909) = −13.586 eV.

With the second sampling of k the same atoms gave this.

```
   1 F= -.13441995E+04 E0= -.13441995E+04  d E =-.432952E-11  mag=    -0.0001
```

There the difference is −1344.1995 − (−1330.6538) = −13.546 eV. The error bar is √(0.040² + 0.432² + 0.001²), which is rounded to 0.44 eV.

Against the pure elements, with E_F = 0, E_f = −13.586 + (−0.127) − (−8.703) + (+2)(2.708) = 0.41 ± 0.44 eV. It becomes 0.41 − (−0.97) = 1.37 eV when O-rich and 0.41 − (0.06) = 0.35 eV when O-poor.

##### Its transition levels

Only charge +2 counts as a state of its own, so no level is found.

#### The Si-on-Zr antisite, on site Zr4

##### Charge 0

VASP printed this energy after each step of the relaxation, in eV, and then these last iterations.

```
   1 F= -.13081508E+04 E0= -.13081508E+04  d E =-.250224E-23
   1 F= -.13081327E+04 E0= -.13081327E+04  d E =-.130813E+04
   2 F= -.13082282E+04 E0= -.13082282E+04  d E =-.130823E+04
   3 F= -.13081890E+04 E0= -.13081890E+04  d E =-.130819E+04
   4 F= -.13082585E+04 E0= -.13082585E+04  d E =-.130826E+04
   5 F= -.13082552E+04 E0= -.13082552E+04  d E =-.130826E+04
   6 F= -.13082665E+04 E0= -.13082665E+04  d E =-.130827E+04
   7 F= -.13082656E+04 E0= -.13082656E+04  d E =-.130827E+04
   8 F= -.13082698E+04 E0= -.13082698E+04  d E =-.130827E+04
   9 F= -.13082705E+04 E0= -.13082705E+04  d E =-.130827E+04
  10 F= -.13082729E+04 E0= -.13082729E+04  d E =-.130827E+04
  11 F= -.13082738E+04 E0= -.13082738E+04  d E =-.130827E+04
  12 F= -.13082759E+04 E0= -.13082759E+04  d E =-.130828E+04
  13 F= -.13082765E+04 E0= -.13082765E+04  d E =-.130828E+04
  14 F= -.13082779E+04 E0= -.13082779E+04  d E =-.130828E+04
   1 F= -.13082779E+04 E0= -.13082779E+04  d E =-.709647E-11

       N       E                     dE             d eps       ncg     rms          rms(c)
...
DAV:   3    -0.130827230805E+04    0.68722E-01   -0.40985E-01   704   0.131E+00    0.520E-01
DAV:   4    -0.130827891870E+04   -0.66106E-02   -0.10948E-01   624   0.531E-01    0.349E-01
DAV:   5    -0.130827842341E+04    0.49529E-03   -0.13116E-02   800   0.164E-01    0.197E-01
DAV:   6    -0.130827786493E+04    0.55848E-03   -0.30994E-03   728   0.112E-01    0.967E-02
DAV:   7    -0.130827792743E+04   -0.62500E-04   -0.19794E-03   568   0.648E-02    0.715E-02
DAV:   8    -0.130827789921E+04    0.28216E-04   -0.15438E-04   320   0.264E-02
   1 F= -.13082779E+04 E0= -.13082779E+04  d E =-.709647E-11

  free  energy   TOTEN  =     -1308.27789921 eV
  energy  without entropy=    -1308.27789921  energy(sigma->0) =    -1308.27789921
```

At this charge every ion could keep its nominal one. It started from PET-MAD's structure, slightly shaken. In 16 steps F fell by 0.13 eV, E0 ended at −1308.2779 eV, and the largest force ended at 0.041 eV/Å. Its electrons are even in number, and this run had no unpaired spins. The relaxation and the second sampling of k took 45 min of wall time on 16 CPU cores.

Its atoms are O 1 to 6, Si 7 to 25, Se 26 to 79 and Zr 80 to 90. These are the relaxed atoms nearest to the defect, and any others that moved far.

| Atom | From the defect (Å) | Offset x, y, z (Å) | Moved (Å) |
|---|---|---|---|
| Si16 (the defect's) | 0.00 | 0.00 0.00 0.00 | 0.74 |
| Se42 | 2.31 | 0.51 −0.01 2.25 | 0.28 |
| Se68 | 2.42 | −1.80 1.62 0.12 | 0.25 |
| Se41 | 2.42 | −1.79 −1.64 0.10 | 0.28 |
| Se67 | 2.50 | 1.72 1.71 −0.65 | 0.27 |
| Se40 | 2.51 | 1.70 −1.72 −0.67 | 0.30 |
| Se66 | 3.69 | −0.76 1.81 −3.12 | 0.36 |
| Zr87 | 3.69 | −1.44 1.81 2.88 | 0.05 |
| Zr82 | 3.70 | −1.44 −1.82 2.87 | 0.05 |
| Si22 | 3.71 | 1.43 1.72 −2.96 | 0.37 |
| Zr88 | 3.73 | −0.36 3.57 −1.03 | 0.35 |
| Si12 | 3.75 | 1.43 −1.77 −2.98 | 0.39 |
| Se39 | 3.80 | −0.76 −1.94 −3.18 | 0.41 |
| Se69 | 4.10 | 0.32 3.57 1.98 | 0.07 |

VASP's levels round the last filled one were these, in eV.

```
 k-point     1 :       0.2300   -0.0630    0.0000
  band No.  band energies     occupation
    279       2.0746      2.00000
    280       2.1577      2.00000
    281       2.1804      2.00000
    282       2.2154      2.00000
    283       2.3843      2.00000
    284       2.9121      2.00000
    285       3.8651      0.00000
    286       3.9177      0.00000
    287       3.9842      0.00000
    288       4.0332      0.00000
    289       4.1251      0.00000
    290       4.1287      0.00000
```

The mean potential at the atoms differs from the perfect cell's so that +0.065 eV is added to each, and the perfect cell's highest filled level, 2.339 eV, is taken away. The shares are from VASP's projections on the atoms.

| Band | Level (eV) | Filling | Atoms spanned | Largest shares |
|---|---|---|---|---|
| 283 | 0.11 | 1.00 | 11.5 | Se69 21%, Se68 12%, Se41 12% |
| 284 | 0.64 | 1.00 | 3 | Se39 40%, Se66 40%, Se56 4% |
| 285 | 1.59 | 0.00 | 9.9 | Zr88 20%, Si16 14%, Zr87 12% |

E_defect − E_perfect = −1308.2779 − (−1326.7909) = 18.513 eV.

With the second sampling of k the same atoms gave this.

```
   1 F= -.13121936E+04 E0= -.13121936E+04  d E =-.470036E-57
```

There the difference is −1312.1936 − (−1330.6538) = 18.460 eV. The error bar is √(0.053² + 0.001²), which is rounded to 0.05 eV.

Against the pure elements, with E_F = 0, E_f = 18.513 + (−22.533) − (−8.703) = 4.68 ± 0.05 eV. It becomes 4.68 + (−4.18) − (−0.97) = 1.47 eV when O-rich and 4.68 + (−3.16) − (0.06) = 1.47 eV when O-poor.

##### Charge −1

VASP printed this energy after each step of the relaxation, in eV, and then these last iterations.

```
   1 F= -.13034427E+04 E0= -.13034427E+04  d E =-.136981E-18  mag=     1.0000
   1 F= -.13039604E+04 E0= -.13039604E+04  d E =-.130396E+04  mag=     1.0000
   2 F= -.13040368E+04 E0= -.13040368E+04  d E =-.130404E+04  mag=     1.0000
   3 F= -.13042797E+04 E0= -.13042797E+04  d E =-.130428E+04  mag=     1.0000
   4 F= -.13043250E+04 E0= -.13043250E+04  d E =-.130433E+04  mag=     0.9998
   5 F= -.13043658E+04 E0= -.13043658E+04  d E =-.130437E+04  mag=     0.9995
   6 F= -.13043960E+04 E0= -.13043958E+04  d E =-.130440E+04  mag=     0.9966
   7 F= -.13044347E+04 E0= -.13044342E+04  d E =-.130443E+04  mag=     0.9987
   8 F= -.13044438E+04 E0= -.13044431E+04  d E =-.130444E+04  mag=     0.9989
   9 F= -.13044625E+04 E0= -.13044618E+04  d E =-.130446E+04  mag=     1.0004
  10 F= -.13044692E+04 E0= -.13044683E+04  d E =-.130447E+04  mag=     1.0005
  11 F= -.13044910E+04 E0= -.13044895E+04  d E =-.130449E+04  mag=     0.9993
  12 F= -.13045277E+04 E0= -.13045261E+04  d E =-.130453E+04  mag=     1.0030
  13 F= -.13045436E+04 E0= -.13045419E+04  d E =-.130454E+04  mag=     1.0000
  14 F= -.13045408E+04 E0= -.13045387E+04  d E =-.130454E+04  mag=     0.9988
  15 F= -.13045622E+04 E0= -.13045604E+04  d E =-.130456E+04  mag=     0.9986
  16 F= -.13045602E+04 E0= -.13045585E+04  d E =-.130456E+04  mag=     0.9999
  17 F= -.13045652E+04 E0= -.13045635E+04  d E =-.130457E+04  mag=     1.0002
  18 F= -.13045641E+04 E0= -.13045624E+04  d E =-.130456E+04  mag=     1.0005
  19 F= -.13045662E+04 E0= -.13045645E+04  d E =-.130457E+04  mag=     1.0007
   1 F= -.13045656E+04 E0= -.13045639E+04  d E =-.332624E-02  mag=     1.0000

       N       E                     dE             d eps       ncg     rms          rms(c)
...
DAV:   5    -0.130456766518E+04    0.31557E-02   -0.67669E-02  1392   0.407E-01    0.342E-01
DAV:   6    -0.130456698047E+04    0.68471E-03   -0.20850E-02  1400   0.205E-01    0.255E-01
DAV:   7    -0.130456584437E+04    0.11361E-02   -0.48693E-03  1512   0.141E-01    0.195E-01
DAV:   8    -0.130456532681E+04    0.51755E-03   -0.47250E-03  1512   0.136E-01    0.853E-02
DAV:   9    -0.130456553993E+04   -0.21312E-03   -0.17176E-03  1224   0.730E-02    0.911E-02
DAV:  10    -0.130456557502E+04   -0.35088E-04   -0.20258E-04   680   0.253E-02
   1 F= -.13045656E+04 E0= -.13045639E+04  d E =-.332624E-02  mag=     1.0000

  free  energy   TOTEN  =     -1304.56557502 eV
  energy  without entropy=    -1304.56224878  energy(sigma->0) =    -1304.56391190
```

It started from the perfect crystal's positions, with the bonds round one or two ions bent to hold the extra charge, slightly shaken. In 21 steps F fell by 1.12 eV, E0 ended at −1304.5639 eV, and the largest force ended at 0.032 eV/Å. The cell's moment is 1.00 μB. The relaxation and the second sampling of k took 88 min of wall time on 16 CPU cores.

Its atoms are O 1 to 6, Si 7 to 25, Se 26 to 79 and Zr 80 to 90. These are the relaxed atoms nearest to the defect, and any others that moved far or hold much spin, with the moments that VASP found in their spheres.

| Atom | From the defect (Å) | Offset x, y, z (Å) | Moved (Å) | Moment (μB) |
|---|---|---|---|---|
| Si16 (the defect's) | 0.00 | 0.00 0.00 0.00 | 0.47 | 0.07 |
| Se42 | 2.45 | 0.51 −0.12 2.39 | 0.11 | 0.00 |
| Se68 | 2.45 | −1.79 1.60 0.51 | 0.10 | 0.01 |
| Se41 | 2.47 | −1.68 −1.78 0.31 | 0.31 | 0.01 |
| Se40 | 2.62 | 1.82 −1.85 −0.38 | 0.32 | 0.01 |
| Se66 | 2.63 | −0.43 1.09 −2.35 | 0.55 | 0.02 |
| Se67 | 2.64 | 2.04 1.67 −0.18 | 0.08 | 0.01 |
| Si22 | 3.36 | 1.83 1.40 −2.45 | 0.21 | 0.00 |
| Zr88 | 3.41 | −0.16 3.37 −0.54 | 0.14 | 0.05 |
| Si12 | 3.78 | 1.65 −2.15 −2.63 | 0.32 | 0.00 |
| Zr87 | 3.85 | −1.34 1.69 3.19 | 0.09 | 0.04 |
| Zr82 | 3.87 | −1.33 −1.92 3.09 | 0.10 | 0.07 |
| Se39 | 3.98 | −0.50 −2.60 −2.97 | 0.74 | 0.01 |
| Se69 | 4.18 | 0.47 3.44 2.32 | 0.06 | 0.00 |

VASP's levels round the last filled one were these, in eV.

```
 spin component 1
 k-point     1 :       0.2300   -0.0630    0.0000
  band No.  band energies     occupation
    280       2.1512      1.00000
    281       2.1727      1.00000
    282       2.2215      1.00000
    283       2.3521      1.00000
    284       2.4577      1.00000
    285       3.8907      0.94459
    286       3.9375      0.04340
    287       3.9452      0.01201
    288       4.0660      0.00000
    289       4.1056      0.00000
    290       4.1347      0.00000
    291       4.1438      0.00000
 spin component 2
 k-point     1 :       0.2300   -0.0630    0.0000
  band No.  band energies     occupation
    279       2.1198      1.00000
    280       2.1693      1.00000
    281       2.1869      1.00000
    282       2.2400      1.00000
    283       2.3660      1.00000
    284       2.4840      1.00000
    285       3.9924      0.00000
    286       4.0374      0.00000
    287       4.0850      0.00000
    288       4.1257      0.00000
    289       4.1455      0.00000
    290       4.1614      0.00000
```

The mean potential at the atoms differs from the perfect cell's so that +0.043 eV is added to each, and the perfect cell's highest filled level, 2.339 eV, is taken away. The shares are from VASP's projections on the atoms.

| Spin | Band | Level (eV) | Filling | Atoms spanned | Largest shares |
|---|---|---|---|---|---|
| up | 284 | 0.16 | 1.00 | 6.3 | Se39 36%, Se41 11%, Se56 8% |
| up | 285 | 1.60 | 0.94 | 23.3 | Zr82 9%, Si16 8%, Zr83 7% |
| up | 286 | 1.64 | 0.04 | 14.3 | Zr80 17%, Zr85 16%, Si16 5% |
| down | 284 | 0.19 | 1.00 | 5.5 | Se39 39%, Se41 10%, Se56 8% |
| down | 285 | 1.70 | 0.00 | 9.8 | Zr80 20%, Zr85 20%, Zr81 8% |

The orbital that holds the electron, or part of it, spans 23.3 atoms and lies near the conduction band's edge, so the electron has gone to the band. From this start the defect doesn't localise that carrier, so this isn't counted as a charge state of its own. The carrier is taken as free, which leaves out any weaker binding.

##### Its transition levels

Only charge 0 counts as a state of its own, so no level is found.

#### The Se vacancy, on site Se16

##### Charge +2

VASP printed this energy after each step of the relaxation, in eV, and then these last iterations.

```
   1 F= -.13151349E+04 E0= -.13151324E+04  d E =-.491042E-02
   1 F= -.13159311E+04 E0= -.13159311E+04  d E =-.131593E+04
   2 F= -.13158618E+04 E0= -.13158618E+04  d E =-.131586E+04
   3 F= -.13160549E+04 E0= -.13160549E+04  d E =-.131605E+04
   4 F= -.13160532E+04 E0= -.13160532E+04  d E =-.131605E+04
   5 F= -.13161081E+04 E0= -.13161081E+04  d E =-.131611E+04
   6 F= -.13161024E+04 E0= -.13161024E+04  d E =-.131610E+04
   7 F= -.13161336E+04 E0= -.13161336E+04  d E =-.131613E+04
   8 F= -.13161314E+04 E0= -.13161314E+04  d E =-.131613E+04
   9 F= -.13161400E+04 E0= -.13161400E+04  d E =-.131614E+04
  10 F= -.13161410E+04 E0= -.13161410E+04  d E =-.131614E+04
  11 F= -.13161430E+04 E0= -.13161430E+04  d E =-.131614E+04
   1 F= -.13161434E+04 E0= -.13161434E+04  d E =-.109645E-26

       N       E                     dE             d eps       ncg     rms          rms(c)
...
DAV:   6    -0.131615519982E+04    0.20983E-02   -0.12921E-01   800   0.544E-01    0.644E-01
DAV:   7    -0.131614801538E+04    0.71844E-02   -0.16217E-02   752   0.299E-01    0.366E-01
DAV:   8    -0.131614304132E+04    0.49741E-02   -0.17483E-02   768   0.337E-01    0.155E-01
DAV:   9    -0.131614338312E+04   -0.34180E-03   -0.12145E-02   624   0.171E-01    0.162E-01
DAV:  10    -0.131614350868E+04   -0.12556E-03   -0.20335E-03   680   0.575E-02    0.152E-01
DAV:  11    -0.131614344660E+04    0.62083E-04   -0.21985E-04   344   0.336E-02
   1 F= -.13161434E+04 E0= -.13161434E+04  d E =-.109645E-26

  free  energy   TOTEN  =     -1316.14344660 eV
  energy  without entropy=    -1316.14344660  energy(sigma->0) =    -1316.14344660
```

At this charge every ion could keep its nominal one. It started from the perfect crystal's positions, slightly shaken. In 13 steps F fell by 1.01 eV, E0 ended at −1316.1435 eV, and the largest force ended at 0.064 eV/Å. Its electrons are even in number, and this run had no unpaired spins. The relaxation and the second sampling of k took 18 min of wall time on 16 CPU cores.

Its atoms are O 1 to 6, Si 7 to 24, Se 25 to 77 and Zr 78 to 89. These are the relaxed atoms nearest to the defect, and any others that moved far.

| Atom | From the defect (Å) | Offset x, y, z (Å) | Moved (Å) |
|---|---|---|---|
| Zr87 | 2.83 | 1.94 −1.88 −0.87 | 0.22 |
| Zr81 | 2.85 | 1.94 1.89 −0.87 | 0.23 |
| Zr80 | 3.02 | 0.48 0.00 2.98 | 0.28 |
| Se38 | 3.03 | 1.27 0.01 −2.75 | 0.34 |
| Se62 | 3.20 | −1.50 −1.74 2.23 | 0.13 |
| Se36 | 3.21 | −1.50 1.75 2.23 | 0.12 |
| Se40 | 3.30 | 2.17 1.71 1.81 | 0.18 |
| Se67 | 3.30 | 2.18 −1.70 1.81 | 0.18 |
| Se41 | 3.38 | −2.15 1.77 −1.92 | 0.09 |
| Se68 | 3.39 | −2.15 −1.78 −1.93 | 0.09 |
| Se66 | 3.58 | 0.15 −3.58 0.03 | 0.16 |
| Se39 | 4.06 | 4.00 0.00 −0.69 | 0.08 |
| Si19 | 4.36 | −3.29 0.00 −2.86 | 0.04 |
| Zr86 | 4.57 | 0.48 −3.58 2.81 | 0.11 |

VASP's levels round the last filled one were these, in eV.

```
 k-point     1 :       0.2300   -0.0630    0.0000
  band No.  band energies     occupation
    279       2.1510      2.00000
    280       2.2234      2.00000
    281       2.2724      2.00000
    282       2.3927      2.00000
    283       2.4364      2.00000
    284       2.5009      2.00000
    285       2.8709      0.00000
    286       3.0710      0.00000
    287       3.2313      0.00000
    288       3.5353      0.00000
    289       3.8235      0.00000
    290       3.8921      0.00000
```

The mean potential at the atoms differs from the perfect cell's so that +0.105 eV is added to each, and the perfect cell's highest filled level, 2.339 eV, is taken away. The shares are from VASP's projections on the atoms.

| Band | Level (eV) | Filling | Atoms spanned | Largest shares |
|---|---|---|---|---|
| 282 | 0.16 | 1.00 | 19.3 | Se55 10%, Se29 9%, Se58 9% |
| 283 | 0.20 | 1.00 | 13.1 | Se75 12%, Se48 12%, Se51 10% |
| 284 | 0.27 | 1.00 | 13 | Se32 11%, Se58 11%, Se57 9% |
| 285 | 0.64 | 0.00 | 4.2 | Zr87 34%, Zr81 34%, Zr80 6% |
| 286 | 0.84 | 0.00 | 4.9 | Zr87 32%, Zr81 31%, Zr86 6% |
| 287 | 1.00 | 0.00 | 5.5 | Zr81 29%, Zr87 28%, Zr80 10% |
| 288 | 1.30 | 0.00 | 4.9 | Zr80 40%, Zr86 17%, Zr87 7% |
| 289 | 1.59 | 0.00 | 4.2 | Zr86 44%, Zr81 14%, Zr87 14% |

VASP's potentials at the atoms were these, in eV.

```
       1 -77.2097       2 -77.3417       3 -77.9128       4 -77.2088       5 -77.3238
       6 -77.9148       7 -90.4111       8 -90.5431       9 -90.1348      10 -90.5682
      11 -91.1123      12 -91.3071      13 -91.0665      14 -90.3704      15 -90.2976
      16 -90.4119      17 -90.5249      18 -90.1355      19 -90.4772      20 -91.1168
      21 -91.2465      22 -91.0687      23 -90.3706      24 -90.2939      25 -59.0609
      26 -59.4377      27 -59.1940      28 -60.3325      29 -58.9479      30 -59.0548
      31 -58.6225      32 -58.5216      33 -59.2928      34 -59.0995      35 -59.8795
      36 -59.9774      37 -59.4552      38 -60.3831      39 -60.2286      40 -59.7707
      41 -59.4596      42 -59.9657      43 -59.2535      44 -59.1299      45 -59.3008
      46 -59.1452      47 -59.1689      48 -58.6760      49 -58.6106      50 -59.8459
      51 -59.0613      52 -59.4502      53 -59.1905      54 -60.3351      55 -58.9491
      56 -59.0553      57 -58.6213      58 -58.5211      59 -59.3076      60 -59.1055
      61 -59.8974      62 -59.9850      63 -59.4555      64 -60.2060      65 -60.4756
      66 -59.7638      67 -59.7717      68 -59.4579      69 -59.9685      70 -59.2532
      71 -59.1301      72 -59.2992      73 -59.1586      74 -59.1742      75 -58.6752
      76 -58.6060      77 -59.8469      78 -86.6328      79 -86.4262      80 -87.5817
      81 -87.7977      82 -86.6515      83 -86.5715      84 -86.6329      85 -86.4268
      86 -87.4618      87 -87.7976      88 -86.6454      89 -86.5714
```

The point-charge model gives −0.175 eV for the images. Beyond 3.58 Å the 79 far atoms' potentials differ from the model's by +0.150 V, with a scatter of 0.270 V. So E_corr = −0.175 − (+2)(0.150) = −0.475 eV.

E_defect − E_perfect = −1316.1435 − (−1326.7909) = 10.647 eV.

With the second sampling of k the same atoms gave this.

```
   1 F= -.13198986E+04 E0= -.13198986E+04  d E =-.176733E-16
```

There the difference is −1319.8986 − (−1330.6538) = 10.755 eV. The error bar is √(0.108² + 0.540² + 0.002²), which is rounded to 0.55 eV.

Against the pure elements, with E_F = 0, E_f = 10.647 + (−0.475) + (−14.159) + (+2)(2.708) = 1.43 ± 0.55 eV. It becomes 1.43 + (−0.18) = 1.24 eV when O-rich and 1.43 + (−0.70) = 0.73 eV when O-poor.

##### Charge +1

VASP printed this energy after each step of the relaxation, in eV, and then these last iterations.

```
   1 F= -.13123126E+04 E0= -.13123126E+04  d E =-.290446E-13  mag=     1.0000
   1 F= -.13131403E+04 E0= -.13131403E+04  d E =-.131314E+04  mag=     1.0006
   2 F= -.13131756E+04 E0= -.13131756E+04  d E =-.131318E+04  mag=     1.0039
   3 F= -.13132371E+04 E0= -.13132371E+04  d E =-.131324E+04  mag=     0.9955
   4 F= -.13132363E+04 E0= -.13132363E+04  d E =-.131324E+04  mag=     1.0013
   5 F= -.13132593E+04 E0= -.13132593E+04  d E =-.131326E+04  mag=     1.0103
   6 F= -.13132583E+04 E0= -.13132583E+04  d E =-.131326E+04  mag=     1.0011
   7 F= -.13132673E+04 E0= -.13132673E+04  d E =-.131327E+04  mag=     1.0013
   8 F= -.13132675E+04 E0= -.13132675E+04  d E =-.131327E+04  mag=     0.9984
   9 F= -.13132710E+04 E0= -.13132710E+04  d E =-.131327E+04  mag=     0.9997
  10 F= -.13132708E+04 E0= -.13132708E+04  d E =-.131327E+04  mag=     1.0000
  11 F= -.13132727E+04 E0= -.13132727E+04  d E =-.131327E+04  mag=     0.9991
   1 F= -.13132728E+04 E0= -.13132728E+04  d E =-.848330E-12  mag=     1.0000

       N       E                     dE             d eps       ncg     rms          rms(c)
...
DAV:   4    -0.131327596346E+04    0.25414E-02   -0.68857E-02  1408   0.452E-01    0.295E-01
DAV:   5    -0.131327531285E+04    0.65061E-03   -0.86538E-03  1504   0.154E-01    0.207E-01
DAV:   6    -0.131327412097E+04    0.11919E-02   -0.22796E-03  1304   0.961E-02    0.989E-02
DAV:   7    -0.131327314816E+04    0.97281E-03   -0.17316E-03  1392   0.108E-01    0.593E-02
DAV:   8    -0.131327282069E+04    0.32747E-03   -0.16144E-03  1280   0.871E-02    0.520E-02
DAV:   9    -0.131327279302E+04    0.27667E-04   -0.63925E-04   952   0.442E-02
   1 F= -.13132728E+04 E0= -.13132728E+04  d E =-.848330E-12  mag=     1.0000

  free  energy   TOTEN  =     -1313.27279302 eV
  energy  without entropy=    -1313.27279302  energy(sigma->0) =    -1313.27279302
```

It has 1 electron more than the nominal charges would give. It started from the perfect crystal's positions, with the bonds round one or two ions bent to hold the extra charge, slightly shaken. In 13 steps F fell by 0.96 eV, E0 ended at −1313.2728 eV, and the largest force ended at 0.042 eV/Å. The cell's moment is 1.00 μB. The relaxation and the second sampling of k took 37 min of wall time on 16 CPU cores.

Its atoms are O 1 to 6, Si 7 to 24, Se 25 to 77 and Zr 78 to 89. These are the relaxed atoms nearest to the defect, and any others that moved far or hold much spin, with the moments that VASP found in their spheres.

| Atom | From the defect (Å) | Offset x, y, z (Å) | Moved (Å) | Moment (μB) |
|---|---|---|---|---|
| Zr87 | 2.71 | 1.82 −1.82 −0.86 | 0.08 | 0.23 |
| Zr81 | 2.72 | 1.82 1.83 −0.86 | 0.09 | 0.23 |
| Zr80 | 2.94 | 0.49 0.01 2.90 | 0.20 | 0.07 |
| Se38 | 3.14 | 1.30 0.01 −2.86 | 0.24 | −0.01 |
| Se62 | 3.19 | −1.52 −1.74 2.19 | 0.12 | 0.00 |
| Se36 | 3.19 | −1.52 1.75 2.19 | 0.11 | 0.00 |
| Se67 | 3.36 | 2.22 −1.72 1.85 | 0.13 | 0.00 |
| Se40 | 3.37 | 2.22 1.73 1.85 | 0.12 | 0.00 |
| Se68 | 3.38 | −2.14 −1.77 −1.94 | 0.08 | 0.00 |
| Se41 | 3.39 | −2.15 1.77 −1.93 | 0.08 | 0.00 |
| Se66 | 3.58 | 0.06 −3.58 0.03 | 0.07 | −0.01 |
| Se39 | 4.01 | 3.95 0.01 −0.70 | 0.04 | −0.01 |
| Si19 | 4.36 | −3.28 0.00 −2.87 | 0.03 | 0.00 |
| Zr86 | 4.55 | 0.51 −3.58 2.76 | 0.06 | 0.02 |

VASP's levels round the last filled one were these, in eV.

```
 spin component 1
 k-point     1 :       0.2300   -0.0630    0.0000
  band No.  band energies     occupation
    280       2.1016      1.00000
    281       2.1555      1.00000
    282       2.2430      1.00000
    283       2.3027      1.00000
    284       2.3303      1.00000
    285       2.8156      1.00000
    286       3.5076      0.00000
    287       3.6480      0.00000
    288       3.7890      0.00000
    289       4.0578      0.00000
    290       4.1067      0.00000
    291       4.1428      0.00000
 spin component 2
 k-point     1 :       0.2300   -0.0630    0.0000
  band No.  band energies     occupation
    279       2.0175      1.00000
    280       2.1020      1.00000
    281       2.1562      1.00000
    282       2.2454      1.00000
    283       2.3037      1.00000
    284       2.3306      1.00000
    285       3.5581      0.00000
    286       3.6440      0.00000
    287       3.8061      0.00000
    288       3.9036      0.00000
    289       4.0880      0.00000
    290       4.1129      0.00000
```

The mean potential at the atoms differs from the perfect cell's so that +0.089 eV is added to each, and the perfect cell's highest filled level, 2.339 eV, is taken away. The shares are from VASP's projections on the atoms.

| Spin | Band | Level (eV) | Filling | Atoms spanned | Largest shares |
|---|---|---|---|---|---|
| up | 285 | 0.57 | 1.00 | 5 | Zr81 30%, Zr87 30%, Zr80 10% |
| up | 286 | 1.26 | 0.00 | 4.4 | Zr87 33%, Zr81 33%, Zr86 7% |
| up | 287 | 1.40 | 0.00 | 5.3 | Zr81 29%, Zr87 29%, Zr80 10% |
| up | 288 | 1.54 | 0.00 | 5.4 | Zr80 37%, Zr86 19%, Zr81 6% |
| down | 284 | 0.08 | 1.00 | 16.7 | Se32 10%, Se58 10%, Se57 8% |
| down | 285 | 1.31 | 0.00 | 6.5 | Zr80 25%, Zr86 19%, Zr87 16% |
| down | 286 | 1.39 | 0.00 | 3.7 | Zr87 36%, Zr81 36%, Zr86 4% |
| down | 287 | 1.56 | 0.00 | 4.3 | Zr81 34%, Zr87 33%, Zr80 5% |

VASP's potentials at the atoms were these, in eV.

```
       1 -77.3671       2 -77.4606       3 -77.7780       4 -77.3661       5 -77.4445
       6 -77.7778       7 -90.5484       8 -90.6590       9 -90.3255      10 -90.6931
      11 -90.9602      12 -90.8491      13 -90.9478      14 -90.5459      15 -90.3963
      16 -90.5483      17 -90.6382      18 -90.3263      19 -90.5762      20 -90.9611
      21 -90.7798      22 -90.9479      23 -90.5453      24 -90.3948      25 -59.2013
      26 -59.5223      27 -59.3413      28 -59.9016      29 -59.1464      30 -59.2413
      31 -58.7906      32 -58.7069      33 -59.4005      34 -59.2582      35 -59.7501
      36 -59.7146      37 -59.5340      38 -59.8197      39 -59.6913      40 -59.2947
      41 -59.5501      42 -59.7474      43 -59.4386      44 -59.2876      45 -59.4858
      46 -59.2372      47 -59.2845      48 -58.8071      49 -58.7351      50 -59.7514
      51 -59.1995      52 -59.5278      53 -59.3383      54 -59.9069      55 -59.1472
      56 -59.2422      57 -58.7878      58 -58.7080      59 -59.4050      60 -59.2671
      61 -59.7545      62 -59.7132      63 -59.5361      64 -59.6299      65 -59.8728
      66 -59.3087      67 -59.2937      68 -59.5485      69 -59.7477      70 -59.4380
      71 -59.2860      72 -59.4846      73 -59.2453      74 -59.2885      75 -58.8045
      76 -58.7333      77 -59.7540      78 -86.7858      79 -86.6028      80 -87.1930
      81 -87.1360      82 -86.7791      83 -86.6718      84 -86.7844      85 -86.6040
      86 -87.1383      87 -87.1356      88 -86.7759      89 -86.6733
```

The point-charge model gives −0.044 eV for the images. Beyond 3.58 Å the 78 far atoms' potentials differ from the model's by +0.119 V, with a scatter of 0.120 V. So E_corr = −0.044 − (+1)(0.119) = −0.163 eV.

E_defect − E_perfect = −1313.2728 − (−1326.7909) = 13.518 eV.

With the second sampling of k the same atoms gave this.

```
   1 F= -.13170406E+04 E0= -.13170406E+04  d E =-.912709E-12  mag=     1.0007
```

There the difference is −1317.0406 − (−1330.6538) = 13.613 eV. The error bar is √(0.095² + 0.120² + 0.001²), which is rounded to 0.15 eV.

Against the pure elements, with E_F = 0, E_f = 13.518 + (−0.163) + (−14.159) + (+1)(2.708) = 1.90 ± 0.15 eV. It becomes 1.90 + (−0.18) = 1.72 eV when O-rich and 1.90 + (−0.70) = 1.21 eV when O-poor.

##### Charge 0

VASP printed this energy after each step of the relaxation, in eV, and then these last iterations.

```
   1 F= -.13087508E+04 E0= -.13087508E+04  d E =-.718579E-46  mag=    -0.0015
   1 F= -.13093850E+04 E0= -.13093850E+04  d E =-.130939E+04  mag=    -2.0470
   2 F= -.13094447E+04 E0= -.13094447E+04  d E =-.130944E+04  mag=    -1.9976
   3 F= -.13095857E+04 E0= -.13095857E+04  d E =-.130959E+04  mag=    -1.9919
   4 F= -.13096106E+04 E0= -.13096106E+04  d E =-.130961E+04  mag=    -2.0006
   5 F= -.13096309E+04 E0= -.13096309E+04  d E =-.130963E+04  mag=    -1.9905
   6 F= -.13096368E+04 E0= -.13096368E+04  d E =-.130964E+04  mag=    -1.9860
   7 F= -.13096404E+04 E0= -.13096404E+04  d E =-.130964E+04  mag=    -1.9992
   8 F= -.13096447E+04 E0= -.13096447E+04  d E =-.130964E+04  mag=    -2.0019
   9 F= -.13096460E+04 E0= -.13096460E+04  d E =-.130965E+04  mag=    -2.0012
  10 F= -.13096470E+04 E0= -.13096470E+04  d E =-.130965E+04  mag=    -2.0013
  11 F= -.13096473E+04 E0= -.13096473E+04  d E =-.130965E+04  mag=    -1.9996
  12 F= -.13096479E+04 E0= -.13096479E+04  d E =-.130965E+04  mag=    -2.0010
   1 F= -.13096483E+04 E0= -.13096483E+04  d E =-.632541E-17  mag=    -2.0000

       N       E                     dE             d eps       ncg     rms          rms(c)
...
DAV:   5    -0.130965109449E+04    0.67477E-03   -0.98901E-03  1360   0.174E-01    0.193E-01
DAV:   6    -0.130964981959E+04    0.12749E-02   -0.21159E-03  1360   0.101E-01    0.927E-02
DAV:   7    -0.130964861005E+04    0.12095E-02   -0.19495E-03  1392   0.138E-01    0.540E-02
DAV:   8    -0.130964814823E+04    0.46181E-03   -0.24931E-03  1424   0.131E-01    0.496E-02
DAV:   9    -0.130964825449E+04   -0.10626E-03   -0.18470E-03  1200   0.733E-02    0.592E-02
DAV:  10    -0.130964828293E+04   -0.28440E-04   -0.17073E-04   624   0.227E-02
   1 F= -.13096483E+04 E0= -.13096483E+04  d E =-.632541E-17  mag=    -2.0000

  free  energy   TOTEN  =     -1309.64828293 eV
  energy  without entropy=    -1309.64828293  energy(sigma->0) =    -1309.64828293
```

It has 2 electrons more than the nominal charges would give. It started from PET-MAD's structure, with the bonds round one or two ions bent to hold the extra charge, slightly shaken. In 14 steps F fell by 0.90 eV, E0 ended at −1309.6483 eV, and the largest force ended at 0.040 eV/Å. The cell's moment is −2.00 μB. The relaxation and the second sampling of k took 48 min of wall time on 16 CPU cores.

Its atoms are O 1 to 6, Si 7 to 24, Se 25 to 77 and Zr 78 to 89. These are the relaxed atoms nearest to the defect, and any others that moved far or hold much spin, with the moments that VASP found in their spheres.

| Atom | From the defect (Å) | Offset x, y, z (Å) | Moved (Å) | Moment (μB) |
|---|---|---|---|---|
| Zr81 | 2.75 | 1.85 1.87 −0.80 | 0.15 | −0.42 |
| Zr87 | 2.75 | 1.85 −1.87 −0.80 | 0.15 | −0.42 |
| Zr80 | 2.85 | 0.51 0.01 2.81 | 0.11 | −0.20 |
| Se38 | 3.06 | 1.29 0.00 −2.78 | 0.31 | 0.01 |
| Se62 | 3.18 | −1.55 −1.74 2.16 | 0.12 | 0.00 |
| Se36 | 3.18 | −1.55 1.75 2.16 | 0.12 | 0.00 |
| Se41 | 3.40 | −2.17 1.76 −1.94 | 0.07 | 0.00 |
| Se68 | 3.41 | −2.16 −1.77 −1.95 | 0.06 | 0.00 |
| Se67 | 3.44 | 2.28 −1.75 1.89 | 0.05 | 0.00 |
| Se40 | 3.44 | 2.28 1.76 1.89 | 0.04 | 0.00 |
| Se66 | 3.58 | −0.02 −3.58 0.01 | 0.02 | 0.01 |
| Se39 | 4.01 | 3.96 −0.01 −0.64 | 0.06 | −0.01 |
| Si19 | 4.37 | −3.30 −0.01 −2.86 | 0.03 | 0.00 |
| Zr86 | 4.51 | 0.50 −3.58 2.70 | 0.01 | −0.06 |

VASP's levels round the last filled one were these, in eV.

```
 spin component 1
 k-point     1 :       0.2300   -0.0630    0.0000
  band No.  band energies     occupation
    279       1.9849      1.00000
    280       2.0083      1.00000
    281       2.0614      1.00000
    282       2.1343      1.00000
    283       2.1594      1.00000
    284       2.1796      1.00000
    285       3.9507      0.00000
    286       3.9627      0.00000
    287       4.0280      0.00000
    288       4.0884      0.00000
    289       4.1131      0.00000
    290       4.1416      0.00000
 spin component 2
 k-point     1 :       0.2300   -0.0630    0.0000
  band No.  band energies     occupation
    281       2.0376      1.00000
    282       2.1246      1.00000
    283       2.1494      1.00000
    284       2.1703      1.00000
    285       3.2957      1.00000
    286       3.6843      1.00000
    287       3.9484      0.00000
    288       3.9751      0.00000
    289       4.0169      0.00000
    290       4.0656      0.00000
    291       4.1145      0.00000
    292       4.1323      0.00000
```

The mean potential at the atoms differs from the perfect cell's so that +0.074 eV is added to each, and the perfect cell's highest filled level, 2.339 eV, is taken away. The shares are from VASP's projections on the atoms.

| Spin | Band | Level (eV) | Filling | Atoms spanned | Largest shares |
|---|---|---|---|---|---|
| up | 284 | −0.09 | 1.00 | 32 | Se31 6%, Se57 6%, Se55 5% |
| up | 285 | 1.69 | 0.00 | 7.1 | Zr78 25%, Zr84 25%, Zr85 5% |
| down | 285 | 1.03 | 1.00 | 6 | Zr81 24%, Zr87 24%, Zr80 21% |
| down | 286 | 1.42 | 1.00 | 4.4 | Zr81 33%, Zr87 33%, Zr80 6% |
| down | 287 | 1.68 | 0.00 | 9.3 | Zr78 21%, Zr84 21%, Zr82 7% |

E_defect − E_perfect = −1309.6483 − (−1326.7909) = 17.143 eV.

With the second sampling of k the same atoms gave this.

```
   1 F= -.13132972E+04 E0= -.13132972E+04  d E =-.348186E-11  mag=    -0.0024
```

There the difference is −1313.2972 − (−1330.6538) = 17.357 eV. The error bar is √(0.214² + 0.000²), which is rounded to 0.22 eV.

Against the pure elements, with E_F = 0, E_f = 17.143 + (−14.159) = 2.98 ± 0.22 eV. It becomes 2.98 + (−0.18) = 2.80 eV when O-rich and 2.98 + (−0.70) = 2.29 eV when O-poor.

##### Its transition levels

Its lowest states cross where E_F = (1.90 − (1.43))/1 = 0.47 eV, from +2 to +1.

#### The Se interstitial, from void 2

##### Charge 0

VASP printed this energy after each step of the relaxation, in eV, and then these last iterations.

```
   1 F= -.13395879E+04 E0= -.13395879E+04  d E =-.226843E-55  mag=     0.0024
   1 F= -.13396173E+04 E0= -.13396173E+04  d E =-.133962E+04  mag=    -0.0000
   2 F= -.13396425E+04 E0= -.13396425E+04  d E =-.133964E+04  mag=    -0.0000
   3 F= -.13396444E+04 E0= -.13396444E+04  d E =-.133964E+04  mag=     0.0000
   4 F= -.13396546E+04 E0= -.13396546E+04  d E =-.133965E+04  mag=     0.0000
   5 F= -.13396550E+04 E0= -.13396550E+04  d E =-.133965E+04  mag=    -0.0000
   6 F= -.13396589E+04 E0= -.13396589E+04  d E =-.133966E+04  mag=    -0.0000
   7 F= -.13396594E+04 E0= -.13396594E+04  d E =-.133966E+04  mag=    -0.0000
   8 F= -.13396615E+04 E0= -.13396615E+04  d E =-.133966E+04  mag=    -0.0000
   9 F= -.13396629E+04 E0= -.13396629E+04  d E =-.133966E+04  mag=     0.0000
  10 F= -.13396649E+04 E0= -.13396649E+04  d E =-.133966E+04  mag=     0.0000
  11 F= -.13396652E+04 E0= -.13396652E+04  d E =-.133967E+04  mag=     0.0000
  12 F= -.13396673E+04 E0= -.13396673E+04  d E =-.133967E+04  mag=    -0.0000
  13 F= -.13396674E+04 E0= -.13396674E+04  d E =-.133967E+04  mag=     0.0000
  14 F= -.13396682E+04 E0= -.13396682E+04  d E =-.133967E+04  mag=    -0.0000
   1 F= -.13396682E+04 E0= -.13396682E+04  d E =-.179311E-27  mag=    -0.0000

       N       E                     dE             d eps       ncg     rms          rms(c)
...
DAV:   4    -0.133967234810E+04    0.32931E-02   -0.49350E-02  1440   0.405E-01    0.245E-01
DAV:   5    -0.133967108306E+04    0.12650E-02   -0.83595E-03  1488   0.159E-01    0.168E-01
DAV:   6    -0.133966954628E+04    0.15368E-02   -0.17669E-03  1392   0.111E-01    0.761E-02
DAV:   7    -0.133966834924E+04    0.11970E-02   -0.25430E-03  1440   0.142E-01    0.618E-02
DAV:   8    -0.133966811543E+04    0.23380E-03   -0.24191E-03  1392   0.109E-01    0.516E-02
DAV:   9    -0.133966822568E+04   -0.11025E-03   -0.12028E-03  1120   0.564E-02
   1 F= -.13396682E+04 E0= -.13396682E+04  d E =-.179311E-27  mag=    -0.0000

  free  energy   TOTEN  =     -1339.66822568 eV
  energy  without entropy=    -1339.66822568  energy(sigma->0) =    -1339.66822568
```

It has 2 holes more than the nominal charges would give. It started from PET-MAD's structure, slightly shaken. In 16 steps F fell by 0.08 eV, E0 ended at −1339.6682 eV, and the largest force ended at 0.025 eV/Å. The cell's moment is 0.00 μB. The relaxation and the second sampling of k took 38 min of wall time on 16 CPU cores.

Its atoms are O 1 to 6, Si 7 to 24, Se 25 to 79 and Zr 80 to 91. These are the relaxed atoms nearest to the defect, and any others that moved far or hold much spin, with the moments that VASP found in their spheres.

| Atom | From the defect (Å) | Offset x, y, z (Å) | Moved (Å) | Moment (μB) |
|---|---|---|---|---|
| Se79 (the defect's) | 0.00 | 0.00 0.00 0.00 |  | 0.00 |
| Se71 | 2.32 | −0.35 0.00 −2.30 | 0.03 | 0.00 |
| Se65 | 3.21 | 0.61 0.02 3.16 | 0.07 | 0.00 |
| Si14 | 3.61 | 1.02 −1.84 −2.93 | 0.09 | 0.00 |
| Si23 | 3.61 | 1.02 1.84 −2.93 | 0.08 | 0.00 |
| O4 | 3.71 | 2.44 1.74 −2.18 | 0.08 | 0.00 |
| O1 | 3.71 | 2.45 −1.75 −2.17 | 0.07 | 0.00 |
| Se34 | 4.07 | −3.92 0.00 1.10 | 0.03 | 0.00 |
| Se44 | 4.18 | −0.24 −3.58 −2.14 | 0.20 | 0.00 |
| Si21 | 4.32 | 2.88 0.02 3.22 | 0.09 | 0.00 |
| Se32 | 4.38 | −3.61 −1.78 −1.73 | 0.05 | 0.00 |
| Se59 | 4.39 | −3.61 1.79 −1.73 | 0.05 | 0.00 |
| Se28 | 4.75 | 3.85 −1.78 2.14 | 0.08 | 0.00 |
| Se55 | 4.76 | 3.85 1.81 2.14 | 0.08 | 0.00 |

These pairs are much closer than any of their kind in the perfect crystal: Se–Se at 2.32 Å.

VASP's levels round the last filled one were these, in eV. The second spin's were the same.

```
 spin component 1
 k-point     1 :       0.2300   -0.0630    0.0000
  band No.  band energies     occupation
    286       2.2587      1.00000
    287       2.2994      1.00000
    288       2.3684      1.00000
    289       2.4212      1.00000
    290       2.8736      1.00000
    291       3.0915      1.00000
    292       4.0119      0.00000
    293       4.1366      0.00000
    294       4.1949      0.00000
    295       4.2080      0.00000
    296       4.2487      0.00000
    297       4.2702      0.00000
```

The mean potential at the atoms differs from the perfect cell's so that −0.047 eV is added to each, and the perfect cell's highest filled level, 2.339 eV, is taken away. The shares are from VASP's projections on the atoms.

| Band | Level (eV) | Filling | Atoms spanned | Largest shares |
|---|---|---|---|---|
| 290 | 0.49 | 1.00 | 1.5 | Se79 82%, Se44 3%, Se71 3% |
| 291 | 0.71 | 1.00 | 1.5 | Se79 81%, Se71 5% |
| 292 | 1.63 | 0.00 | 5 | Zr84 32%, Zr90 30%, Se76 5% |

E_defect − E_perfect = −1339.6682 − (−1326.7909) = −12.877 eV.

With the second sampling of k the same atoms gave this.

```
   1 F= -.13434750E+04 E0= -.13434750E+04  d E =-.156100E-34  mag=     0.0001
```

There the difference is −1343.4750 − (−1330.6538) = −12.821 eV. The error bar is √(0.056² + 0.001²), which is rounded to 0.06 eV.

Against the pure elements, with E_F = 0, E_f = −12.877 − (−14.159) = 1.28 ± 0.06 eV. It becomes 1.28 − (−0.18) = 1.47 eV when O-rich and 1.28 − (−0.70) = 1.98 eV when O-poor.

##### Charge −1

VASP printed this energy after each step of the relaxation, in eV, and then these last iterations.

```
   1 F= -.13355016E+04 E0= -.13354962E+04  d E =-.107184E-01  mag=     0.9978
   1 F= -.13355402E+04 E0= -.13355361E+04  d E =-.133554E+04  mag=     1.0014
   2 F= -.13355982E+04 E0= -.13355940E+04  d E =-.133560E+04  mag=     1.0003
   3 F= -.13355946E+04 E0= -.13355900E+04  d E =-.133559E+04  mag=     1.0003
   4 F= -.13356100E+04 E0= -.13356056E+04  d E =-.133561E+04  mag=     1.0000
   5 F= -.13356102E+04 E0= -.13356058E+04  d E =-.133561E+04  mag=     0.9999
   6 F= -.13356144E+04 E0= -.13356101E+04  d E =-.133561E+04  mag=     1.0001
   7 F= -.13356150E+04 E0= -.13356106E+04  d E =-.133561E+04  mag=     1.0001
   8 F= -.13356171E+04 E0= -.13356127E+04  d E =-.133562E+04  mag=     1.0003
   9 F= -.13356187E+04 E0= -.13356144E+04  d E =-.133562E+04  mag=     1.0000
  10 F= -.13356209E+04 E0= -.13356166E+04  d E =-.133562E+04  mag=     0.9999
  11 F= -.13356228E+04 E0= -.13356184E+04  d E =-.133562E+04  mag=     1.0000
  12 F= -.13356242E+04 E0= -.13356200E+04  d E =-.133562E+04  mag=     1.0000
   1 F= -.13356245E+04 E0= -.13356202E+04  d E =-.841975E-02  mag=     1.0001

       N       E                     dE             d eps       ncg     rms          rms(c)
...
DAV:   7    -0.133563047794E+04    0.38050E-02   -0.32669E-02  1400   0.302E-01    0.429E-01
DAV:   8    -0.133562606072E+04    0.44172E-02   -0.37477E-02  1624   0.282E-01    0.508E-01
DAV:   9    -0.133562440486E+04    0.16559E-02   -0.23694E-02  1488   0.195E-01    0.173E-01
DAV:  10    -0.133562443094E+04   -0.26085E-04   -0.10024E-02  1360   0.174E-01    0.178E-01
DAV:  11    -0.133562440516E+04    0.25781E-04   -0.42392E-03  1528   0.112E-01    0.140E-01
DAV:  12    -0.133562445806E+04   -0.52901E-04   -0.14364E-03  1128   0.664E-02
   1 F= -.13356245E+04 E0= -.13356202E+04  d E =-.841975E-02  mag=     1.0001

  free  energy   TOTEN  =     -1335.62445806 eV
  energy  without entropy=    -1335.61603831  energy(sigma->0) =    -1335.62024819
```

It started from PET-MAD's structure, with the bonds round one or two ions bent to hold the extra charge, slightly shaken. In 14 steps F fell by 0.12 eV, E0 ended at −1335.6202 eV, and the largest force ended at 0.022 eV/Å. The cell's moment is 1.00 μB. The relaxation and the second sampling of k took 21 min of wall time on 16 CPU cores.

Its atoms are O 1 to 6, Si 7 to 24, Se 25 to 79 and Zr 80 to 91. These are the relaxed atoms nearest to the defect, and any others that moved far or hold much spin, with the moments that VASP found in their spheres.

| Atom | From the defect (Å) | Offset x, y, z (Å) | Moved (Å) | Moment (μB) |
|---|---|---|---|---|
| Se79 (the defect's) | 0.00 | 0.00 0.00 0.00 |  | 0.00 |
| Se71 | 2.32 | −0.29 −0.01 −2.31 | 0.01 | 0.00 |
| Se65 | 3.24 | 0.63 0.00 3.17 | 0.08 | 0.00 |
| Si23 | 3.63 | 1.08 1.84 −2.94 | 0.09 | 0.00 |
| Si14 | 3.63 | 1.08 −1.85 −2.94 | 0.10 | 0.00 |
| O4 | 3.73 | 2.50 1.71 −2.17 | 0.10 | 0.00 |
| O1 | 3.74 | 2.50 −1.74 −2.16 | 0.09 | 0.00 |
| Se34 | 4.05 | −3.90 0.00 1.11 | 0.03 | 0.00 |
| Se44 | 4.16 | −0.17 3.57 −2.13 | 0.22 | 0.00 |
| Se59 | 4.34 | −3.57 1.79 −1.71 | 0.05 | 0.00 |
| Se32 | 4.34 | −3.57 −1.79 −1.71 | 0.05 | 0.00 |
| Si21 | 4.35 | 2.91 0.00 3.23 | 0.09 | 0.00 |
| Se28 | 4.78 | 3.88 −1.79 2.16 | 0.08 | 0.00 |
| Se55 | 4.78 | 3.87 1.80 2.16 | 0.09 | 0.00 |
| Zr90 | 6.84 | 3.41 0.01 −5.94 | 0.04 | 0.15 |
| Zr84 | 7.72 | 3.40 −3.58 −5.93 | 0.04 | 0.17 |

These pairs are much closer than any of their kind in the perfect crystal: Se–Se at 2.32 Å.

VASP's levels round the last filled one were these, in eV.

```
 spin component 1
 k-point     1 :       0.2300   -0.0630    0.0000
  band No.  band energies     occupation
    287       2.3603      1.00000
    288       2.3734      1.00000
    289       2.4362      1.00000
    290       2.9162      1.00000
    291       3.1339      1.00000
    292       4.0462      0.77793
    293       4.0678      0.22207
    294       4.1422      0.00000
    295       4.2150      0.00000
    296       4.2367      0.00000
    297       4.2821      0.00000
    298       4.2965      0.00000
 spin component 2
 k-point     1 :       0.2300   -0.0630    0.0000
  band No.  band energies     occupation
    286       2.2829      1.00000
    287       2.3758      1.00000
    288       2.3874      1.00000
    289       2.4769      1.00000
    290       2.9171      1.00000
    291       3.1342      1.00000
    292       4.1426      0.00000
    293       4.2212      0.00000
    294       4.2238      0.00000
    295       4.2602      0.00000
    296       4.3002      0.00000
    297       4.3115      0.00000
```

The mean potential at the atoms differs from the perfect cell's so that −0.071 eV is added to each, and the perfect cell's highest filled level, 2.339 eV, is taken away. The shares are from VASP's projections on the atoms.

| Spin | Band | Level (eV) | Filling | Atoms spanned | Largest shares |
|---|---|---|---|---|---|
| up | 290 | 0.51 | 1.00 | 1.5 | Se79 81%, Se44 3%, Se71 3% |
| up | 291 | 0.72 | 1.00 | 1.5 | Se79 80%, Se71 5% |
| up | 292 | 1.64 | 0.78 | 8.2 | Zr84 25%, Zr90 21%, Zr86 5% |
| up | 293 | 1.66 | 0.22 | 13.6 | Zr82 14%, Zr88 14%, Zr80 11% |
| down | 290 | 0.51 | 1.00 | 1.5 | Se79 82%, Se44 3%, Se71 3% |
| down | 291 | 0.72 | 1.00 | 1.5 | Se79 80%, Se71 6% |
| down | 292 | 1.73 | 0.00 | 12.3 | Zr88 17%, Zr82 17%, Zr89 7% |

The defect, or an ion beside it, has given up one or more of the electrons that its nominal charge would keep. The orbital that holds the electron, or part of it, spans 13.6 atoms and lies near the conduction band's edge, so the electron has gone to the band. From this start the defect doesn't localise that carrier, so this isn't counted as a charge state of its own. The carrier is taken as free, which leaves out any weaker binding.

##### Charge −2

VASP printed this energy after each step of the relaxation, in eV, and then these last iterations.

```
   1 F= -.13312496E+04 E0= -.13312410E+04  d E =-.171295E-01
   1 F= -.13313148E+04 E0= -.13313072E+04  d E =-.133131E+04
   2 F= -.13314078E+04 E0= -.13313998E+04  d E =-.133141E+04
   3 F= -.13314074E+04 E0= -.13313995E+04  d E =-.133141E+04
   4 F= -.13314290E+04 E0= -.13314216E+04  d E =-.133143E+04
   5 F= -.13314292E+04 E0= -.13314214E+04  d E =-.133143E+04
   6 F= -.13314337E+04 E0= -.13314262E+04  d E =-.133143E+04
   7 F= -.13314345E+04 E0= -.13314268E+04  d E =-.133143E+04
   8 F= -.13314361E+04 E0= -.13314285E+04  d E =-.133144E+04
   1 F= -.13314371E+04 E0= -.13314296E+04  d E =-.149995E-01
   1 F= -.13314385E+04 E0= -.13314309E+04  d E =-.152286E-01
   1 F= -.13314404E+04 E0= -.13314329E+04  d E =-.150184E-01

       N       E                     dE             d eps       ncg     rms          rms(c)
...
DAV:  10    -0.133143913774E+04    0.50731E-02   -0.23534E-01   776   0.400E-01    0.539E-01
DAV:  11    -0.133144055787E+04   -0.14201E-02   -0.36650E-02   712   0.219E-01    0.291E-01
DAV:  12    -0.133144021959E+04    0.33829E-03   -0.18264E-02   752   0.147E-01    0.174E-01
DAV:  13    -0.133144021892E+04    0.66164E-06   -0.44609E-03   616   0.706E-02    0.506E-02
DAV:  14    -0.133144040557E+04   -0.18665E-03   -0.12258E-03   336   0.369E-02    0.895E-02
DAV:  15    -0.133144035934E+04    0.46230E-04   -0.15125E-03   336   0.272E-02
   1 F= -.13314404E+04 E0= -.13314329E+04  d E =-.150184E-01

  free  energy   TOTEN  =     -1331.44035934 eV
  energy  without entropy=    -1331.42534092  energy(sigma->0) =    -1331.43285013
```

It started from PET-MAD's structure, slightly shaken. In 12 steps F fell by 0.19 eV, E0 ended at −1331.4328 eV, and the largest force ended at 0.051 eV/Å. Its electrons are even in number, and this run had no unpaired spins. The relaxation and the second sampling of k took 48 min of wall time on 16 CPU cores.

Its atoms are O 1 to 6, Si 7 to 24, Se 25 to 79 and Zr 80 to 91. These are the relaxed atoms nearest to the defect, and any others that moved far.

| Atom | From the defect (Å) | Offset x, y, z (Å) | Moved (Å) |
|---|---|---|---|
| Se79 (the defect's) | 0.00 | 0.00 0.00 0.00 |  |
| Se71 | 2.33 | −0.36 0.01 −2.30 | 0.03 |
| Se65 | 3.23 | 0.57 0.02 3.17 | 0.05 |
| Si14 | 3.62 | 1.00 −1.83 −2.96 | 0.10 |
| Si23 | 3.63 | 1.00 1.86 −2.96 | 0.10 |
| O1 | 3.69 | 2.42 −1.73 −2.18 | 0.08 |
| O4 | 3.69 | 2.42 1.74 −2.18 | 0.10 |
| Se34 | 4.12 | −3.97 0.02 1.09 | 0.02 |
| Se44 | 4.17 | −0.25 −3.57 −2.15 | 0.21 |
| Si21 | 4.32 | 2.84 0.02 3.25 | 0.06 |
| Se32 | 4.39 | −3.63 −1.77 −1.73 | 0.07 |
| Se59 | 4.41 | −3.63 1.81 −1.73 | 0.07 |
| Se28 | 4.73 | 3.81 −1.77 2.17 | 0.05 |
| Se55 | 4.75 | 3.81 1.82 2.17 | 0.05 |

These pairs are much closer than any of their kind in the perfect crystal: Se–Se at 2.33 Å.

VASP's levels round the last filled one were these, in eV.

```
 k-point     1 :       0.2300   -0.0630    0.0000
  band No.  band energies     occupation
    287       2.4167      2.00000
    288       2.4327      2.00000
    289       2.4745      2.00000
    290       2.8536      2.00000
    291       3.0805      2.00000
    292       4.1403      1.63320
    293       4.1659      0.36680
    294       4.2418      0.00000
    295       4.2582      0.00000
    296       4.2902      0.00000
    297       4.3292      0.00000
    298       4.3412      0.00000
```

The mean potential at the atoms differs from the perfect cell's so that −0.091 eV is added to each, and the perfect cell's highest filled level, 2.339 eV, is taken away. The shares are from VASP's projections on the atoms.

| Band | Level (eV) | Filling | Atoms spanned | Largest shares |
|---|---|---|---|---|
| 290 | 0.42 | 1.00 | 1.5 | Se79 82%, Se44 3%, Se71 3% |
| 291 | 0.65 | 1.00 | 1.5 | Se79 81%, Se71 5% |
| 292 | 1.71 | 0.82 | 20.5 | Zr84 10%, Zr90 9%, Zr80 8% |
| 293 | 1.74 | 0.18 | 11.6 | Zr84 15%, Zr90 14%, Zr88 13% |

The defect, or an ion beside it, has given up one or more of the electrons that its nominal charge would keep. The orbital that holds the electron, or part of it, spans 11.6 atoms and lies near the conduction band's edge, so the electron has gone to the band. From this start the defect doesn't localise that carrier, so this isn't counted as a charge state of its own. The carrier is taken as free, which leaves out any weaker binding.

##### Charge −2, another start, started in void 1, away from the host's anions

VASP printed this energy after each step of the relaxation, in eV, and then these last iterations.

```
   1 F= -.13299584E+04 E0= -.13299492E+04  d E =-.183981E-01
   1 F= -.13300023E+04 E0= -.13299963E+04  d E =-.133000E+04
   2 F= -.13301548E+04 E0= -.13301492E+04  d E =-.133015E+04
   3 F= -.13301663E+04 E0= -.13301619E+04  d E =-.133017E+04
   4 F= -.13302595E+04 E0= -.13302554E+04  d E =-.133026E+04
   5 F= -.13302691E+04 E0= -.13302669E+04  d E =-.133027E+04
   6 F= -.13303350E+04 E0= -.13303348E+04  d E =-.133033E+04
   7 F= -.13304325E+04 E0= -.13304325E+04  d E =-.133043E+04
   8 F= -.13304777E+04 E0= -.13304760E+04  d E =-.133048E+04
   9 F= -.13307161E+04 E0= -.13307115E+04  d E =-.133072E+04
  10 F= -.13307097E+04 E0= -.13307039E+04  d E =-.133071E+04
  11 F= -.13306838E+04 E0= -.13306769E+04  d E =-.133068E+04
  12 F= -.13310222E+04 E0= -.13310141E+04  d E =-.133102E+04
  13 F= -.13303725E+04 E0= -.13303639E+04  d E =-.133037E+04
  14 F= -.13311816E+04 E0= -.13311738E+04  d E =-.133118E+04
  15 F= -.13303129E+04 E0= -.13303053E+04  d E =-.133031E+04
  16 F= -.13310520E+04 E0= -.13310462E+04  d E =-.133105E+04
  17 F= -.13312241E+04 E0= -.13312174E+04  d E =-.133122E+04
  18 F= -.13311575E+04 E0= -.13311516E+04  d E =-.133116E+04
  19 F= -.13312632E+04 E0= -.13312564E+04  d E =-.133126E+04
  20 F= -.13312777E+04 E0= -.13312715E+04  d E =-.133128E+04
  21 F= -.13311801E+04 E0= -.13311736E+04  d E =-.133118E+04
  22 F= -.13312796E+04 E0= -.13312732E+04  d E =-.133128E+04
  23 F= -.13311979E+04 E0= -.13311908E+04  d E =-.133120E+04
  24 F= -.13312770E+04 E0= -.13312704E+04  d E =-.133128E+04
  25 F= -.13312782E+04 E0= -.13312721E+04  d E =-.133128E+04
  26 F= -.13312851E+04 E0= -.13312791E+04  d E =-.133129E+04
  27 F= -.13311393E+04 E0= -.13311329E+04  d E =-.133114E+04
  28 F= -.13312595E+04 E0= -.13312525E+04  d E =-.133126E+04
  29 F= -.13312811E+04 E0= -.13312744E+04  d E =-.133128E+04
   1 F= -.13313004E+04 E0= -.13312939E+04  d E =-.131315E-01
   1 F= -.13309543E+04 E0= -.13309484E+04  d E =-.118374E-01
   1 F= -.13312798E+04 E0= -.13312727E+04  d E =-.141416E-01
   1 F= -.13312930E+04 E0= -.13312880E+04  d E =-.982062E-02
   1 F= -.13312746E+04 E0= -.13312691E+04  d E =-.109659E-01
   1 F= -.13312666E+04 E0= -.13312600E+04  d E =-.132357E-01
   1 F= -.13312638E+04 E0= -.13312574E+04  d E =-.129349E-01
   1 F= -.13312226E+04 E0= -.13312183E+04  d E =-.133122E+04
   2 F= -.13313176E+04 E0= -.13313117E+04  d E =-.133132E+04
   3 F= -.13313154E+04 E0= -.13313102E+04  d E =-.133132E+04
   4 F= -.13313303E+04 E0= -.13313248E+04  d E =-.133133E+04
   5 F= -.13313310E+04 E0= -.13313254E+04  d E =-.133133E+04
   6 F= -.13313372E+04 E0= -.13313317E+04  d E =-.133134E+04
   7 F= -.13313393E+04 E0= -.13313334E+04  d E =-.133134E+04
   8 F= -.13313446E+04 E0= -.13313386E+04  d E =-.133134E+04
   9 F= -.13313471E+04 E0= -.13313407E+04  d E =-.133135E+04
  10 F= -.13313490E+04 E0= -.13313426E+04  d E =-.133135E+04
  11 F= -.13313495E+04 E0= -.13313435E+04  d E =-.133135E+04
   1 F= -.13313503E+04 E0= -.13313444E+04  d E =-.118826E-01

       N       E                     dE             d eps       ncg     rms          rms(c)
...
DAV:   7    -0.133135989043E+04    0.65514E-02   -0.26470E-01   728   0.491E-01    0.951E-01
DAV:   8    -0.133136002288E+04   -0.13245E-03   -0.42882E-01   832   0.531E-01    0.903E-01
DAV:   9    -0.133134793468E+04    0.12088E-01   -0.64416E-02   792   0.288E-01    0.214E-01
DAV:  10    -0.133135055697E+04   -0.26223E-02   -0.91015E-03   712   0.132E-01    0.198E-01
DAV:  11    -0.133135020118E+04    0.35580E-03   -0.23119E-03   536   0.628E-02    0.921E-02
DAV:  12    -0.133135031980E+04   -0.11862E-03   -0.90936E-04   376   0.397E-02
   1 F= -.13313503E+04 E0= -.13313444E+04  d E =-.118826E-01

  free  energy   TOTEN  =     -1331.35031980 eV
  energy  without entropy=    -1331.33843715  energy(sigma->0) =    -1331.34437847
```

It started from the perfect crystal's positions, slightly shaken. In 49 steps F fell by 1.39 eV, E0 ended at −1331.3444 eV, and the largest force ended at 0.017 eV/Å. Its electrons are even in number, and this run had no unpaired spins. The last 13 of those steps, a run of their own, and the second sampling of k took 36 min of wall time on 16 CPU cores.

Its atoms are O 1 to 6, Si 7 to 24, Se 25 to 79 and Zr 80 to 91. These are the relaxed atoms nearest to the defect, and any others that moved far.

| Atom | From the defect (Å) | Offset x, y, z (Å) | Moved (Å) |
|---|---|---|---|
| Se79 (the defect's) | 0.00 | 0.00 0.00 0.00 |  |
| Se26 | 2.30 | −1.26 0.00 −1.92 | 0.12 |
| O5 | 3.52 | 1.33 −1.79 −2.73 | 0.13 |
| O2 | 3.53 | 1.33 1.80 −2.72 | 0.13 |
| Si17 | 3.58 | −0.25 −1.85 −3.05 | 0.16 |
| Si8 | 3.58 | −0.25 1.86 −3.05 | 0.17 |
| Se37 | 3.66 | −2.55 1.79 1.91 | 0.06 |
| Se64 | 3.67 | −2.55 −1.82 1.91 | 0.06 |
| Se53 | 4.24 | −1.23 −3.58 −1.92 | 0.15 |
| Se35 | 4.25 | 1.57 1.79 3.52 | 0.08 |
| Se62 | 4.25 | 1.57 −1.79 3.52 | 0.08 |
| Si15 | 4.35 | −2.81 −0.01 3.33 | 0.03 |
| Se42 | 4.62 | 3.97 0.00 −2.36 | 0.10 |
| Si10 | 4.71 | 2.87 1.79 −3.27 | 0.14 |

These pairs are much closer than any of their kind in the perfect crystal: Se–Se at 2.30 Å.

VASP's levels round the last filled one were these, in eV.

```
 k-point     1 :       0.2300   -0.0630    0.0000
  band No.  band energies     occupation
    287       2.3784      2.00000
    288       2.4501      2.00000
    289       2.5018      2.00000
    290       2.8134      2.00000
    291       3.0330      2.00000
    292       4.1364      1.74263
    293       4.1685      0.25737
    294       4.2431      0.00000
    295       4.2684      0.00000
    296       4.2977      0.00000
    297       4.3404      0.00000
    298       4.3679      0.00000
```

The mean potential at the atoms differs from the perfect cell's so that −0.098 eV is added to each, and the perfect cell's highest filled level, 2.339 eV, is taken away. The shares are from VASP's projections on the atoms.

| Band | Level (eV) | Filling | Atoms spanned | Largest shares |
|---|---|---|---|---|
| 290 | 0.38 | 1.00 | 1.7 | Se79 76%, Se26 3%, Se53 3% |
| 291 | 0.60 | 1.00 | 1.8 | Se79 73%, Se26 6%, Se37 3% |
| 292 | 1.70 | 0.87 | 18.6 | Zr86 12%, Zr80 12%, Zr83 6% |
| 293 | 1.73 | 0.13 | 6.6 | Zr84 26%, Zr90 26%, Zr82 7% |

The defect, or an ion beside it, has given up one or more of the electrons that its nominal charge would keep. The orbital that holds the electron, or part of it, spans 18.6 atoms and lies near the conduction band's edge, so the electron has gone to the band. From this start the defect doesn't localise that carrier, so this isn't counted as a charge state of its own. The carrier is taken as free, which leaves out any weaker binding.

##### Its transition levels

Only charge 0 counts as a state of its own, so no level is found.

#### The Se-on-O antisite, on site O1

##### Charge +1

VASP printed this energy after each step of the relaxation, in eV, and then these last iterations.

```
   1 F= -.13252522E+04 E0= -.13252480E+04  d E =-.844611E-02  mag=     0.9171
   1 F= -.13317059E+04 E0= -.13317031E+04  d E =-.133171E+04  mag=     0.9952
   2 F= -.13328274E+04 E0= -.13328245E+04  d E =-.133283E+04  mag=     0.9652
   3 F= -.13333535E+04 E0= -.13333496E+04  d E =-.133335E+04  mag=     0.9556
   4 F= -.13334278E+04 E0= -.13334236E+04  d E =-.133343E+04  mag=     0.9670
   5 F= -.13334551E+04 E0= -.13334500E+04  d E =-.133346E+04  mag=     1.0164
   6 F= -.13334697E+04 E0= -.13334651E+04  d E =-.133347E+04  mag=     0.9860
   7 F= -.13334887E+04 E0= -.13334846E+04  d E =-.133349E+04  mag=     0.9783
   8 F= -.13334944E+04 E0= -.13334900E+04  d E =-.133349E+04  mag=     0.9882
   9 F= -.13334974E+04 E0= -.13334935E+04  d E =-.133350E+04  mag=     0.9935
  10 F= -.13335012E+04 E0= -.13334979E+04  d E =-.133350E+04  mag=     0.9901
  11 F= -.13335046E+04 E0= -.13335024E+04  d E =-.133350E+04  mag=     0.9864
  12 F= -.13335075E+04 E0= -.13335062E+04  d E =-.133351E+04  mag=     0.9776
  13 F= -.13335096E+04 E0= -.13335087E+04  d E =-.133351E+04  mag=     0.9737
  14 F= -.13335108E+04 E0= -.13335099E+04  d E =-.133351E+04  mag=     0.9811
  15 F= -.13335113E+04 E0= -.13335102E+04  d E =-.133351E+04  mag=     0.9838
  16 F= -.13335122E+04 E0= -.13335113E+04  d E =-.133351E+04  mag=     0.9797
  17 F= -.13335127E+04 E0= -.13335120E+04  d E =-.133351E+04  mag=     0.9782
  18 F= -.13335133E+04 E0= -.13335125E+04  d E =-.133351E+04  mag=     0.9803
   1 F= -.13335135E+04 E0= -.13335128E+04  d E =-.142594E-02  mag=     0.9660

       N       E                     dE             d eps       ncg     rms          rms(c)
...
DAV:   4    -0.133351521794E+04    0.27127E-01   -0.12445E-01  1592   0.566E-01    0.358E-01
DAV:   5    -0.133351402479E+04    0.11931E-02   -0.45303E-02  1296   0.314E-01    0.240E-01
DAV:   6    -0.133351398502E+04    0.39769E-04   -0.53697E-03  1448   0.110E-01    0.227E-01
DAV:   7    -0.133351374945E+04    0.23557E-03   -0.54396E-04   888   0.415E-02    0.153E-01
DAV:   8    -0.133351353260E+04    0.21685E-03   -0.21689E-03  1296   0.754E-02    0.547E-02
DAV:   9    -0.133351352367E+04    0.89318E-05   -0.50389E-04   832   0.382E-02
   1 F= -.13335135E+04 E0= -.13335128E+04  d E =-.142594E-02  mag=     0.9660

  free  energy   TOTEN  =     -1333.51352367 eV
  energy  without entropy=    -1333.51209773  energy(sigma->0) =    -1333.51281070
```

It started from the perfect crystal's positions, with the bonds round one or two ions bent to hold the extra charge, slightly shaken. In 20 steps F fell by 8.26 eV, E0 ended at −1333.5128 eV, and the largest force ended at 0.025 eV/Å. The cell's moment is 0.98 μB. The relaxation and the second sampling of k took 44 min of wall time on 16 CPU cores.

Its atoms are O 1 to 5, Si 6 to 23, Se 24 to 78 and Zr 79 to 90. These are the relaxed atoms nearest to the defect, and any others that moved far or hold much spin, with the moments that VASP found in their spheres.

| Atom | From the defect (Å) | Offset x, y, z (Å) | Moved (Å) | Moment (μB) |
|---|---|---|---|---|
| Se24 (the defect's) | 0.00 | 0.00 0.00 0.00 | 0.99 | 0.00 |
| Si13 | 2.24 | −1.42 −0.01 −1.74 | 0.29 | 0.00 |
| Si6 | 2.26 | 2.07 −0.01 −0.89 | 0.19 | 0.00 |
| Se60 | 3.52 | 2.99 1.87 0.09 | 0.25 | 0.00 |
| Se33 | 3.53 | 2.98 −1.89 0.09 | 0.25 | 0.00 |
| Se71 | 3.54 | −2.70 1.87 −1.32 | 0.38 | 0.00 |
| Se44 | 3.55 | −2.70 −1.89 −1.32 | 0.38 | 0.00 |
| O3 | 3.71 | 0.23 3.57 −0.96 | 0.06 | 0.00 |
| Se28 | 3.93 | 1.88 −0.01 3.45 | 0.07 | 0.00 |
| Se45 | 4.00 | −0.78 −0.01 −3.92 | 0.05 | 0.00 |
| Se25 | 4.09 | 2.67 −0.01 −3.10 | 0.08 | 0.01 |
| Si22 | 4.16 | −1.20 3.57 −1.76 | 0.08 | 0.00 |
| Si15 | 4.16 | 1.88 3.57 −1.01 | 0.05 | 0.00 |
| Si20 | 4.93 | 0.88 1.79 4.51 | 0.05 | 0.00 |

VASP's levels round the last filled one were these, in eV.

```
 spin component 1
 k-point     1 :       0.2300   -0.0630    0.0000
  band No.  band energies     occupation
    283       2.1760      1.00000
    284       2.2102      1.00000
    285       2.2845      1.00000
    286       2.3081      1.00000
    287       2.3339      0.99991
    288       2.3534      0.99086
    289       4.0686      0.00000
    290       4.1159      0.00000
    291       4.1430      0.00000
    292       4.1797      0.00000
    293       4.2291      0.00000
    294       4.2564      0.00000
 spin component 2
 k-point     1 :       0.2300   -0.0630    0.0000
  band No.  band energies     occupation
    282       2.1549      1.00000
    283       2.2038      1.00000
    284       2.2330      1.00000
    285       2.3176      1.00000
    286       2.3229      1.00000
    287       2.3541      0.98947
    288       2.4159      0.01976
    289       4.0856      0.00000
    290       4.1293      0.00000
    291       4.1617      0.00000
    292       4.1973      0.00000
    293       4.2526      0.00000
```

The mean potential at the atoms differs from the perfect cell's so that −0.034 eV is added to each, and the perfect cell's highest filled level, 2.339 eV, is taken away. The shares are from VASP's projections on the atoms.

| Spin | Band | Level (eV) | Filling | Atoms spanned | Largest shares |
|---|---|---|---|---|---|
| up | 288 | −0.02 | 0.99 | 36.3 | Se24 7%, Se58 5%, Se68 4% |
| up | 289 | 1.70 | 0.00 | 11.9 | Zr81 17%, Zr87 17%, Zr79 9% |
| down | 287 | −0.02 | 0.99 | 17.8 | Se24 16%, Se60 8%, Se33 7% |
| down | 288 | 0.04 | 0.02 | 30 | Se68 8%, Se41 8%, Se67 5% |

The orbital that holds the hole, or part of it, spans 30 atoms and lies near the valence band's edge, so the hole has gone to the band. From this start the defect doesn't localise that carrier, so this isn't counted as a charge state of its own. The carrier is taken as free, which leaves out any weaker binding.

##### Charge 0

VASP printed this energy after each step of the relaxation, in eV, and then these last iterations.

```
   1 F= -.13310611E+04 E0= -.13310611E+04  d E =-.313988E-14
   1 F= -.13310624E+04 E0= -.13310624E+04  d E =-.133106E+04
   2 F= -.13311119E+04 E0= -.13311119E+04  d E =-.133111E+04
   3 F= -.13311032E+04 E0= -.13311032E+04  d E =-.133110E+04
   4 F= -.13311199E+04 E0= -.13311199E+04  d E =-.133112E+04
   5 F= -.13311195E+04 E0= -.13311195E+04  d E =-.133112E+04
   6 F= -.13311219E+04 E0= -.13311219E+04  d E =-.133112E+04
   7 F= -.13311218E+04 E0= -.13311218E+04  d E =-.133112E+04
   1 F= -.13311229E+04 E0= -.13311229E+04  d E =-.350125E-13

       N       E                     dE             d eps       ncg     rms          rms(c)
...
DAV:   2    -0.133114901066E+04    0.57238E-01   -0.27442E-01   612   0.124E+00    0.789E-01
DAV:   3    -0.133112271090E+04    0.26300E-01   -0.10618E-01   688   0.757E-01    0.333E-01
DAV:   4    -0.133112326298E+04   -0.55208E-03   -0.52729E-02   656   0.373E-01    0.232E-01
DAV:   5    -0.133112325933E+04    0.36489E-05   -0.59760E-03   752   0.118E-01    0.157E-01
DAV:   6    -0.133112295255E+04    0.30678E-03   -0.10235E-03   536   0.562E-02    0.847E-02
DAV:   7    -0.133112287109E+04    0.81458E-04   -0.55238E-04   416   0.446E-02
   1 F= -.13311229E+04 E0= -.13311229E+04  d E =-.350125E-13

  free  energy   TOTEN  =     -1331.12287109 eV
  energy  without entropy=    -1331.12287109  energy(sigma->0) =    -1331.12287109
```

At this charge every ion could keep its nominal one. It started from PET-MAD's structure, slightly shaken. In 9 steps F fell by 0.06 eV, E0 ended at −1331.1229 eV, and the largest force ended at 0.030 eV/Å. Its electrons are even in number, and this run had no unpaired spins. The relaxation and the second sampling of k took 20 min of wall time on 16 CPU cores.

Its atoms are O 1 to 5, Si 6 to 23, Se 24 to 78 and Zr 79 to 90. These are the relaxed atoms nearest to the defect, and any others that moved far.

| Atom | From the defect (Å) | Offset x, y, z (Å) | Moved (Å) |
|---|---|---|---|
| Se24 (the defect's) | 0.00 | 0.00 0.00 0.00 | 1.00 |
| Si13 | 2.24 | −1.42 0.00 −1.74 | 0.28 |
| Si6 | 2.26 | 2.08 0.00 −0.89 | 0.20 |
| Se60 | 3.52 | 2.98 1.88 0.10 | 0.25 |
| Se33 | 3.52 | 2.98 −1.88 0.10 | 0.24 |
| Se44 | 3.54 | −2.70 −1.88 −1.32 | 0.37 |
| Se71 | 3.54 | −2.70 1.88 −1.32 | 0.38 |
| O3 | 3.71 | 0.24 −3.58 −0.95 | 0.06 |
| Se28 | 3.90 | 1.84 0.00 3.44 | 0.03 |
| Se45 | 3.99 | −0.77 0.00 −3.92 | 0.06 |
| Se25 | 4.09 | 2.68 0.00 −3.09 | 0.09 |
| Si22 | 4.17 | −1.19 −3.58 −1.77 | 0.07 |
| Si15 | 4.17 | 1.88 −3.58 −1.01 | 0.04 |
| Si11 | 4.93 | 0.85 −1.79 4.52 | 0.02 |

VASP's levels round the last filled one were these, in eV.

```
 k-point     1 :       0.2300   -0.0630    0.0000
  band No.  band energies     occupation
    283       2.1993      2.00000
    284       2.2702      2.00000
    285       2.2773      2.00000
    286       2.3008      2.00000
    287       2.3511      2.00000
    288       2.3965      2.00000
    289       4.1007      0.00000
    290       4.1179      0.00000
    291       4.1907      0.00000
    292       4.2510      0.00000
    293       4.2666      0.00000
    294       4.2748      0.00000
```

The mean potential at the atoms differs from the perfect cell's so that −0.060 eV is added to each, and the perfect cell's highest filled level, 2.339 eV, is taken away. The shares are from VASP's projections on the atoms.

| Band | Level (eV) | Filling | Atoms spanned | Largest shares |
|---|---|---|---|---|
| 288 | 0.00 | 1.00 | 20.8 | Se41 9%, Se68 9%, Se63 9% |
| 289 | 1.70 | 0.00 | 5.8 | Zr83 29%, Zr89 29%, Se76 4% |

E_defect − E_perfect = −1331.1229 − (−1326.7909) = −4.332 eV.

With the second sampling of k the same atoms gave this.

```
   1 F= -.13349592E+04 E0= -.13349592E+04  d E =-.571536E-11
```

There the difference is −1334.9592 − (−1330.6538) = −4.305 eV. The error bar is √(0.027² + 0.001²), which is rounded to 0.03 eV.

Against the pure elements, with E_F = 0, E_f = −4.332 − (−14.159) + (−5.676) = 4.15 ± 0.03 eV. It becomes 4.15 − (−0.18) + (−4.08) = 0.25 eV when O-rich and 4.15 − (−0.70) + (−4.59) = 0.25 eV when O-poor.

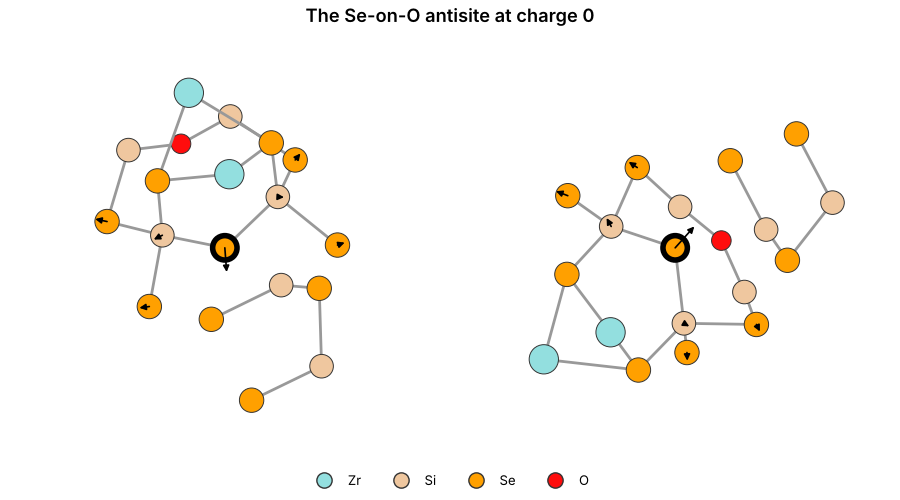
The relaxed atoms within 5.2 Å of the Se-on-O antisite at charge 0, in two views. The defect's own atom has a thick black ring. An arrow starts at an atom's new place and shows the move that brought it there, at true scale, where that is over 0.1 Å.

##### Its transition levels

Only charge 0 counts as a state of its own, so no level is found.

#### The O vacancy, on site O2

##### Charge +2

VASP printed this energy after each step of the relaxation, in eV, and then these last iterations.

```
   1 F= -.13201849E+04 E0= -.13201732E+04  d E =-.232691E-01
   1 F= -.13208125E+04 E0= -.13208011E+04  d E =-.132081E+04
   2 F= -.13205556E+04 E0= -.13205453E+04  d E =-.132056E+04
   3 F= -.13209344E+04 E0= -.13209239E+04  d E =-.132093E+04
   4 F= -.13209575E+04 E0= -.13209473E+04  d E =-.132096E+04
   5 F= -.13210005E+04 E0= -.13209902E+04  d E =-.132100E+04
   6 F= -.13210020E+04 E0= -.13209920E+04  d E =-.132100E+04
   7 F= -.13210147E+04 E0= -.13210049E+04  d E =-.132101E+04
   8 F= -.13210150E+04 E0= -.13210052E+04  d E =-.132101E+04
   9 F= -.13210184E+04 E0= -.13210087E+04  d E =-.132102E+04
  10 F= -.13210185E+04 E0= -.13210090E+04  d E =-.132102E+04
  11 F= -.13210195E+04 E0= -.13210100E+04  d E =-.132102E+04
   1 F= -.13210198E+04 E0= -.13210104E+04  d E =-.187866E-01

       N       E                     dE             d eps       ncg     rms          rms(c)
...
DAV:   7    -0.132102373037E+04   -0.42616E-02   -0.37163E-02   712   0.246E-01    0.488E-01
DAV:   8    -0.132103741970E+04   -0.13689E-01   -0.28118E-01   864   0.450E-01    0.539E-01
DAV:   9    -0.132102414319E+04    0.13277E-01   -0.12621E-02   680   0.230E-01    0.379E-01
DAV:  10    -0.132101916597E+04    0.49772E-02   -0.13368E-02   696   0.152E-01    0.812E-02
DAV:  11    -0.132101982972E+04   -0.66375E-03   -0.22036E-03   576   0.737E-02    0.751E-02
DAV:  12    -0.132101980241E+04    0.27311E-04   -0.29470E-04   344   0.243E-02
   1 F= -.13210198E+04 E0= -.13210104E+04  d E =-.187866E-01

  free  energy   TOTEN  =     -1321.01980241 eV
  energy  without entropy=    -1321.00101580  energy(sigma->0) =    -1321.01040911
```

It started from the perfect crystal's positions, slightly shaken. In 13 steps F fell by 0.83 eV, E0 ended at −1321.0104 eV, and the largest force ended at 0.033 eV/Å. Its electrons are even in number, and this run had no unpaired spins. The relaxation and the second sampling of k took 23 min of wall time on 16 CPU cores.

Its atoms are O 1 to 5, Si 6 to 23, Se 24 to 77 and Zr 78 to 89. These are the relaxed atoms nearest to the defect, and any others that moved far.

| Atom | From the defect (Å) | Offset x, y, z (Å) | Moved (Å) |
|---|---|---|---|
| Si7 | 1.30 | −1.26 0.00 −0.34 | 0.34 |
| Si9 | 1.32 | 1.20 0.00 −0.53 | 0.33 |
| Se68 | 3.04 | 2.47 1.72 0.38 | 0.21 |
| Se41 | 3.04 | 2.47 −1.73 0.38 | 0.20 |
| Se52 | 3.05 | −2.43 1.72 0.70 | 0.20 |
| Se25 | 3.06 | −2.43 −1.72 0.69 | 0.20 |
| Se26 | 3.17 | −1.86 0.00 −2.57 | 0.04 |
| Se33 | 3.26 | 1.66 0.00 −2.80 | 0.06 |
| O4 | 3.58 | −0.02 −3.58 −0.11 | 0.11 |
| Si18 | 3.93 | 1.52 3.58 −0.57 | 0.02 |
| Si16 | 3.94 | −1.61 3.58 −0.36 | 0.05 |
| Zr78 | 4.27 | −0.19 −1.79 −3.87 | 0.03 |
| Zr84 | 4.27 | −0.19 1.79 −3.87 | 0.03 |
| Se53 | 4.85 | −1.94 3.58 −2.63 | 0.08 |

These pairs are much closer than any of their kind in the perfect crystal: Si–Si at 2.47 Å.

VASP's levels round the last filled one were these, in eV.

```
 k-point     1 :       0.2300   -0.0630    0.0000
  band No.  band energies     occupation
    279       1.9959      2.00000
    280       2.0376      2.00000
    281       2.0930      2.00000
    282       2.1211      2.00000
    283       2.1665      1.99953
    284       2.2073      1.45689
    285       2.2245      0.54358
    286       3.9317      0.00000
    287       3.9876      0.00000
    288       4.0176      0.00000
    289       4.0387      0.00000
    290       4.1159      0.00000
```

The mean potential at the atoms differs from the perfect cell's so that +0.069 eV is added to each, and the perfect cell's highest filled level, 2.339 eV, is taken away. The shares are from VASP's projections on the atoms.

| Band | Level (eV) | Filling | Atoms spanned | Largest shares |
|---|---|---|---|---|
| 284 | −0.06 | 0.73 | 24.8 | Se48 8%, Se75 8%, Se73 6% |
| 285 | −0.05 | 0.27 | 37 | Se31 5%, Se58 5%, Se66 4% |

The defect, or an ion beside it, has taken one or more electrons from the host, each of which leaves a hole. The orbital that holds the hole, or part of it, spans 24.8 atoms and lies near the valence band's edge, so the hole has gone to the band. From this start the defect doesn't localise that carrier, so this isn't counted as a charge state of its own. The carrier is taken as free, which leaves out any weaker binding.

##### Charge +1

VASP printed this energy after each step of the relaxation, in eV, and then these last iterations.

```
   1 F= -.13174639E+04 E0= -.13174602E+04  d E =-.730504E-02  mag=     0.9461
   1 F= -.13183451E+04 E0= -.13183397E+04  d E =-.131835E+04  mag=     0.9791
   2 F= -.13183356E+04 E0= -.13183304E+04  d E =-.131834E+04  mag=     1.0034
   3 F= -.13184958E+04 E0= -.13184904E+04  d E =-.131850E+04  mag=     1.0174
   4 F= -.13186322E+04 E0= -.13186273E+04  d E =-.131863E+04  mag=     1.0185
   5 F= -.13187278E+04 E0= -.13187226E+04  d E =-.131873E+04  mag=     0.9750
   6 F= -.13187390E+04 E0= -.13187335E+04  d E =-.131874E+04  mag=     1.0035
   7 F= -.13187744E+04 E0= -.13187690E+04  d E =-.131877E+04  mag=     1.0023
   8 F= -.13187804E+04 E0= -.13187752E+04  d E =-.131878E+04  mag=     0.9973
   9 F= -.13187899E+04 E0= -.13187846E+04  d E =-.131879E+04  mag=     0.9861
  10 F= -.13187927E+04 E0= -.13187874E+04  d E =-.131879E+04  mag=     0.9922
  11 F= -.13187950E+04 E0= -.13187897E+04  d E =-.131880E+04  mag=     0.9926
  12 F= -.13187955E+04 E0= -.13187902E+04  d E =-.131880E+04  mag=     0.9933
  13 F= -.13187964E+04 E0= -.13187911E+04  d E =-.131880E+04  mag=     0.9936
   1 F= -.13187968E+04 E0= -.13187914E+04  d E =-.106447E-01  mag=     0.9948

       N       E                     dE             d eps       ncg     rms          rms(c)
...
DAV:   7    -0.131879594716E+04    0.54712E-03   -0.43865E-03  1208   0.102E-01    0.114E-01
DAV:   8    -0.131879608543E+04   -0.13827E-03   -0.26942E-03  1216   0.757E-02    0.694E-02
DAV:   9    -0.131879628487E+04   -0.19944E-03   -0.10707E-03  1096   0.576E-02    0.519E-02
DAV:  10    -0.131879650074E+04   -0.21586E-03   -0.63916E-04   904   0.410E-02    0.323E-02
DAV:  11    -0.131879675457E+04   -0.25383E-03   -0.43965E-04   832   0.370E-02    0.170E-02
DAV:  12    -0.131879676685E+04   -0.12276E-04   -0.21734E-04   648   0.244E-02
   1 F= -.13187968E+04 E0= -.13187914E+04  d E =-.106447E-01  mag=     0.9948

  free  energy   TOTEN  =     -1318.79676685 eV
  energy  without entropy=    -1318.78612212  energy(sigma->0) =    -1318.79144448
```

It started from the perfect crystal's positions, with the bonds round one or two ions bent to hold the extra charge, slightly shaken. In 15 steps F fell by 1.33 eV, E0 ended at −1318.7914 eV, and the largest force ended at 0.030 eV/Å. The cell's moment is 0.99 μB. The relaxation and the second sampling of k took 45 min of wall time on 16 CPU cores.

Its atoms are O 1 to 5, Si 6 to 23, Se 24 to 77 and Zr 78 to 89. These are the relaxed atoms nearest to the defect, and any others that moved far or hold much spin, with the moments that VASP found in their spheres.

| Atom | From the defect (Å) | Offset x, y, z (Å) | Moved (Å) | Moment (μB) |
|---|---|---|---|---|
| Si9 | 1.29 | 1.19 0.00 −0.50 | 0.35 | 0.00 |
| Si7 | 1.31 | −1.27 0.00 −0.33 | 0.32 | 0.00 |
| Se41 | 3.02 | 2.43 −1.73 0.44 | 0.26 | 0.01 |
| Se68 | 3.02 | 2.44 1.73 0.43 | 0.25 | 0.01 |
| Se25 | 3.06 | −2.44 −1.72 0.71 | 0.19 | 0.00 |
| Se52 | 3.07 | −2.44 1.72 0.72 | 0.19 | 0.00 |
| Se26 | 3.15 | −1.85 0.00 −2.55 | 0.05 | 0.01 |
| Se33 | 3.21 | 1.66 0.00 −2.75 | 0.09 | 0.02 |
| O4 | 3.58 | −0.04 3.58 −0.09 | 0.09 | 0.00 |
| Si18 | 3.92 | 1.51 3.58 −0.54 | 0.03 | 0.00 |
| Si16 | 3.95 | −1.63 −3.58 −0.35 | 0.05 | 0.00 |
| Zr84 | 4.26 | −0.17 1.79 −3.86 | 0.01 | 0.00 |
| Zr78 | 4.26 | −0.17 −1.79 −3.86 | 0.01 | 0.00 |
| Se53 | 4.84 | −1.93 3.58 −2.62 | 0.06 | 0.00 |

These pairs are much closer than any of their kind in the perfect crystal: Si–Si at 2.46 Å.

VASP's levels round the last filled one were these, in eV.

```
 spin component 1
 k-point     1 :       0.2300   -0.0630    0.0000
  band No.  band energies     occupation
    280       2.0545      1.00000
    281       2.0836      1.00000
    282       2.1385      1.00000
    283       2.1711      1.00000
    284       2.2103      0.99892
    285       2.2122      0.99832
    286       3.9594      0.00000
    287       3.9968      0.00000
    288       4.0406      0.00000
    289       4.0610      0.00000
    290       4.1325      0.00000
    291       4.1377      0.00000
 spin component 2
 k-point     1 :       0.2300   -0.0630    0.0000
  band No.  band energies     occupation
    279       2.0138      1.00000
    280       2.0736      1.00000
    281       2.1090      1.00000
    282       2.1762      1.00000
    283       2.2118      0.99844
    284       2.2480      0.65497
    285       2.2591      0.34935
    286       3.9760      0.00000
    287       4.0112      0.00000
    288       4.0546      0.00000
    289       4.0691      0.00000
    290       4.1413      0.00000
```

The mean potential at the atoms differs from the perfect cell's so that +0.042 eV is added to each, and the perfect cell's highest filled level, 2.339 eV, is taken away. The shares are from VASP's projections on the atoms.

| Spin | Band | Level (eV) | Filling | Atoms spanned | Largest shares |
|---|---|---|---|---|---|
| up | 285 | −0.08 | 1.00 | 35.4 | Se67 6%, Se40 6%, Se76 4% |
| up | 286 | 1.66 | 0.00 | 13.9 | Zr84 14%, Zr78 14%, Zr80 10% |
| down | 284 | −0.05 | 0.66 | 29.5 | Se31 8%, Se58 8%, Se60 6% |
| down | 285 | −0.04 | 0.35 | 32.7 | Se40 7%, Se67 7%, Se62 5% |

The defect, or an ion beside it, has taken one or more electrons from the host, each of which leaves a hole. The orbital that holds the hole, or part of it, spans 29.5 atoms and lies near the valence band's edge, so the hole has gone to the band. From this start the defect doesn't localise that carrier, so this isn't counted as a charge state of its own. The carrier is taken as free, which leaves out any weaker binding.

##### Charge 0

VASP printed this energy after each step of the relaxation, in eV, and then these last iterations.

```
   1 F= -.13153612E+04 E0= -.13153612E+04  d E =-.798973E-50  mag=     0.0010
   1 F= -.13164018E+04 E0= -.13164018E+04  d E =-.131640E+04  mag=    -0.0000
   2 F= -.13163507E+04 E0= -.13163507E+04  d E =-.131635E+04  mag=    -0.0000
   3 F= -.13164880E+04 E0= -.13164880E+04  d E =-.131649E+04  mag=    -0.0000
   4 F= -.13164432E+04 E0= -.13164432E+04  d E =-.131644E+04  mag=    -0.0000
   5 F= -.13165157E+04 E0= -.13165157E+04  d E =-.131652E+04  mag=     0.0000
   6 F= -.13165152E+04 E0= -.13165152E+04  d E =-.131652E+04  mag=    -0.0000
   7 F= -.13165209E+04 E0= -.13165209E+04  d E =-.131652E+04  mag=     0.0000
   8 F= -.13165214E+04 E0= -.13165214E+04  d E =-.131652E+04  mag=     0.0000
   9 F= -.13165232E+04 E0= -.13165232E+04  d E =-.131652E+04  mag=    -0.0000
   1 F= -.13165240E+04 E0= -.13165240E+04  d E =-.248385E-14  mag=    -0.0000

       N       E                     dE             d eps       ncg     rms          rms(c)
...
DAV:   5    -0.131653535510E+04    0.33729E-02   -0.41064E-02  1440   0.337E-01    0.352E-01
DAV:   6    -0.131652994829E+04    0.54068E-02   -0.78897E-03  1488   0.200E-01    0.169E-01
DAV:   7    -0.131652498141E+04    0.49669E-02   -0.90306E-03  1744   0.280E-01    0.104E-01
DAV:   8    -0.131652400117E+04    0.98024E-03   -0.79598E-03  1344   0.191E-01    0.109E-01
DAV:   9    -0.131652408195E+04   -0.80774E-04   -0.40501E-03  1216   0.987E-02    0.107E-01
DAV:  10    -0.131652398822E+04    0.93730E-04   -0.33479E-04   736   0.371E-02
   1 F= -.13165240E+04 E0= -.13165240E+04  d E =-.248385E-14  mag=    -0.0000

  free  energy   TOTEN  =     -1316.52398822 eV
  energy  without entropy=    -1316.52398822  energy(sigma->0) =    -1316.52398822
```

It has 2 electrons more than the nominal charges would give. It started from PET-MAD's structure, with the bonds round one or two ions bent to hold the extra charge, slightly shaken. In 11 steps F fell by 1.16 eV, E0 ended at −1316.5240 eV, and the largest force ended at 0.042 eV/Å. The cell's moment is 0.00 μB. The relaxation and the second sampling of k took 52 min of wall time on 16 CPU cores.

Its atoms are O 1 to 5, Si 6 to 23, Se 24 to 77 and Zr 78 to 89. These are the relaxed atoms nearest to the defect, and any others that moved far or hold much spin, with the moments that VASP found in their spheres.

| Atom | From the defect (Å) | Offset x, y, z (Å) | Moved (Å) | Moment (μB) |
|---|---|---|---|---|
| Si9 | 1.28 | 1.18 0.00 −0.49 | 0.36 | 0.00 |
| Si7 | 1.31 | −1.27 0.00 −0.32 | 0.32 | 0.00 |
| Se68 | 3.01 | 2.42 1.73 0.45 | 0.28 | 0.00 |
| Se41 | 3.01 | 2.42 −1.73 0.45 | 0.28 | 0.00 |
| Se25 | 3.07 | −2.44 −1.72 0.73 | 0.19 | 0.00 |
| Se52 | 3.07 | −2.44 1.72 0.73 | 0.18 | 0.00 |
| Se26 | 3.14 | −1.85 0.00 −2.54 | 0.05 | 0.00 |
| Se33 | 3.20 | 1.66 −0.01 −2.73 | 0.10 | 0.00 |
| O4 | 3.58 | −0.05 −3.58 −0.07 | 0.09 | 0.00 |
| Si18 | 3.92 | 1.50 3.58 −0.53 | 0.05 | 0.00 |
| Si16 | 3.95 | −1.64 −3.58 −0.34 | 0.05 | 0.00 |
| Zr84 | 4.25 | −0.17 1.78 −3.86 | 0.01 | 0.00 |
| Zr78 | 4.26 | −0.17 −1.79 −3.86 | 0.01 | 0.00 |
| Se53 | 4.83 | −1.93 3.58 −2.60 | 0.05 | 0.00 |

These pairs are much closer than any of their kind in the perfect crystal: Si–Si at 2.46 Å.

VASP's levels round the last filled one were these, in eV. The second spin's were the same.

```
 spin component 1
 k-point     1 :       0.2300   -0.0630    0.0000
  band No.  band energies     occupation
    280       2.0879      1.00000
    281       2.1262      1.00000
    282       2.1966      1.00000
    283       2.2144      1.00000
    284       2.2568      1.00000
    285       2.2852      1.00000
    286       4.0099      0.00000
    287       4.0255      0.00000
    288       4.0750      0.00000
    289       4.1002      0.00000
    290       4.1543      0.00000
    291       4.1750      0.00000
```

The mean potential at the atoms differs from the perfect cell's so that +0.015 eV is added to each, and the perfect cell's highest filled level, 2.339 eV, is taken away. The shares are from VASP's projections on the atoms.

| Band | Level (eV) | Filling | Atoms spanned | Largest shares |
|---|---|---|---|---|
| 285 | −0.04 | 1.00 | 20.7 | Se67 9%, Se40 9%, Se62 9% |
| 286 | 1.69 | 0.00 | 15.3 | Zr84 14%, Zr78 13%, Zr88 9% |

E_defect − E_perfect = −1316.5240 − (−1326.7909) = 10.267 eV.

With the second sampling of k the same atoms gave this.

```
   1 F= -.13203708E+04 E0= -.13203708E+04  d E =-.895674E-24  mag=    -0.0001
```

There the difference is −1320.3708 − (−1330.6538) = 10.283 eV. The error bar is √(0.016² + 0.002²), which is rounded to 0.02 eV.

Against the pure elements, with E_F = 0, E_f = 10.267 + (−5.676) = 4.59 ± 0.02 eV. It becomes 4.59 + (−4.08) = 0.51 eV when O-rich and 4.59 + (−4.59) = 0.00 eV when O-poor.

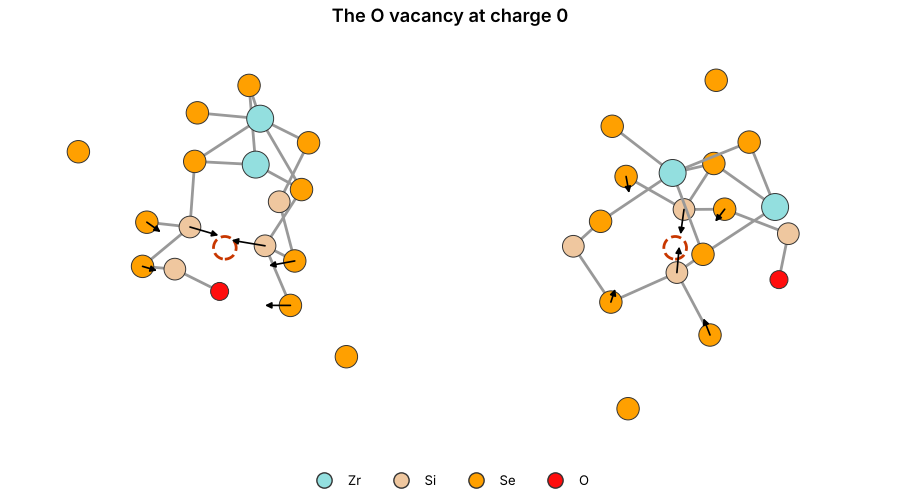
The relaxed atoms within 5.8 Å of the O vacancy at charge 0, in two views. The dashed ring is the site that was emptied. An arrow starts at an atom's new place and shows the move that brought it there, 3 times enlarged, where that is over 0.1 Å.

##### Its transition levels

Only charge 0 counts as a state of its own, so no level is found.

#### The O interstitial, from void 5

##### Charge 0

VASP printed this energy after each step of the relaxation, in eV, and then these last iterations.

```
   1 F= -.13317346E+04 E0= -.13317346E+04  d E =-.480767E-18  mag=     0.0062
   1 F= -.13318145E+04 E0= -.13318145E+04  d E =-.133181E+04  mag=    -0.0000
   2 F= -.13318693E+04 E0= -.13318693E+04  d E =-.133187E+04  mag=    -0.0000
   3 F= -.13318845E+04 E0= -.13318845E+04  d E =-.133188E+04  mag=    -0.0000
   4 F= -.13319016E+04 E0= -.13319016E+04  d E =-.133190E+04  mag=    -0.0000
   5 F= -.13319102E+04 E0= -.13319102E+04  d E =-.133191E+04  mag=     0.0000
   6 F= -.13319193E+04 E0= -.13319193E+04  d E =-.133192E+04  mag=    -0.0000
   7 F= -.13319302E+04 E0= -.13319302E+04  d E =-.133193E+04  mag=     0.0000
   8 F= -.13319400E+04 E0= -.13319400E+04  d E =-.133194E+04  mag=     0.0000
   9 F= -.13319571E+04 E0= -.13319571E+04  d E =-.133196E+04  mag=     0.0000
  10 F= -.13319777E+04 E0= -.13319777E+04  d E =-.133198E+04  mag=    -0.0000
  11 F= -.13319664E+04 E0= -.13319664E+04  d E =-.133197E+04  mag=    -0.0000
  12 F= -.13319931E+04 E0= -.13319931E+04  d E =-.133199E+04  mag=     0.0000
  13 F= -.13319930E+04 E0= -.13319930E+04  d E =-.133199E+04  mag=     0.0000
  14 F= -.13320012E+04 E0= -.13320012E+04  d E =-.133200E+04  mag=     0.0000
  15 F= -.13320039E+04 E0= -.13320039E+04  d E =-.133200E+04  mag=     0.0000
  16 F= -.13320072E+04 E0= -.13320072E+04  d E =-.133201E+04  mag=     0.0000
  17 F= -.13320085E+04 E0= -.13320085E+04  d E =-.133201E+04  mag=     0.0000
  18 F= -.13320109E+04 E0= -.13320109E+04  d E =-.133201E+04  mag=     0.0000
  19 F= -.13320113E+04 E0= -.13320113E+04  d E =-.133201E+04  mag=     0.0000
  20 F= -.13320134E+04 E0= -.13320134E+04  d E =-.133201E+04  mag=    -0.0000
   1 F= -.13320122E+04 E0= -.13320122E+04  d E =-.374182E-12  mag=     0.0000

       N       E                     dE             d eps       ncg     rms          rms(c)
...
DAV:   5    -0.133201656738E+04   -0.25222E-02   -0.71907E-02  1328   0.426E-01    0.450E-01
DAV:   6    -0.133201402060E+04    0.25468E-02   -0.16791E-02  1376   0.208E-01    0.216E-01
DAV:   7    -0.133201303291E+04    0.98769E-03   -0.46845E-03  1536   0.140E-01    0.121E-01
DAV:   8    -0.133201217997E+04    0.85294E-03   -0.22761E-03  1408   0.121E-01    0.726E-02
DAV:   9    -0.133201217835E+04    0.16155E-05   -0.18400E-03  1376   0.820E-02    0.494E-02
DAV:  10    -0.133201220770E+04   -0.29346E-04   -0.54769E-04   928   0.569E-02
   1 F= -.13320122E+04 E0= -.13320122E+04  d E =-.374182E-12  mag=     0.0000

  free  energy   TOTEN  =     -1332.01220770 eV
  energy  without entropy=    -1332.01220770  energy(sigma->0) =    -1332.01220770
```

It has 2 holes more than the nominal charges would give. It started from PET-MAD's structure, slightly shaken. In 22 steps F fell by 0.28 eV, E0 ended at −1332.0122 eV, and the largest force ended at 0.113 eV/Å. The cell's moment is 0.00 μB. The relaxation and the second sampling of k took 46 min of wall time on 16 CPU cores.

Its atoms are O 1 to 7, Si 8 to 25, Se 26 to 79 and Zr 80 to 91. These are the relaxed atoms nearest to the defect, and any others that moved far or hold much spin, with the moments that VASP found in their spheres.

| Atom | From the defect (Å) | Offset x, y, z (Å) | Moved (Å) | Moment (μB) |
|---|---|---|---|---|
| O7 (the defect's) | 0.00 | 0.00 0.00 0.00 |  | 0.00 |
| Se27 | 1.69 | −0.61 0.00 −1.57 | 0.24 | 0.00 |
| Se38 | 3.22 | −1.48 1.79 2.23 | 0.09 | 0.00 |
| Si9 | 3.22 | 0.61 1.81 −2.59 | 0.06 | 0.00 |
| Si18 | 3.22 | 0.61 −1.81 −2.60 | 0.05 | 0.00 |
| Se65 | 3.24 | −1.48 −1.81 2.23 | 0.09 | 0.00 |
| O2 | 3.52 | 2.18 1.63 −2.22 | 0.15 | 0.00 |
| O5 | 3.52 | 2.18 −1.62 −2.23 | 0.20 | 0.00 |
| Se54 | 3.89 | −0.31 −3.58 −1.48 | 0.10 | 0.00 |
| Si16 | 4.05 | −1.74 −0.01 3.66 | 0.06 | 0.00 |
| Se40 | 4.08 | −4.04 −0.03 −0.54 | 0.01 | 0.00 |
| Si11 | 4.94 | 3.72 1.75 −2.74 | 0.07 | 0.00 |
| Si20 | 4.95 | 3.72 −1.77 −2.75 | 0.08 | 0.00 |
| Se36 | 5.05 | 2.61 1.76 3.95 | 0.02 | 0.00 |

These pairs are much closer than any of their kind in the perfect crystal: Se–O at 1.69 Å.

VASP's levels round the last filled one were these, in eV. The second spin's were the same.

```
 spin component 1
 k-point     1 :       0.2300   -0.0630    0.0000
  band No.  band energies     occupation
    286       2.1632      1.00000
    287       2.1970      1.00000
    288       2.2363      1.00000
    289       2.2733      1.00000
    290       2.3495      1.00000
    291       2.3583      1.00000
    292       3.9552      0.00000
    293       4.0980      0.00000
    294       4.1457      0.00000
    295       4.1613      0.00000
    296       4.1800      0.00000
    297       4.1918      0.00000
```

The mean potential at the atoms differs from the perfect cell's so that +0.003 eV is added to each, and the perfect cell's highest filled level, 2.339 eV, is taken away. The shares are from VASP's projections on the atoms.

| Band | Level (eV) | Filling | Atoms spanned | Largest shares |
|---|---|---|---|---|
| 291 | 0.02 | 1.00 | 23.9 | Se37 8%, Se64 8%, Se69 8% |
| 292 | 1.62 | 0.00 | 5.7 | Zr86 30%, Zr80 27%, Se32 4% |

E_defect − E_perfect = −1332.0122 − (−1326.7909) = −5.221 eV.

With the second sampling of k the same atoms gave this.

```
   1 F= -.13358166E+04 E0= -.13358166E+04  d E =-.652038E-17  mag=     0.0001
```

There the difference is −1335.8166 − (−1330.6538) = −5.163 eV. The error bar is √(0.059² + 0.003²), which is rounded to 0.06 eV.

Against the pure elements, with E_F = 0, E_f = −5.221 − (−5.676) = 0.45 ± 0.06 eV. It becomes 0.45 − (−4.08) = 4.54 eV when O-rich and 0.45 − (−4.59) = 5.05 eV when O-poor.

##### Charge −1

VASP printed this energy after each step of the relaxation, in eV, and then these last iterations.

```
   1 F= -.13276813E+04 E0= -.13276764E+04  d E =-.989561E-02  mag=     0.9929
   1 F= -.13277799E+04 E0= -.13277758E+04  d E =-.132778E+04  mag=     1.0000
   2 F= -.13278723E+04 E0= -.13278681E+04  d E =-.132787E+04  mag=     0.9997
   3 F= -.13278884E+04 E0= -.13278841E+04  d E =-.132789E+04  mag=     0.9998
   4 F= -.13279152E+04 E0= -.13279110E+04  d E =-.132792E+04  mag=     1.0000
   5 F= -.13279244E+04 E0= -.13279201E+04  d E =-.132792E+04  mag=     1.0000
   6 F= -.13279422E+04 E0= -.13279380E+04  d E =-.132794E+04  mag=     0.9999
   7 F= -.13279578E+04 E0= -.13279538E+04  d E =-.132796E+04  mag=     1.0003
   8 F= -.13279681E+04 E0= -.13279644E+04  d E =-.132797E+04  mag=     1.0007
   9 F= -.13279902E+04 E0= -.13279863E+04  d E =-.132799E+04  mag=     0.9998
  10 F= -.13280081E+04 E0= -.13280043E+04  d E =-.132801E+04  mag=     1.0000
  11 F= -.13280131E+04 E0= -.13280096E+04  d E =-.132801E+04  mag=     1.0000
  12 F= -.13280130E+04 E0= -.13280092E+04  d E =-.132801E+04  mag=     1.0003
  13 F= -.13280230E+04 E0= -.13280193E+04  d E =-.132802E+04  mag=     1.0001
  14 F= -.13280266E+04 E0= -.13280230E+04  d E =-.132803E+04  mag=     0.9998
  15 F= -.13280284E+04 E0= -.13280248E+04  d E =-.132803E+04  mag=     1.0001
  16 F= -.13280296E+04 E0= -.13280261E+04  d E =-.132803E+04  mag=     1.0001
  17 F= -.13280309E+04 E0= -.13280273E+04  d E =-.132803E+04  mag=     1.0001
  18 F= -.13280317E+04 E0= -.13280281E+04  d E =-.132803E+04  mag=     0.9999
   1 F= -.13280323E+04 E0= -.13280288E+04  d E =-.706786E-02  mag=     1.0000
   1 F= -.13280179E+04 E0= -.13280143E+04  d E =-.707705E-02  mag=     1.0008
   1 F= -.13280322E+04 E0= -.13280286E+04  d E =-.707021E-02  mag=     1.0001

       N       E                     dE             d eps       ncg     rms          rms(c)
...
DAV:  11    -0.132802594258E+04   -0.42458E-02   -0.36178E-03  1288   0.972E-02    0.122E-01
DAV:  12    -0.132802947087E+04   -0.35283E-02   -0.30749E-03  1192   0.895E-02    0.509E-02
DAV:  13    -0.132803115791E+04   -0.16870E-02   -0.14616E-03  1056   0.559E-02    0.366E-02
DAV:  14    -0.132803183765E+04   -0.67974E-03   -0.52367E-04   920   0.376E-02    0.209E-02
DAV:  15    -0.132803212210E+04   -0.28445E-03   -0.33133E-04   832   0.313E-02    0.193E-02
DAV:  16    -0.132803215523E+04   -0.33133E-04   -0.11952E-04   664   0.205E-02
   1 F= -.13280322E+04 E0= -.13280286E+04  d E =-.707021E-02  mag=     1.0001

  free  energy   TOTEN  =     -1328.03215523 eV
  energy  without entropy=    -1328.02508503  energy(sigma->0) =    -1328.02862013
```

It started from PET-MAD's structure, with the bonds round one or two ions bent to hold the extra charge, slightly shaken. In 22 steps F fell by 0.35 eV, E0 ended at −1328.0286 eV, and the largest force ended at 0.038 eV/Å. The cell's moment is 1.00 μB. The relaxation and the second sampling of k took 80 min of wall time on 16 CPU cores.

Its atoms are O 1 to 7, Si 8 to 25, Se 26 to 79 and Zr 80 to 91. These are the relaxed atoms nearest to the defect, and any others that moved far or hold much spin, with the moments that VASP found in their spheres.

| Atom | From the defect (Å) | Offset x, y, z (Å) | Moved (Å) | Moment (μB) |
|---|---|---|---|---|
| O7 (the defect's) | 0.00 | 0.00 0.00 0.00 |  | 0.00 |
| Se27 | 1.69 | −0.51 −0.01 −1.61 | 0.27 | 0.00 |
| Se38 | 3.16 | −1.35 1.78 2.24 | 0.10 | 0.00 |
| Se65 | 3.19 | −1.35 −1.82 2.24 | 0.09 | 0.00 |
| Si9 | 3.25 | 0.73 1.80 −2.60 | 0.08 | 0.00 |
| Si18 | 3.26 | 0.73 −1.83 −2.60 | 0.07 | 0.00 |
| O2 | 3.58 | 2.29 1.64 −2.21 | 0.15 | 0.00 |
| O5 | 3.59 | 2.29 −1.66 −2.21 | 0.18 | 0.00 |
| Se54 | 3.87 | −0.20 3.57 −1.49 | 0.07 | 0.00 |
| Se40 | 3.97 | −3.93 −0.04 −0.54 | 0.03 | 0.00 |
| Si16 | 4.00 | −1.61 −0.02 3.66 | 0.07 | 0.00 |
| Si13 | 5.00 | −4.14 −0.05 −2.81 | 0.05 | 0.00 |
| Si11 | 5.03 | 3.84 1.74 −2.74 | 0.08 | 0.00 |
| Si20 | 5.04 | 3.84 −1.78 −2.74 | 0.08 | 0.00 |
| Zr80 | 6.50 | 2.21 −0.02 −6.11 | 0.03 | 0.14 |
| Zr86 | 7.41 | 2.20 3.56 −6.11 | 0.03 | 0.15 |

These pairs are much closer than any of their kind in the perfect crystal: Se–O at 1.69 Å.

VASP's levels round the last filled one were these, in eV.

```
 spin component 1
 k-point     1 :       0.2300   -0.0630    0.0000
  band No.  band energies     occupation
    287       2.2268      1.00000
    288       2.2485      1.00000
    289       2.2901      1.00000
    290       2.3825      1.00000
    291       2.4215      1.00000
    292       3.9861      0.83321
    293       4.0134      0.16679
    294       4.0826      0.00000
    295       4.1445      0.00000
    296       4.1768      0.00000
    297       4.2332      0.00000
    298       4.2508      0.00000
 spin component 2
 k-point     1 :       0.2300   -0.0630    0.0000
  band No.  band energies     occupation
    286       2.1607      1.00000
    287       2.2345      1.00000
    288       2.2610      1.00000
    289       2.3045      1.00000
    290       2.3962      1.00000
    291       2.4566      1.00000
    292       4.1192      0.00000
    293       4.1239      0.00000
    294       4.1673      0.00000
    295       4.2371      0.00000
    296       4.2551      0.00000
    297       4.2770      0.00000
```

The mean potential at the atoms differs from the perfect cell's so that −0.020 eV is added to each, and the perfect cell's highest filled level, 2.339 eV, is taken away. The shares are from VASP's projections on the atoms.

| Spin | Band | Level (eV) | Filling | Atoms spanned | Largest shares |
|---|---|---|---|---|---|
| up | 292 | 1.63 | 0.83 | 9.8 | Zr86 22%, Zr80 20%, Zr88 5% |
| up | 293 | 1.65 | 0.17 | 5.5 | Zr84 29%, Zr90 29%, Se50 4% |
| down | 291 | 0.10 | 1.00 | 16 | Se32 10%, Se59 10%, Se60 9% |
| down | 292 | 1.76 | 0.00 | 5.8 | Zr84 29%, Zr90 29%, Se77 4% |

The defect, or an ion beside it, has given up one or more of the electrons that its nominal charge would keep. The orbital that holds the electron, or part of it, spans 5.5 atoms and lies near the conduction band's edge, so the electron has gone to the band. From this start the defect doesn't localise that carrier, so this isn't counted as a charge state of its own. The carrier is taken as free, which leaves out any weaker binding.

##### Charge −2

VASP printed this energy after each step of the relaxation, in eV, and then these last iterations.

```
   1 F= -.13234991E+04 E0= -.13234922E+04  d E =-.137215E-01
   1 F= -.13235998E+04 E0= -.13235945E+04  d E =-.132360E+04
   2 F= -.13237445E+04 E0= -.13237386E+04  d E =-.132374E+04
   3 F= -.13237533E+04 E0= -.13237472E+04  d E =-.132375E+04
   4 F= -.13237920E+04 E0= -.13237856E+04  d E =-.132379E+04
   5 F= -.13237989E+04 E0= -.13237925E+04  d E =-.132380E+04
   6 F= -.13238134E+04 E0= -.13238071E+04  d E =-.132381E+04
   7 F= -.13238268E+04 E0= -.13238203E+04  d E =-.132383E+04
   8 F= -.13238407E+04 E0= -.13238340E+04  d E =-.132384E+04
   9 F= -.13238496E+04 E0= -.13238429E+04  d E =-.132385E+04
  10 F= -.13238711E+04 E0= -.13238644E+04  d E =-.132387E+04
  11 F= -.13238874E+04 E0= -.13238807E+04  d E =-.132389E+04
  12 F= -.13238967E+04 E0= -.13238898E+04  d E =-.132390E+04
  13 F= -.13238974E+04 E0= -.13238907E+04  d E =-.132390E+04
  14 F= -.13238992E+04 E0= -.13238925E+04  d E =-.132390E+04
  15 F= -.13239030E+04 E0= -.13238963E+04  d E =-.132390E+04
  16 F= -.13239039E+04 E0= -.13238970E+04  d E =-.132390E+04
  17 F= -.13239041E+04 E0= -.13238972E+04  d E =-.132390E+04
  18 F= -.13239060E+04 E0= -.13238992E+04  d E =-.132391E+04
   1 F= -.13239069E+04 E0= -.13239002E+04  d E =-.134035E-01

       N       E                     dE             d eps       ncg     rms          rms(c)
...
DAV:   9    -0.132390964606E+04   -0.47402E-02   -0.18467E-02   704   0.212E-01    0.541E-01
DAV:  10    -0.132390676235E+04    0.28837E-02   -0.44634E-02   752   0.184E-01    0.392E-01
DAV:  11    -0.132390647760E+04    0.28475E-03   -0.16194E-02   656   0.130E-01    0.175E-01
DAV:  12    -0.132390706502E+04   -0.58742E-03   -0.49846E-03   632   0.687E-02    0.204E-01
DAV:  13    -0.132390699063E+04    0.74396E-04   -0.67386E-03   488   0.787E-02    0.155E-01
DAV:  14    -0.132390688724E+04    0.10338E-03   -0.13044E-03   384   0.473E-02
   1 F= -.13239069E+04 E0= -.13239002E+04  d E =-.134035E-01

  free  energy   TOTEN  =     -1323.90688724 eV
  energy  without entropy=    -1323.89348374  energy(sigma->0) =    -1323.90018549
```

It started from PET-MAD's structure, slightly shaken. In 20 steps F fell by 0.41 eV, E0 ended at −1323.9002 eV, and the largest force ended at 0.060 eV/Å. Its electrons are even in number, and this run had no unpaired spins. The relaxation and the second sampling of k took 39 min of wall time on 16 CPU cores.

Its atoms are O 1 to 7, Si 8 to 25, Se 26 to 79 and Zr 80 to 91. These are the relaxed atoms nearest to the defect, and any others that moved far.

| Atom | From the defect (Å) | Offset x, y, z (Å) | Moved (Å) |
|---|---|---|---|
| O7 (the defect's) | 0.00 | 0.00 0.00 0.00 |  |
| Se27 | 1.69 | −0.66 −0.01 −1.55 | 0.17 |
| Si9 | 3.22 | 0.52 1.80 −2.62 | 0.07 |
| Si18 | 3.23 | 0.52 −1.82 −2.62 | 0.07 |
| Se38 | 3.28 | −1.57 1.80 2.25 | 0.11 |
| Se65 | 3.28 | −1.58 −1.80 2.25 | 0.11 |
| O2 | 3.47 | 2.09 1.65 −2.23 | 0.13 |
| O5 | 3.48 | 2.09 −1.66 −2.23 | 0.15 |
| Se54 | 3.90 | −0.41 3.57 −1.51 | 0.09 |
| Si16 | 4.11 | −1.85 0.00 3.67 | 0.07 |
| Se40 | 4.18 | −4.15 −0.03 −0.50 | 0.05 |
| Si11 | 4.89 | 3.62 1.75 −2.78 | 0.04 |
| Si20 | 4.90 | 3.62 −1.77 −2.78 | 0.04 |
| Se36 | 5.00 | 2.48 1.77 3.96 | 0.02 |

These pairs are much closer than any of their kind in the perfect crystal: Se–O at 1.69 Å.

VASP's levels round the last filled one were these, in eV.

```
 k-point     1 :       0.2300   -0.0630    0.0000
  band No.  band energies     occupation
    287       2.2321      2.00000
    288       2.3043      2.00000
    289       2.3392      2.00000
    290       2.4139      2.00000
    291       2.4507      2.00000
    292       4.0802      1.69264
    293       4.1091      0.30736
    294       4.1807      0.00000
    295       4.2036      0.00000
    296       4.2413      0.00000
    297       4.2822      0.00000
    298       4.3053      0.00000
```

The mean potential at the atoms differs from the perfect cell's so that −0.041 eV is added to each, and the perfect cell's highest filled level, 2.339 eV, is taken away. The shares are from VASP's projections on the atoms.

| Band | Level (eV) | Filling | Atoms spanned | Largest shares |
|---|---|---|---|---|
| 292 | 1.70 | 0.85 | 18.3 | Zr86 12%, Zr80 11%, Zr82 6% |
| 293 | 1.73 | 0.15 | 6.6 | Zr84 26%, Zr90 26%, Zr88 6% |

The defect, or an ion beside it, has given up one or more of the electrons that its nominal charge would keep. The orbital that holds the electron, or part of it, spans 18.3 atoms and lies near the conduction band's edge, so the electron has gone to the band. From this start the defect doesn't localise that carrier, so this isn't counted as a charge state of its own. The carrier is taken as free, which leaves out any weaker binding.

##### Its transition levels

Only charge 0 counts as a state of its own, so no level is found.

#### The O-on-Se antisite, on site Se10

##### Charge 0

VASP printed this energy after each step of the relaxation, in eV, and then these last iterations.

```
   1 F= -.13209019E+04 E0= -.13209019E+04  d E =-.133340E-17
   1 F= -.13209039E+04 E0= -.13209039E+04  d E =-.132090E+04
   2 F= -.13209504E+04 E0= -.13209504E+04  d E =-.132095E+04
   3 F= -.13209491E+04 E0= -.13209491E+04  d E =-.132095E+04
   4 F= -.13209637E+04 E0= -.13209637E+04  d E =-.132096E+04
   5 F= -.13209644E+04 E0= -.13209644E+04  d E =-.132096E+04
   6 F= -.13209680E+04 E0= -.13209680E+04  d E =-.132097E+04
   7 F= -.13209684E+04 E0= -.13209684E+04  d E =-.132097E+04
   8 F= -.13209703E+04 E0= -.13209703E+04  d E =-.132097E+04
   9 F= -.13209705E+04 E0= -.13209705E+04  d E =-.132097E+04
  10 F= -.13209715E+04 E0= -.13209715E+04  d E =-.132097E+04
   1 F= -.13209712E+04 E0= -.13209712E+04  d E =-.188902E-13

       N       E                     dE             d eps       ncg     rms          rms(c)
...
DAV:   2    -0.132104049591E+04    0.13498E+00   -0.77312E-01   620   0.216E+00    0.121E+00
DAV:   3    -0.132097019115E+04    0.70305E-01   -0.29724E-01   760   0.133E+00    0.619E-01
DAV:   4    -0.132097160920E+04   -0.14181E-02   -0.15847E-01   624   0.648E-01    0.392E-01
DAV:   5    -0.132097172700E+04   -0.11780E-03   -0.20668E-02   816   0.228E-01    0.252E-01
DAV:   6    -0.132097115671E+04    0.57029E-03   -0.46856E-03   744   0.122E-01    0.136E-01
DAV:   7    -0.132097118031E+04   -0.23598E-04   -0.11148E-03   568   0.592E-02
   1 F= -.13209712E+04 E0= -.13209712E+04  d E =-.188902E-13

  free  energy   TOTEN  =     -1320.97118031 eV
  energy  without entropy=    -1320.97118031  energy(sigma->0) =    -1320.97118031
```

At this charge every ion could keep its nominal one. It started from PET-MAD's structure, slightly shaken. In 12 steps F fell by 0.07 eV, E0 ended at −1320.9712 eV, and the largest force ended at 0.025 eV/Å. Its electrons are even in number, and this run had no unpaired spins. The relaxation and the second sampling of k took 27 min of wall time on 16 CPU cores.

Its atoms are O 1 to 7, Si 8 to 25, Se 26 to 78 and Zr 79 to 90. These are the relaxed atoms nearest to the defect, and any others that moved far.

| Atom | From the defect (Å) | Offset x, y, z (Å) | Moved (Å) |
|---|---|---|---|
| O4 (the defect's) | 0.00 | 0.00 0.00 0.00 | 0.70 |
| Si11 | 1.65 | 0.41 −0.01 1.60 | 0.52 |
| Zr85 | 2.35 | −1.16 1.70 −1.12 | 0.12 |
| Zr79 | 2.37 | −1.16 −1.74 −1.13 | 0.11 |
| O2 | 2.63 | −0.99 −0.02 2.43 | 0.23 |
| Se28 | 3.08 | −3.08 −0.02 0.04 | 0.15 |
| Si9 | 3.47 | −2.61 −0.02 2.28 | 0.07 |
| Se69 | 3.48 | 1.70 1.68 2.53 | 0.48 |
| Se42 | 3.48 | 1.73 −1.69 2.51 | 0.51 |
| Se59 | 3.53 | 0.98 1.73 −2.91 | 0.09 |
| Se33 | 3.53 | 0.98 −1.75 −2.91 | 0.10 |
| Se32 | 3.59 | −2.05 −0.01 −2.94 | 0.04 |
| Se61 | 3.65 | 0.70 3.57 −0.29 | 0.14 |
| Si20 | 4.12 | 0.58 3.58 1.96 | 0.17 |

VASP's levels round the last filled one were these, in eV.

```
 k-point     1 :       0.2300   -0.0630    0.0000
  band No.  band energies     occupation
    283       2.0125      2.00000
    284       2.0472      2.00000
    285       2.1004      2.00000
    286       2.1777      2.00000
    287       2.1973      2.00000
    288       2.2600      2.00000
    289       3.8966      0.00000
    290       3.9810      0.00000
    291       4.0413      0.00000
    292       4.1268      0.00000
    293       4.1341      0.00000
    294       4.1578      0.00000
```

The mean potential at the atoms differs from the perfect cell's so that +0.061 eV is added to each, and the perfect cell's highest filled level, 2.339 eV, is taken away. The shares are from VASP's projections on the atoms.

| Band | Level (eV) | Filling | Atoms spanned | Largest shares |
|---|---|---|---|---|
| 288 | −0.02 | 1.00 | 15.1 | Se36 10%, Se63 10%, Se68 10% |
| 289 | 1.62 | 0.00 | 4.3 | Zr79 34%, Zr85 33%, Se58 4% |

E_defect − E_perfect = −1320.9712 − (−1326.7909) = 5.820 eV.

With the second sampling of k the same atoms gave this.

```
   1 F= -.13247575E+04 E0= -.13247575E+04  d E =-.127998E-54
```

There the difference is −1324.7575 − (−1330.6538) = 5.896 eV. The error bar is √(0.077² + 0.001²), which is rounded to 0.08 eV.

Against the pure elements, with E_F = 0, E_f = 5.820 + (−14.159) − (−5.676) = −2.66 ± 0.08 eV. It becomes −2.66 + (−0.18) − (−4.08) = 1.24 eV when O-rich and −2.66 + (−0.70) − (−4.59) = 1.24 eV when O-poor.

##### Its transition levels

Only charge 0 counts as a state of its own, so no level is found.

### All the formation energies

| Defect | Charge | O-rich (eV) | O-poor (eV) | Error bar (eV) |
|---|---|---|---|---|
| Zr vacancy | 0 | 1.93 | 2.95 | 0.24 |
| Zr vacancy | −1 | 3.07 | 4.09 | 0.23 |
| Zr vacancy | −2 | 4.02 | 5.05 | 0.55 |
| Zr interstitial | +4 | 1.66 | 0.64 | 1.18 |
| Zr interstitial | +3 | 2.02 | 0.99 | 0.76 |
| Zr interstitial | +2 | 2.92 | 1.89 | 0.35 |
| Zr-on-Si antisite | 0 | 1.54 | 1.54 | 0.24 |
| Si vacancy | 0 | 1.56 | 2.58 | 0.29 |
| Si vacancy | −1 | 2.78 | 3.81 | 0.22 |
| Si vacancy | −2 | 4.05 | 5.07 | 0.51 |
| Si vacancy | −3 | 4.49 | 5.51 | 1.02 |
| Si interstitial | +2 | 1.37 | 0.35 | 0.44 |
| Si-on-Zr antisite | 0 | 1.47 | 1.47 | 0.05 |
| Se vacancy | +2 | 1.24 | 0.73 | 0.55 |
| Se vacancy | +1 | 1.72 | 1.21 | 0.15 |
| Se vacancy | 0 | 2.80 | 2.29 | 0.22 |
| Se interstitial | 0 | 1.47 | 1.98 | 0.06 |
| Se-on-O antisite | 0 | 0.25 | 0.25 | 0.03 |
| O vacancy | 0 | 0.51 | 0.00 | 0.02 |
| O interstitial | 0 | 4.54 | 5.05 | 0.06 |
| O-on-Se antisite | 0 | 1.24 | 1.24 | 0.08 |

These are for a Fermi level at the valence band's top, and each grows by its charge times the Fermi level.

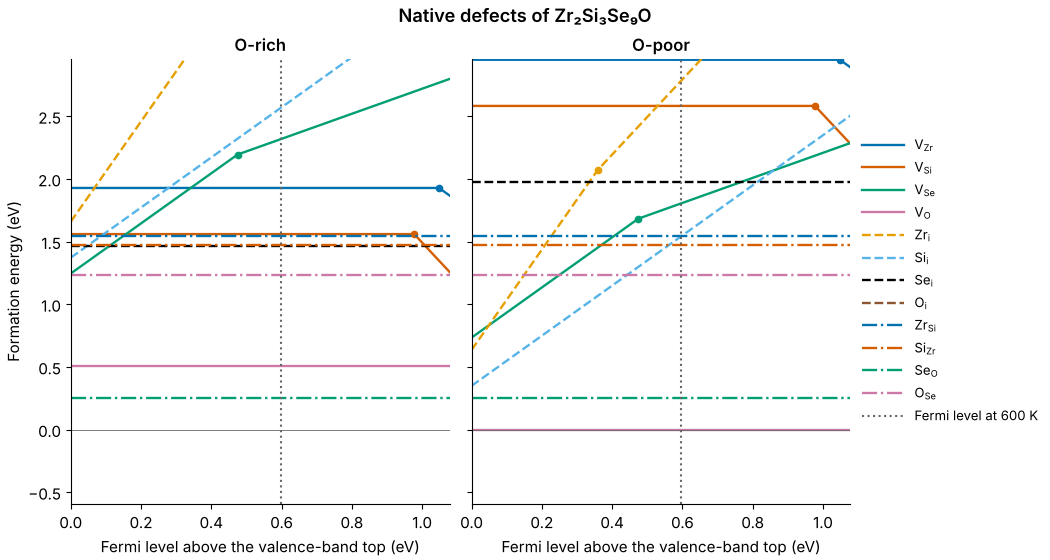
Each defect's formation energy against the Fermi level, in the lowest of the charge states that gave an energy, under O-rich and O-poor conditions. A line's slope is the charge, and a dot is a transition level. Vacancies (V) are solid, interstitials (i) dashed and antisites dash-dotted. The dotted line is the Fermi level at which the undoped crystal is neutral at 600 K. Lines above 3.0 eV or below −0.6 eV are cut off.

| Defect | Transition levels (eV above the valence band's top) |
|---|---|
| Zr vacancy | (0/−2) at 1.05 ± 0.24 |
| Zr interstitial | (+4/+3) at 0.36 ± 1.38; (+3/+2) at 0.90 ± 0.81 |
| Zr-on-Si antisite | 0 throughout, of the charges tried |
| Si vacancy | (0/−3) at 0.98 ± 0.33 |
| Si interstitial | +2 throughout, of the charges tried |
| Si-on-Zr antisite | 0 throughout, of the charges tried |
| Se vacancy | (+2/+1) at 0.47 ± 0.55 |
| Se interstitial | 0 throughout, of the charges tried |
| Se-on-O antisite | 0 throughout, of the charges tried |
| O vacancy | 0 throughout, of the charges tried |
| O interstitial | 0 throughout, of the charges tried |
| O-on-Se antisite | 0 throughout, of the charges tried |

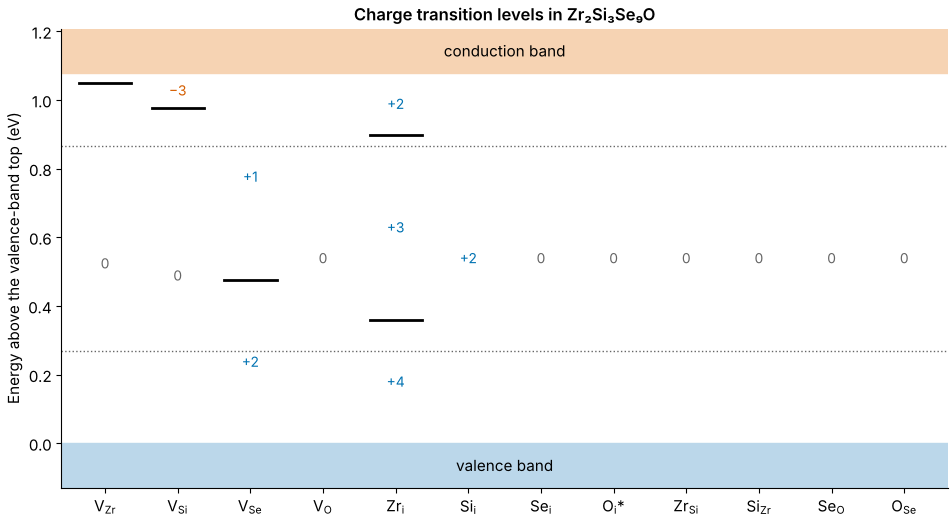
Each defect's transition levels in the gap, as black bars, with the charge that it takes for a Fermi level between them. Only some charges were tried, so a level can be missing, most of all for a dear defect. A defect without a bar keeps one of those charges across the gap, and a range too narrow for a label has none. A star marks one for which some charge gave no energy, so that its levels may be incomplete or misplaced. No error bars are drawn, though for 1 of these levels they exceed 1 eV. The band edges are HSE06's, and the dotted lines are those of r²SCAN+rVV10.

### Disorder that keeps the composition

A set of defects that changes neither the composition nor the charge has an energy that depends on no chemical potential or band edge. Its members are far apart, and take the cheapest of their calculated charges that cancel, one for each kind. Where a charge gave no energy, that can force unlikely ones, and the sum is only an upper bound. In its error bar their changes with k add with their signs.

| Set | Defects | Their E_f against the pure elements (eV) | Sum (eV) | For each defect (eV) |
|---|---|---|---|---|
| Se–O exchange | Se-on-O antisite at 0, O-on-Se antisite at 0 | (4.15) + (−2.66) | 1.49 ± 0.11 | 0.74 |
| Zr–Si exchange | Zr-on-Si antisite at 0, Si-on-Zr antisite at 0 | (−1.67) + (4.68) | 3.01 ± 0.19 | 1.51 |
| Se Frenkel pair | Se vacancy at 0, Se interstitial at 0 | (2.98) + (1.28) | 4.27 ± 0.28 | 2.13 |
| Schottky set | O vacancy at 0, 9 × Se vacancy at +1, 3 × Si vacancy at −3, 2 × Zr vacancy at 0 | (4.59) + 9 × (1.90) + 3 × (5.46) + 2 × (6.11), with 15 atoms returned to the crystal at −1.134 each | 33.31 ± 3.82 | 2.22 |
| O Frenkel pair | O vacancy at 0, O interstitial at 0 | (4.59) + (0.45) | 5.05 ± 0.08 | 2.52 |
| Si Frenkel pair | Si vacancy at −2, Si interstitial at +2 | (5.02) + (0.41) | 5.42 ± 0.69 | 2.71 |
| Zr Frenkel pair | Zr vacancy at −2, Zr interstitial at +2 | (8.20) + (−1.26) | 6.94 ± 0.70 | 3.47 |

### A larger supercell

The error bars leave out the supercell's size, so the leading defects were relaxed again in 135 atoms, a cell with edges of 10.75, 15.13 and 21.73 Å. Only the directions in which it grew are tested. Each started from the smaller cell's displacements, with the k-point (0.230, −0.230, 0.500).

The perfect supercell's runs took 18 min of wall time on 16 CPU cores. VASP's last iterations for it, and its energy in eV, were these.

```
       N       E                     dE             d eps       ncg     rms          rms(c)
...
DAV:   3    -0.199129178248E+04    0.12257E+00   -0.70311E-01  1032   0.140E+00    0.641E-01
DAV:   4    -0.199129961441E+04   -0.78319E-02   -0.19812E-01   976   0.573E-01    0.426E-01
DAV:   5    -0.199129852182E+04    0.10926E-02   -0.21168E-02  1168   0.183E-01    0.255E-01
DAV:   6    -0.199129737998E+04    0.11418E-02   -0.49174E-03  1096   0.105E-01    0.133E-01
DAV:   7    -0.199129718137E+04    0.19861E-03   -0.28308E-03   832   0.803E-02    0.102E-01
DAV:   8    -0.199129718895E+04   -0.75860E-05   -0.81683E-04   576   0.409E-02
   1 F= -.19912972E+04 E0= -.19912972E+04  d E =-.102718E-48

  free  energy   TOTEN  =     -1991.29718895 eV
  energy  without entropy=    -1991.29718895  energy(sigma->0) =    -1991.29718895
```

It printed this electrostatic potential at each atom, as an electron's energy in eV. Its atoms are O 1 to 9, Si 10 to 36, Se 37 to 117 and Zr 118 to 135.

```
       1 -77.4953       2 -77.4626       3 -77.4611       4 -77.4949       5 -77.4627
       6 -77.4612       7 -77.4941       8 -77.4629       9 -77.4609      10 -90.6595
      11 -90.7062      12 -90.4230      13 -90.5582      14 -90.5713      15 -90.3966
      16 -90.6666      17 -90.6935      18 -90.4180      19 -90.6595      20 -90.7062
      21 -90.4229      22 -90.5584      23 -90.5713      24 -90.3961      25 -90.6665
      26 -90.6936      27 -90.4180      28 -90.6592      29 -90.7063      30 -90.4230
      31 -90.5582      32 -90.5713      33 -90.3961      34 -90.6665      35 -90.6934
      36 -90.4180      37 -59.2962      38 -59.5724      39 -59.4338      40 -59.5191
      41 -59.2389      42 -59.3470      43 -58.8667      44 -58.7958      45 -59.4973
      46 -59.2831      47 -59.4214      48 -59.1916      49 -59.5368      50 -59.2920
      51 -59.2500      52 -58.8214      53 -58.7630      54 -59.4484      55 -59.3657
      56 -59.5912      57 -59.4187      58 -59.5695      59 -59.2421      60 -59.3353
      61 -58.8884      62 -58.7987      63 -59.5230      64 -59.2963      65 -59.5723
      66 -59.4336      67 -59.5174      68 -59.2388      69 -59.3471      70 -58.8668
      71 -58.7960      72 -59.4968      73 -59.2833      74 -59.4214      75 -59.1919
      76 -59.5369      77 -59.2917      78 -59.2494      79 -58.8214      80 -58.7631
      81 -59.4485      82 -59.3657      83 -59.5912      84 -59.4188      85 -59.5695
      86 -59.2418      87 -59.3351      88 -58.8884      89 -58.7987      90 -59.5229
      91 -59.2957      92 -59.5724      93 -59.4339      94 -59.5168      95 -59.2389
      96 -59.3471      97 -58.8668      98 -58.7959      99 -59.4971     100 -59.2832
     101 -59.4214     102 -59.1918     103 -59.5368     104 -59.2914     105 -59.2493
     106 -58.8210     107 -58.7632     108 -59.4484     109 -59.3655     110 -59.5912
     111 -59.4184     112 -59.5695     113 -59.2417     114 -59.3351     115 -58.8883
     116 -58.7986     117 -59.5229     118 -86.8423     119 -86.6889     120 -86.7269
     121 -86.6847     122 -86.8726     123 -86.7056     124 -86.8426     125 -86.6890
     126 -86.7270     127 -86.6851     128 -86.8721     129 -86.7055     130 -86.8426
     131 -86.6890     132 -86.7270     133 -86.6849     134 -86.8720     135 -86.7052
```

#### The Se-on-O antisite at 0

VASP's energies, step by step, were these.

```
   1 F= -.19955828E+04 E0= -.19955828E+04  d E =-.435013E-48
   1 F= -.19956073E+04 E0= -.19956073E+04  d E =-.199561E+04
   2 F= -.19956714E+04 E0= -.19956714E+04  d E =-.199567E+04
   3 F= -.19956874E+04 E0= -.19956874E+04  d E =-.199569E+04
   4 F= -.19957086E+04 E0= -.19957086E+04  d E =-.199571E+04
   5 F= -.19957142E+04 E0= -.19957142E+04  d E =-.199571E+04
   6 F= -.19957247E+04 E0= -.19957247E+04  d E =-.199572E+04
   7 F= -.19957282E+04 E0= -.19957282E+04  d E =-.199573E+04
   8 F= -.19957316E+04 E0= -.19957316E+04  d E =-.199573E+04
   9 F= -.19957326E+04 E0= -.19957326E+04  d E =-.199573E+04
  10 F= -.19957335E+04 E0= -.19957335E+04  d E =-.199573E+04
   1 F= -.19957336E+04 E0= -.19957336E+04  d E =-.845031E-43

  free  energy   TOTEN  =     -1995.73357703 eV
  energy  without entropy=    -1995.73357703  energy(sigma->0) =    -1995.73357703
```

The difference from the perfect cell is −1995.7336 − (−1991.2972) = −4.436 eV. So the formation energy changes by (−4.436) − (−4.332) = −0.10 eV. The relaxation took 40 min of wall time on 16 CPU cores.

#### The O vacancy at 0

VASP's energies, step by step, were these.

```
   1 F= -.19809944E+04 E0= -.19809944E+04  d E =-.135555E-42  mag=     0.0023
   1 F= -.19810244E+04 E0= -.19810244E+04  d E =-.198102E+04  mag=    -0.0000
   2 F= -.19810864E+04 E0= -.19810864E+04  d E =-.198109E+04  mag=     0.0000
   3 F= -.19811215E+04 E0= -.19811215E+04  d E =-.198112E+04  mag=     0.0000
   4 F= -.19811646E+04 E0= -.19811646E+04  d E =-.198116E+04  mag=     0.0000
   5 F= -.19811681E+04 E0= -.19811681E+04  d E =-.198117E+04  mag=     0.0000
   6 F= -.19811831E+04 E0= -.19811831E+04  d E =-.198118E+04  mag=     0.0000
   7 F= -.19811837E+04 E0= -.19811837E+04  d E =-.198118E+04  mag=    -0.0000
   8 F= -.19811868E+04 E0= -.19811868E+04  d E =-.198119E+04  mag=    -0.0000
   9 F= -.19811863E+04 E0= -.19811863E+04  d E =-.198119E+04  mag=    -0.0000
  10 F= -.19811881E+04 E0= -.19811881E+04  d E =-.198119E+04  mag=    -0.0000
   1 F= -.19811881E+04 E0= -.19811881E+04  d E =-.297377E-20  mag=     0.0000

  free  energy   TOTEN  =     -1981.18812698 eV
  energy  without entropy=    -1981.18812698  energy(sigma->0) =    -1981.18812698
```

The difference from the perfect cell is −1981.1881 − (−1991.2972) = 10.109 eV. So the formation energy changes by (10.109) − (10.267) = −0.16 eV. The relaxation took 76 min of wall time on 16 CPU cores.

The tables and diagrams keep the smaller cell's energies, so that all the defects are treated alike.

### Equilibrium

A charge state's concentration is its sites per cm³ times exp(−E_f/kT), held below the number of sites, which a defect's charges share, and the Fermi level is where all charges cancel. Different defects don't compete for a site. Only the chosen site and its equivalents are counted. The entropy of vibrations and of spins is left out, as are clusters of defects. Free carriers follow Boltzmann's statistics in one parabolic valley, whose mass comes from the curvatures along x, y and z at the band's very edge. Those are taken from the calculation that relaxed the crystal. In a band this undercounts the states, and so the carriers, if there are several valleys, other bands near the edge, or a heavy direction between the axes. For holes the inverse masses along x, y and z are 0.021, 6.772 and 0.031, so the mass is (1² × 47.62 × 0.15 × 32.26)^(1/3) = 6.10, where the first factor is the edge's degeneracy. For electrons the inverse masses along x, y and z are 0.252, 4.021 and 0.388, so the mass is (1² × 3.97 × 0.25 × 2.58)^(1/3) = 1.37, where the first factor is the edge's degeneracy. A band then offers 2(2πmkT/h²)^(3/2) states, which at 600 K is 1.1×10²¹ cm⁻³ for holes and 1.1×10²⁰ cm⁻³ for electrons. The temperatures are chosen to show the trend, and aren't a recipe for growth. The crystal may not survive the higher ones.

#### O-rich

|  | 450 K | 600 K | 750 K | 900 K | E_f at 600 K (eV) |
|---|---|---|---|---|---|
| Fermi level (eV) | 0.58 | 0.60 | 0.61 | 0.63 |  |
| Se-on-O antisite at 0 (cm⁻³) | 1.3×10¹⁸ | 6.4×10¹⁸ | 1.7×10¹⁹ | 3.2×10¹⁹ | 0.25 |
| O vacancy at 0 (cm⁻³) | 1.7×10¹⁵ | 4.6×10¹⁶ | 3.3×10¹⁷ | 1.2×10¹⁸ | 0.51 |
| O-on-Se antisite at 0 (cm⁻³) | 1.3×10⁷ | 3.6×10¹⁰ | 4.3×10¹² | 1.0×10¹⁴ | 1.24 |
| Se interstitial at 0 (cm⁻³) | 3.3×10⁴ | 4.2×10⁸ | 1.2×10¹¹ | 5.3×10¹² | 1.47 |
| Si-on-Zr antisite at 0 (cm⁻³) | 3.0×10⁴ | 3.9×10⁸ | 1.2×10¹¹ | 5.1×10¹² | 1.47 |
| Zr-on-Si antisite at 0 (cm⁻³) | 4.4×10³ | 9.3×10⁷ | 3.6×10¹⁰ | 1.9×10¹² | 1.54 |
| Si vacancy at 0 (cm⁻³) | 2.9×10³ | 6.8×10⁷ | 2.8×10¹⁰ | 1.6×10¹² | 1.56 |
| Zr vacancy at 0 (cm⁻³) | under 1 | 5.5×10⁴ | 9.5×10⁷ | 1.4×10¹⁰ | 1.93 |
| Si vacancy at −1 (cm⁻³) | under 1 | 3.7×10² | 2.2×10⁶ | 7.1×10⁸ | 2.19 |
| Se vacancy at +1 (cm⁻³) | under 1 | 3.0×10¹ | 1.8×10⁵ | 6.3×10⁷ | 2.32 |
| Se vacancy at +2 (cm⁻³) | under 1 | 2.8×10⁰ | 2.2×10⁴ | 8.9×10⁶ | 2.44 |
| Zr vacancy at −1 (cm⁻³) | under 1 | 1.4×10⁰ | 2.6×10⁴ | 1.8×10⁷ | 2.47 |
| Si interstitial at +2 (cm⁻³) | under 1 | under 1 | 3.1×10³ | 1.7×10⁶ | 2.57 |
| Si vacancy at −3 (cm⁻³) | under 1 | under 1 | 1.2×10³ | 2.0×10⁶ | 2.70 |
| Free holes (cm⁻³) | 2.1×10¹⁴ | 1.0×10¹⁶ | 1.2×10¹⁷ | 6.1×10¹⁷ |  |
| Free electrons (cm⁻³) | 2.1×10¹⁴ | 1.0×10¹⁶ | 1.2×10¹⁷ | 6.1×10¹⁷ |  |
| Fermi level after cooling to 300 K (eV) | 0.57 | 0.57 | 0.57 | 0.57 |  |
| Free holes after cooling (cm⁻³) | 1.1×10¹¹ | 1.1×10¹¹ | 1.1×10¹¹ | 1.1×10¹¹ |  |
| Free electrons after cooling (cm⁻³) | 1.1×10¹¹ | 1.1×10¹¹ | 1.1×10¹¹ | 1.1×10¹¹ |  |

For example, the Se-on-O antisite at 0 has 8.5×10²⁰ sites per cm³, and at 600 K it costs 0.253 eV, where kT is 0.0517 eV. That gives 6.4×10¹⁸ cm⁻³.

The neutrality was solved again 300 times, with each formation energy drawn independently from its error bar. The middle 68% of those put the Fermi level at 600 K at 0.60 eV and the Se-on-O antisite at 0 at 3.8×10¹⁸ to 1.2×10¹⁹ cm⁻³, and after cooling gave 1.1×10¹¹ free holes and 1.1×10¹¹ free electrons per cm³.

#### O-poor

|  | 450 K | 600 K | 750 K | 900 K | E_f at 600 K (eV) |
|---|---|---|---|---|---|
| Fermi level (eV) | 0.58 | 0.60 | 0.61 | 0.63 |  |
| O vacancy at 0 (cm⁻³) | 4.5×10²⁰ | 4.4×10²⁰ | 4.4×10²⁰ | 4.4×10²⁰ | 0.00 |
| Se-on-O antisite at 0 (cm⁻³) | 1.3×10¹⁸ | 6.4×10¹⁸ | 1.7×10¹⁹ | 3.2×10¹⁹ | 0.25 |
| O-on-Se antisite at 0 (cm⁻³) | 1.3×10⁷ | 3.6×10¹⁰ | 4.3×10¹² | 1.0×10¹⁴ | 1.24 |
| Si-on-Zr antisite at 0 (cm⁻³) | 3.0×10⁴ | 3.9×10⁸ | 1.2×10¹¹ | 5.1×10¹² | 1.47 |
| Si interstitial at +2 (cm⁻³) | 9.5×10³ | 9.4×10⁷ | 2.3×10¹⁰ | 9.3×10¹¹ | 1.54 |
| Zr-on-Si antisite at 0 (cm⁻³) | 4.4×10³ | 9.3×10⁷ | 3.6×10¹⁰ | 1.9×10¹² | 1.54 |
| Se vacancy at +1 (cm⁻³) | 7.5×10⁰ | 5.9×10⁵ | 5.1×10⁸ | 4.6×10¹⁰ | 1.81 |
| Se vacancy at +2 (cm⁻³) | under 1 | 5.5×10⁴ | 6.1×10⁷ | 6.5×10⁹ | 1.93 |
| Se interstitial at 0 (cm⁻³) | under 1 | 2.1×10⁴ | 4.4×10⁷ | 7.2×10⁹ | 1.98 |
| Se vacancy at 0 (cm⁻³) | under 1 | 5.2×10¹ | 3.6×10⁵ | 1.3×10⁸ | 2.29 |
| Si vacancy at 0 (cm⁻³) | under 1 | under 1 | 3.8×10³ | 3.0×10⁶ | 2.58 |
| Free holes (cm⁻³) | 2.1×10¹⁴ | 1.0×10¹⁶ | 1.2×10¹⁷ | 6.1×10¹⁷ |  |
| Free electrons (cm⁻³) | 2.1×10¹⁴ | 1.0×10¹⁶ | 1.2×10¹⁷ | 6.1×10¹⁷ |  |
| Fermi level after cooling to 300 K (eV) | 0.57 | 0.57 | 0.57 | 0.64 |  |
| Free holes after cooling (cm⁻³) | 1.1×10¹¹ | 1.1×10¹¹ | 8.7×10¹⁰ | 6.1×10⁹ |  |
| Free electrons after cooling (cm⁻³) | 1.1×10¹¹ | 1.1×10¹¹ | 1.3×10¹¹ | 1.9×10¹² |  |

The neutrality was solved again 300 times, with each formation energy drawn independently from its error bar. The middle 68% of those put the Fermi level at 600 K at 0.60 eV and the O vacancy at 0 at 3.6×10²⁰ to 5.2×10²⁰ cm⁻³, and after cooling gave 1.5×10⁸ to 1.1×10¹¹ free holes and 1.1×10¹¹ to 7.7×10¹³ free electrons per cm³.

When O-poor, the O vacancy at 0 fills 52% of the sites equivalent to its own at 600 K, which is beyond the dilute limit, so the figures only show that such disorder is easy.

In cooling, each kind of defect keeps the number that it had when hot, and only its charge changes.

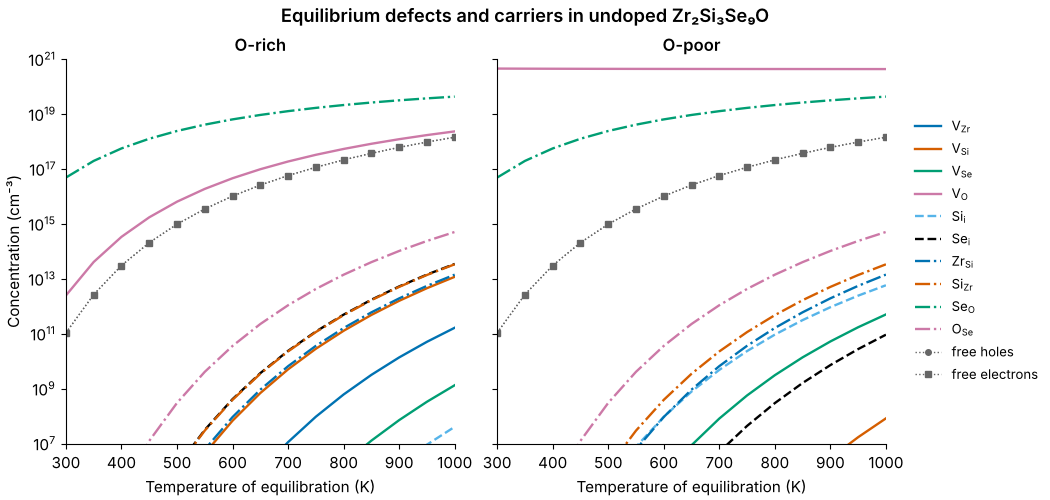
The concentrations of defects, summed over their charge states, and of carriers, if the crystal reaches equilibrium at each temperature. The formation energies and chemical potentials are those at 0 K. Two defects that compensate each other have nearly the same curve, so one can hide the other. What stays below the axis is left out.

#### With the masses of the whole bands

The calculation of the carriers' transport fitted the whole of its own r²SCAN bands, and gave density-of-states masses at 300 K of 1.79 for holes and 1.54 for electrons. Such masses change with the temperature, but held at those values they make 2(2πmkT/h²)^(3/2) at 600 K 1.7×10²⁰ and 1.4×10²⁰ cm⁻³. Solving the neutrality again with them shows how much the masses matter.

| Condition | Fermi level at 600 K (eV) | Free holes (cm⁻³) | Free electrons (cm⁻³) | Holes after cooling (cm⁻³) | Electrons after cooling (cm⁻³) |
|---|---|---|---|---|---|
| O-rich | 0.54 | 4.5×10¹⁵ | 4.5×10¹⁵ | 4.7×10¹⁰ | 4.7×10¹⁰ |
| O-poor | 0.54 | 4.5×10¹⁵ | 4.5×10¹⁵ | 4.6×10¹⁰ | 4.8×10¹⁰ |

Everything else here keeps the masses at the edges.

### Limits on doping

Doping moves the Fermi level towards a band, which makes the defects of opposite sign cheaper, and it stops where one of them costs nothing. Each limit is taken at the point of the chemical potentials' region that favours it most, which a linear programme finds, and which can lie between corners. For p-type doping that is Δμ = −4.18 eV for Zr, −0.97 eV for Si, −0.18 eV for Se and −4.08 eV for O. For n-type doping that is Δμ = −3.16 eV for Zr, 0.06 eV for Si, −0.70 eV for Se and −4.59 eV for O. No native donor forbids p-type doping under the best conditions: the first, the Zr interstitial at +4, would cost nothing only with the Fermi level 0.41 eV inside the band. No native acceptor forbids n-type doping under the best conditions: the first, the Si vacancy at −3, would cost nothing only with the Fermi level 0.76 eV inside the band. This says nothing of whether a suitable dopant exists.

### Limits

The supercell has 90 atoms. In 135 atoms the energy changed by −0.10 eV for the Se-on-O antisite at 0 and −0.16 eV for the O vacancy at 0. Each kind was calculated on one site, from one start for each charge, except for the few that were started again, where the lowest corrected formation energy counts. Clusters and impurities are left out, so the commonest defect is only that among defects of single atoms. The crystal has covalent Si–O and Si–Se bonds, so a defect of a whole bonded group, which wasn't tried, could be cheaper. In 2 of the states that count the energy had nearly stopped falling, but a force of over 0.1 eV/Å was left. The error bars cover the k-points, the charge correction and the unfinished relaxation, and leave out the cell's size, the functional and any lower minimum that no start found. The two functionals put the valence and conduction edges 0.27 and 0.21 eV apart. A level's distance from an edge depends on the functional by at least that much, and by more for any that gives a wider gap than HSE06. A level outside the semilocal gap is in the gap only by that shift, and may really be shallow. Charges beyond those listed weren't tried. Semilocal DFT tends to bind holes too weakly. Self-trapping wasn't tried.

